# Simulated properties of ZnCr2CuI2Br8, polymorph F2 (part 2 of 4)

The nominal charges in ZnCr2CuI2Br8 are Zn +2, Cr +3, Cu +2, I -1 and Br -1. A structure search gave the polymorphs and their orderings their names. “The learned potential” is the interatomic potential of that search. PET-MAD and PET-OMat are open learned potentials, and are named wherever they're used. Our DFT code, like VASP, is a plane-wave DFT code. These logs supplement a report on the compound, whose other calculations supply the inputs that aren't derived here.

F2-53, an ordering of polymorph F2, as relaxed in r²SCAN+rVV10 with no U, in fractional coordinates:
P1; a 7.647, b 9.989, c 11.670, α 115.1, β 92.4, γ 93.6
Zn 0.730 0.394 0.795
Zn 0.241 0.953 0.134
Cr 0.977 0.185 0.472
Cr 0.885 0.485 0.376
Cr 0.484 0.672 0.965
Cr 0.069 0.879 0.561
Cu 0.372 0.973 0.867
Cu 0.604 0.387 0.076
I 0.376 0.800 0.625
I 0.942 0.988 0.224
I 0.579 0.565 0.314
I 0.082 0.060 0.811
Br 0.358 0.156 0.093
Br 0.154 0.373 0.422
Br 0.710 0.295 0.429
Br 0.630 0.199 0.853
Br 0.782 0.604 0.010
Br 0.002 0.372 0.703
Br 0.799 0.995 0.520
Br 0.886 0.684 0.599
Br 0.634 0.873 0.919
Br 0.873 0.317 0.144
Br 0.487 0.494 0.732
Br 0.188 0.741 0.920
Br 0.068 0.679 0.337
Br 0.243 0.072 0.511
Br 0.475 0.848 0.200
Br 0.336 0.470 0.012
Zn has 4 I/Br at 2.37–2.53 Å; Cr has 6 I/Br at 2.50–2.71 Å; Cu has 4 or 5 I/Br at 2.43–2.87 Å (uncounted ones from 2.94).
By those neighbours, no two Zn share an anion; the Cr polyhedra share edges with one another and form isolated groups and chains; no two Cu share an anion. All the bonds between cations and anions together form a three-dimensional network.

F2-4, an ordering of polymorph F2, as relaxed in r²SCAN+rVV10 with no U, in fractional coordinates:
P-1; a 7.500, b 10.077, c 11.604, α 65.3, β 84.5, γ 87.3
Zn 2i 0.251 0.113 0.170
Cr 1f 0.500 0.000 0.500
Cr 2i 0.408 0.605 0.594
Cr 1a 0.000 0.000 0.000
Cu 2i 0.881 0.595 0.106
I 2i 0.904 0.539 0.345
I 2i 0.180 0.745 0.043
Br 2i 0.849 0.641 0.880
Br 2i 0.682 0.768 0.547
Br 2i 0.476 0.959 0.731
Br 2i 0.230 0.842 0.545
Br 2i 0.301 0.123 0.951
Br 2i 0.410 0.625 0.370
Br 2i 0.395 0.546 0.826
Br 2i 0.006 0.947 0.234
Zn has 4 Br at 2.37–2.50 Å; Cr has 6 I/Br at 2.50–2.72 Å; Cu has 4 I/Br at 2.44–2.63 Å.
By those neighbours, no two Zn share an anion; the Cr polyhedra share edges with one another and form isolated groups and chains; no two Cu share an anion. All the bonds between cations and anions together form a three-dimensional network.

F2-1, one ordering of polymorph F2, as relaxed in r²SCAN+rVV10 with no U, in fractional coordinates:
P-1; a 7.591, b 9.976, c 11.661, α 65.2, β 85.1, γ 86.3
Zn 2i 0.253 0.893 0.326
Cr 2i 0.909 0.606 0.091
Cr 1f 0.500 0.000 0.500
Cr 1a 0.000 0.000 0.000
Cu 2i 0.385 0.607 0.601
I 2i 0.901 0.543 0.340
I 2i 0.396 0.539 0.842
Br 2i 0.905 0.627 0.869
Br 2i 0.652 0.753 0.546
Br 2i 0.504 0.945 0.734
Br 2i 0.201 0.888 0.542
Br 2i 0.268 0.152 0.958
Br 2i 0.364 0.646 0.374
Br 2i 0.180 0.764 0.047
Br 2i 0.979 0.960 0.230
Zn has 4 Br at 2.37–2.50 Å; Cr has 6 I/Br at 2.51–2.70 Å; Cu has 4 I/Br at 2.46–2.62 Å.
By those neighbours, no two Zn share an anion; the Cr polyhedra share edges with one another and form isolated groups and chains; no two Cu share an anion. All the bonds between cations and anions together form a three-dimensional network.

F2-219, an ordering of polymorph F2, as relaxed in r²SCAN+rVV10 with no U, in fractional coordinates:
P1; a 7.611, b 10.087, c 11.558, α 115.3, β 93.2, γ 93.5
Zn 0.736 0.462 0.643
Zn 0.221 0.898 0.290
Cr 0.388 0.977 0.871
Cr 0.979 0.172 0.469
Cr 0.577 0.384 0.069
Cr 0.484 0.681 0.970
Cu 0.855 0.477 0.360
Cu 0.099 0.882 0.567
I 0.369 0.185 0.113
I 0.146 0.391 0.425
I 0.396 0.799 0.620
I 0.982 0.356 0.726
Br 0.978 0.000 0.229
Br 0.683 0.249 0.425
Br 0.585 0.557 0.301
Br 0.572 0.179 0.845
Br 0.752 0.577 0.021
Br 0.829 0.972 0.513
Br 0.840 0.657 0.588
Br 0.659 0.872 0.925
Br 0.859 0.309 0.132
Br 0.463 0.494 0.737
Br 0.214 0.783 0.917
Br 0.102 0.039 0.799
Br 0.108 0.700 0.337
Br 0.281 0.105 0.511
Br 0.500 0.865 0.204
Br 0.308 0.493 0.018
Zn has 4 I/Br at 2.38–2.54 Å; Cr has 6 I/Br at 2.49–2.75 Å; Cu has 4 I/Br at 2.42–2.62 Å.
By those neighbours, no two Zn share an anion; the Cr polyhedra share edges with one another and form isolated groups and chains; no two Cu share an anion. All the bonds between cations and anions together form a three-dimensional network.

A calculation below may use another cell or other axes, or relax the structure again.

## Permittivity and Born charges: polymorph F2 of ZnCr2CuI2Br8

Polymorph F2 of ZnCr2CuI2Br8 has several orderings, and each that is calculated stands for those nearest to it. At 300 K, ordering F2-53 (P1) stands for 52% of the polymorph. Orderings that stand for the other 48% weren't taken further.

### The electrons' response

A steady field polarises the electrons while the nuclei stay where they are. Density-functional perturbation theory gives that response, local fields included, here in HSE06 in our DFT code, starting from a mesh of 4×3×3 k-points. The cell is the one that was relaxed for the vibrations, in r²SCAN+rVV10 with a Hubbard U of 3.71 eV on Cr and 4.24 eV on Cu, and the axes are its Cartesian ones. The gap in this run is 1.67 eV.

It printed the following, with the sites numbered from 0 in the order Cu1, Cu2, Cr1, Cr2, Cr3, Cr4, Zn1, Zn2, Br1, Br2, Br3, Br4, Br5, Br6, Br7, Br8, Br9, Br10, Br11, Br12, Br13, Br14, Br15, Br16, I1, I2, I3, I4.

```
  ε∞ (high-frequency dielectric tensor):
        4.255671    -0.413807     0.012275
       -0.413813     4.567551     0.049823
        0.012277     0.049833     5.225432
  Born effective charges Z* (e; rows j = field, columns β = displacement):
    site 0:
         1.16540   -0.15168    0.18175
        -0.11659    1.57551   -0.15884
         0.40688   -0.06828    1.80152
    site 1:
         1.26331   -0.15793    0.14626
        -0.16139    1.69885   -0.16982
         0.43497    0.01136    2.09181
    site 2:
         1.32175   -0.67709   -0.14423
        -0.51526    3.34545   -0.25289
         0.12927   -0.18665    2.88993
    site 3:
         1.84608    0.02097    0.75154
        -0.07388    2.97484   -0.02976
         0.71016    0.14755    2.18262
    site 4:
         1.87186   -0.71079   -0.16088
        -0.02076    3.03068   -0.02246
        -0.35097   -0.59097    2.25321
    site 5:
         1.77921   -0.01978    0.66585
        -0.10697    2.87266   -0.01225
         0.57155    0.10596    2.11827
    site 6:
         2.09464   -0.17560   -0.57597
        -0.33190    2.12807    0.03630
        -1.07747   -0.33311    2.00312
    site 7:
         2.15205   -0.17836   -0.54714
        -0.24938    2.05445    0.01795
        -1.06412   -0.39154    1.82729
    site 8:
        -0.59173   -0.43911    0.24778
        -0.48118   -1.52490   -0.03150
         0.21437    0.05125   -1.60042
    site 9:
        -0.92427    0.36939   -0.15141
         0.28435   -1.63263    0.42817
        -0.17043    0.41840   -0.27582
    site 10:
        -0.76413    0.19795   -0.01256
         0.23266   -1.58847    0.36505
        -0.00114    0.28103   -0.25114
    site 11:
        -0.73746   -0.27156    0.39119
        -0.31091   -1.57209   -0.05822
         0.34439   -0.11689   -1.58160
    site 12:
        -1.06157    0.33805   -0.05177
         0.31192   -1.02593   -0.18400
         0.02631    0.03519   -0.99477
    site 13:
        -0.77984    0.04066    0.51291
         0.09056   -0.47099   -0.29680
         0.73273   -0.23560   -1.88919
    site 14:
        -0.96217    0.40533   -0.11141
         0.30619   -1.60151    0.44727
        -0.14410    0.55851   -0.37640
    site 15:
        -0.40093   -0.52234   -0.12825
        -0.43379   -1.07201   -0.36042
        -0.10739   -0.45552   -0.94024
    site 16:
        -0.79562    0.21604   -0.21498
        -0.04536   -1.57913    0.47735
        -0.26995    0.75606   -0.40135
    site 17:
        -0.60643    0.14748   -0.39690
         0.23652   -0.38828   -0.07122
        -0.31197   -0.07057   -0.97692
    site 18:
        -0.71346    0.43889    0.12316
         0.45226   -0.65582   -0.21282
         0.08383   -0.15798   -1.17936
    site 19:
        -1.10349    0.40031   -0.01729
         0.36673   -0.98041   -0.15606
         0.05158    0.04380   -0.93295
    site 20:
        -0.42648   -0.54789   -0.17006
        -0.45961   -1.11660   -0.34843
        -0.07315   -0.50556   -1.09147
    site 21:
        -0.75961    0.22895   -0.05818
         0.22645   -1.53183    0.39914
        -0.07743    0.41772   -0.26585
    site 22:
        -0.84893    0.45473    0.10416
         0.45176   -0.68592   -0.18208
         0.10768   -0.12805   -1.19851
    site 23:
        -0.66578    0.11913   -0.18923
        -0.09422   -1.52699    0.50180
        -0.26991    0.71635   -0.38144
    site 24:
        -0.33898    0.15301   -0.20740
         0.13504   -0.18556    0.09180
        -0.14205   -0.03683   -0.59087
    site 25:
        -0.48664    0.04966    0.47619
         0.08409   -0.16524   -0.21113
         0.70794   -0.16298   -1.22068
    site 26:
        -0.37593    0.18854   -0.24660
         0.15300   -0.22923    0.09605
        -0.29524   -0.03047   -0.53354
    site 27:
        -0.15086    0.08302   -0.21653
         0.06967   -0.14697   -0.10216
        -0.16635   -0.07218   -0.48525
  Z* charge neutrality: 1.282e-4 e pre-enforcement
```

The principal values of the electronic permittivity ε∞ are 3.968, 4.851 and 5.230, with a mean of 4.683. Their square roots, 1.992, 2.202 and 2.287, are the refractive indices well below the gap and above the vibrations.

The log of the vibrations tells of the spins and the U.

With spin, this code has no perturbation theory for an electric field in r²SCAN, so that is in the hybrid HSE06, without a U, on the same structure and in the same spin order.

### Born charges

A Born charge Z*(αβ) is the dipole along α that appears for each Å that the atom moves along β, which is also the force along β in a field along α. The charges have to sum to zero over the cell. Our DFT code's raw ones missed that by 0.00013 e, which it took off itself. The printed tensors come to the following in e, for one atom of each site:

| Site | Atoms | Mean | Principal values of the symmetric part |
| --- | --- | --- | --- |
| Cu1 | 1 | 1.514 | 1.04 1.53 1.98 |
| Cu2 | 1 | 1.685 | 1.14 1.70 2.21 |
| Cr1 | 1 | 2.519 | 1.16 2.83 3.57 |
| Cr2 | 1 | 2.335 | 1.26 2.76 2.98 |
| Cr3 | 1 | 2.385 | 1.59 2.37 3.19 |
| Cr4 | 1 | 2.257 | 1.30 2.59 2.88 |
| Zn1 | 1 | 2.075 | 1.14 2.20 2.89 |
| Zn2 | 1 | 2.011 | 1.09 2.13 2.81 |
| Br1 | 1 | -1.239 | -1.78 -1.57 -0.37 |
| Br2 | 1 | -0.944 | -1.89 -0.80 -0.15 |
| Br3 | 1 | -0.868 | -1.71 -0.72 -0.17 |
| Br4 | 1 | -1.297 | -1.73 -1.65 -0.51 |
| Br5 | 1 | -1.027 | -1.37 -1.00 -0.70 |
| Br6 | 1 | -1.047 | -2.21 -0.53 -0.40 |
| Br7 | 1 | -0.980 | -1.93 -0.81 -0.20 |
| Br8 | 1 | -0.804 | -1.59 -0.68 -0.14 |
| Br9 | 1 | -0.925 | -1.87 -0.82 -0.09 |
| Br10 | 1 | -0.657 | -1.19 -0.59 -0.19 |
| Br11 | 1 | -0.850 | -1.36 -0.95 -0.23 |
| Br12 | 1 | -1.006 | -1.44 -0.93 -0.65 |
| Br13 | 1 | -0.878 | -1.70 -0.79 -0.15 |
| Br14 | 1 | -0.852 | -1.71 -0.70 -0.15 |
| Br15 | 1 | -0.911 | -1.40 -1.03 -0.30 |
| Br16 | 1 | -0.858 | -1.80 -0.73 -0.05 |
| I1 | 1 | -0.372 | -0.70 -0.33 -0.09 |
| I2 | 1 | -0.624 | -1.58 -0.18 -0.11 |
| I3 | 1 | -0.380 | -0.77 -0.30 -0.07 |
| I4 | 1 | -0.261 | -0.58 -0.21 0.01 |

The mean Born charges are +1.60 on Cu (nominally +2), +2.37 on Cr (nominally +3), +2.04 on Zn (nominally +2), -0.95 on Br (nominally -1) and -0.41 on I (nominally -1). A Born charge differs from the ion's own charge because electrons shift along the bonds as their lengths change. The nominal charges are only those assumed for the formula, and needn't be the ions' own.

### The lattice's part

In a slow field the ions move too, along the modes that were calculated for the vibrations at Γ. A mode with the mass-weighted eigenvector e has the dipole p(α) = Σ Z*(αβ) e(β)/√m, summed over the atoms, and adds 4π(e²/4πε₀) p(α) p(β)/(V ω²) to the permittivity, where e²/4πε₀ = 14.400 eV Å.

For the mode that adds most, at 236 cm⁻¹ (A), |p|² is 0.34038 e²/amu, ω² is 0.20547 eV/Å²/amu and V is 808.88 Å³. So it adds 4π × 14.400 × 0.34038/(808.88 × 0.20547) = 0.371 to the trace, or 0.124 to the mean. All the real modes that carry a dipole follow.

| cm⁻¹ | Symmetry | Dipole p (e/√amu) | Δε xx | yy | zz | yz | xz | xy | Mean |
| --- | --- | --- | --- | --- | --- | --- | --- | --- | --- |
| 31.7 | A | -0.0051 0.0128 -0.0028 | 0.002 | 0.010 | 0.000 | -0.002 | 0.001 | -0.004 | 0.004 |
| 35.5 | A | 0.0066 0.0044 -0.0010 | 0.002 | 0.001 | 0.000 | 0.000 | 0.000 | 0.001 | 0.001 |
| 36.6 | A | -0.0078 -0.0342 0.0115 | 0.003 | 0.053 | 0.006 | -0.018 | -0.004 | 0.012 | 0.021 |
| 41.8 | A | -0.0140 -0.0352 0.0024 | 0.007 | 0.043 | 0.000 | -0.003 | -0.001 | 0.017 | 0.017 |
| 44.3 | A | 0.0048 0.0518 -0.0112 | 0.001 | 0.083 | 0.004 | -0.018 | -0.002 | 0.008 | 0.029 |
| 46.9 | A | -0.0017 0.0049 -0.0025 | 0.000 | 0.001 | 0.000 | 0.000 | 0.000 | 0.000 | 0.000 |
| 50.4 | A | 0.0138 -0.0298 0.0097 | 0.005 | 0.021 | 0.002 | -0.007 | 0.003 | -0.010 | 0.009 |
| 51.3 | A | 0.0087 -0.0462 0.0047 | 0.002 | 0.049 | 0.001 | -0.005 | 0.001 | -0.009 | 0.017 |
| 52.3 | A | 0.0086 0.0044 0.0075 | 0.002 | 0.000 | 0.001 | 0.001 | 0.001 | 0.001 | 0.001 |
| 54.2 | A | -0.0075 -0.0404 -0.0026 | 0.001 | 0.034 | 0.000 | 0.002 | 0.000 | 0.006 | 0.012 |
| 55.6 | A | 0.0281 0.0137 -0.0126 | 0.016 | 0.004 | 0.003 | -0.003 | -0.007 | 0.008 | 0.007 |
| 56.9 | A | -0.0127 -0.0373 0.0207 | 0.003 | 0.026 | 0.008 | -0.014 | -0.005 | 0.009 | 0.012 |
| 61.0 | A | -0.0384 -0.0853 0.0409 | 0.024 | 0.119 | 0.027 | -0.057 | -0.026 | 0.054 | 0.057 |
| 63.5 | A | 0.0249 0.0469 -0.0205 | 0.009 | 0.033 | 0.006 | -0.014 | -0.008 | 0.018 | 0.016 |
| 63.9 | A | -0.0067 -0.0024 0.0066 | 0.001 | 0.000 | 0.001 | 0.000 | -0.001 | 0.000 | 0.000 |
| 67.1 | A | -0.0086 -0.1169 0.0194 | 0.001 | 0.184 | 0.005 | -0.031 | -0.002 | 0.014 | 0.063 |
| 70.1 | A | -0.0372 -0.0531 0.0563 | 0.017 | 0.035 | 0.039 | -0.037 | -0.026 | 0.024 | 0.030 |
| 71.1 | A | -0.0328 -0.0589 0.0329 | 0.013 | 0.042 | 0.013 | -0.023 | -0.013 | 0.023 | 0.023 |
| 72.9 | A | 0.0267 -0.0145 0.0071 | 0.008 | 0.002 | 0.001 | -0.001 | 0.002 | -0.004 | 0.004 |
| 74.1 | A | 0.0102 0.0185 -0.0032 | 0.001 | 0.004 | 0.000 | -0.001 | 0.000 | 0.002 | 0.002 |
| 75.5 | A | -0.0466 0.0113 0.0487 | 0.023 | 0.001 | 0.025 | 0.006 | -0.024 | -0.006 | 0.017 |
| 77.3 | A | -0.0815 -0.0945 0.0053 | 0.068 | 0.091 | 0.000 | -0.005 | -0.004 | 0.079 | 0.053 |
| 79.3 | A | 0.0042 0.1246 0.0180 | 0.000 | 0.150 | 0.003 | 0.022 | 0.001 | 0.005 | 0.051 |
| 80.2 | A | 0.0077 -0.0176 -0.0022 | 0.001 | 0.003 | 0.000 | 0.000 | 0.000 | -0.001 | 0.001 |
| 82.7 | A | 0.0181 0.0068 0.0075 | 0.003 | 0.000 | 0.001 | 0.000 | 0.001 | 0.001 | 0.001 |
| 85.3 | A | 0.0098 -0.0020 -0.0064 | 0.001 | 0.000 | 0.000 | 0.000 | -0.001 | 0.000 | 0.000 |
| 88.8 | A | 0.0163 0.0053 -0.0019 | 0.002 | 0.000 | 0.000 | 0.000 | 0.000 | 0.001 | 0.001 |
| 89.1 | A | 0.0256 -0.0171 0.0097 | 0.005 | 0.002 | 0.001 | -0.001 | 0.002 | -0.003 | 0.003 |
| 90.9 | A | 0.0624 0.0381 -0.0112 | 0.029 | 0.011 | 0.001 | -0.003 | -0.005 | 0.018 | 0.013 |
| 91.1 | A | 0.0609 -0.0376 -0.0398 | 0.027 | 0.010 | 0.012 | 0.011 | -0.018 | -0.017 | 0.016 |
| 93.5 | A | -0.0354 0.0465 0.0126 | 0.009 | 0.015 | 0.001 | 0.004 | -0.003 | -0.011 | 0.008 |
| 95.7 | A | 0.0370 -0.0649 -0.0586 | 0.009 | 0.028 | 0.023 | 0.025 | -0.014 | -0.016 | 0.020 |
| 96.2 | A | 0.0195 0.0278 0.0283 | 0.003 | 0.005 | 0.005 | 0.005 | 0.004 | 0.004 | 0.004 |
| 99.8 | A | 0.0120 -0.0097 0.0083 | 0.001 | 0.001 | 0.000 | 0.000 | 0.001 | -0.001 | 0.001 |
| 103.0 | A | 0.0421 -0.0494 0.0407 | 0.010 | 0.014 | 0.009 | -0.012 | 0.010 | -0.012 | 0.011 |
| 104.3 | A | -0.0177 0.0121 0.0797 | 0.002 | 0.001 | 0.036 | 0.005 | -0.008 | -0.001 | 0.013 |
| 106.3 | A | 0.0010 0.0089 -0.0669 | 0.000 | 0.000 | 0.024 | -0.003 | 0.000 | 0.000 | 0.008 |
| 108.3 | A | -0.0194 0.0210 -0.0168 | 0.002 | 0.002 | 0.001 | -0.002 | 0.002 | -0.002 | 0.002 |
| 110.5 | A | 0.0559 -0.0745 0.0333 | 0.016 | 0.028 | 0.006 | -0.012 | 0.009 | -0.021 | 0.016 |
| 114.6 | A | 0.0620 -0.0442 0.0034 | 0.018 | 0.009 | 0.000 | -0.001 | 0.001 | -0.013 | 0.009 |
| 116.0 | A | -0.0560 0.0812 0.0830 | 0.014 | 0.030 | 0.031 | 0.030 | -0.021 | -0.021 | 0.025 |
| 117.5 | A | -0.0791 0.0520 0.0882 | 0.028 | 0.012 | 0.034 | 0.020 | -0.031 | -0.018 | 0.025 |
| 117.8 | A | 0.0482 -0.0548 -0.0296 | 0.010 | 0.013 | 0.004 | 0.007 | -0.006 | -0.012 | 0.009 |
| 123.4 | A | -0.0029 0.0030 -0.0013 | 0.000 | 0.000 | 0.000 | 0.000 | 0.000 | 0.000 | 0.000 |
| 128.4 | A | -0.0020 0.0170 0.0479 | 0.000 | 0.001 | 0.008 | 0.003 | 0.000 | 0.000 | 0.003 |
| 131.2 | A | 0.0102 -0.0504 -0.0484 | 0.000 | 0.009 | 0.008 | 0.009 | -0.002 | -0.002 | 0.006 |
| 132.4 | A | 0.0002 0.0167 0.0084 | 0.000 | 0.001 | 0.000 | 0.000 | 0.000 | 0.000 | 0.000 |
| 135.8 | A | 0.0078 0.0208 -0.0293 | 0.000 | 0.001 | 0.003 | -0.002 | -0.001 | 0.001 | 0.001 |
| 138.8 | A | 0.0246 0.0437 -0.0742 | 0.002 | 0.006 | 0.017 | -0.010 | -0.006 | 0.003 | 0.008 |
| 141.1 | A | -0.0024 -0.0229 0.0246 | 0.000 | 0.002 | 0.002 | -0.002 | 0.000 | 0.000 | 0.001 |
| 143.6 | A | 0.0211 -0.0518 -0.0048 | 0.001 | 0.008 | 0.000 | 0.001 | 0.000 | -0.003 | 0.003 |
| 145.2 | A | 0.0375 -0.0592 0.0165 | 0.004 | 0.010 | 0.001 | -0.003 | 0.002 | -0.006 | 0.005 |
| 149.2 | A | -0.0398 -0.0207 0.0252 | 0.004 | 0.001 | 0.002 | -0.001 | -0.003 | 0.002 | 0.002 |
| 151.2 | A | -0.0265 0.0422 -0.0867 | 0.002 | 0.005 | 0.020 | -0.010 | 0.006 | -0.003 | 0.009 |
| 158.0 | A | -0.0020 0.0250 0.0234 | 0.000 | 0.002 | 0.001 | 0.001 | 0.000 | 0.000 | 0.001 |
| 160.4 | A | -0.0062 -0.0123 -0.0170 | 0.000 | 0.000 | 0.001 | 0.000 | 0.000 | 0.000 | 0.000 |
| 161.9 | A | -0.0030 -0.0039 -0.0367 | 0.000 | 0.000 | 0.003 | 0.000 | 0.000 | 0.000 | 0.001 |
| 170.4 | A | 0.0191 0.0051 -0.3041 | 0.001 | 0.000 | 0.194 | -0.003 | -0.012 | 0.000 | 0.065 |
| 171.8 | A | 0.0133 -0.1646 0.1330 | 0.000 | 0.056 | 0.036 | -0.045 | 0.004 | -0.005 | 0.031 |
| 173.4 | A | 0.0389 -0.1230 -0.2509 | 0.003 | 0.031 | 0.127 | 0.062 | -0.020 | -0.010 | 0.054 |
| 174.4 | A | 0.0147 -0.0171 -0.2408 | 0.000 | 0.001 | 0.116 | 0.008 | -0.007 | -0.001 | 0.039 |
| 180.7 | A | 0.0141 0.0081 -0.0166 | 0.000 | 0.000 | 0.001 | 0.000 | 0.000 | 0.000 | 0.000 |
| 184.3 | A | -0.0277 -0.0675 -0.0259 | 0.001 | 0.008 | 0.001 | 0.003 | 0.001 | 0.003 | 0.004 |
| 210.5 | A | 0.1445 -0.1380 0.2203 | 0.029 | 0.026 | 0.067 | -0.042 | 0.044 | -0.027 | 0.040 |
| 215.6 | A | -0.1238 0.4144 0.1598 | 0.020 | 0.225 | 0.033 | 0.087 | -0.026 | -0.067 | 0.093 |
| 221.4 | A | 0.1114 -0.1480 0.2308 | 0.015 | 0.027 | 0.066 | -0.042 | 0.032 | -0.020 | 0.036 |
| 225.4 | A | -0.3482 0.0072 0.3275 | 0.145 | 0.000 | 0.128 | 0.003 | -0.137 | -0.003 | 0.091 |
| 229.0 | A | 0.0340 -0.4177 0.2552 | 0.001 | 0.202 | 0.076 | -0.124 | 0.010 | -0.016 | 0.093 |
| 229.3 | A | -0.3032 0.4393 0.0663 | 0.106 | 0.223 | 0.005 | 0.034 | -0.023 | -0.154 | 0.112 |
| 236.4 | A | 0.1398 0.5322 0.1940 | 0.021 | 0.308 | 0.041 | 0.112 | 0.030 | 0.081 | 0.124 |
| 240.3 | A | -0.0322 -0.1438 0.2724 | 0.001 | 0.022 | 0.078 | -0.041 | -0.009 | 0.005 | 0.034 |
| 242.1 | A | 0.1154 -0.2216 0.0227 | 0.014 | 0.051 | 0.001 | -0.005 | 0.003 | -0.027 | 0.022 |
| 247.3 | A | 0.0779 -0.0540 -0.1062 | 0.006 | 0.003 | 0.011 | 0.006 | -0.008 | -0.004 | 0.007 |
| 250.8 | A | 0.0132 0.1106 0.0303 | 0.000 | 0.012 | 0.001 | 0.003 | 0.000 | 0.001 | 0.004 |
| 259.7 | A | 0.0448 0.3686 -0.1912 | 0.002 | 0.123 | 0.033 | -0.064 | -0.008 | 0.015 | 0.052 |
| 262.0 | A | 0.1466 -0.0909 0.2251 | 0.019 | 0.007 | 0.045 | -0.018 | 0.029 | -0.012 | 0.024 |
| 264.5 | A | 0.0519 0.0110 0.2303 | 0.002 | 0.000 | 0.046 | 0.002 | 0.010 | 0.000 | 0.016 |
| 271.2 | A | 0.0055 -0.2078 0.1725 | 0.000 | 0.036 | 0.025 | -0.030 | 0.001 | -0.001 | 0.020 |
| 272.0 | A | 0.2609 0.0740 0.3305 | 0.056 | 0.004 | 0.090 | 0.020 | 0.071 | 0.016 | 0.050 |
| 275.9 | A | -0.2120 0.0933 -0.0932 | 0.036 | 0.007 | 0.007 | -0.007 | 0.016 | -0.016 | 0.017 |
| 282.7 | A | 0.3586 0.0052 -0.0506 | 0.098 | 0.000 | 0.002 | 0.000 | -0.014 | 0.001 | 0.033 |

With ε∞, the static permittivity is:

```
 5.244  -0.540  -0.197
-0.540   7.158  -0.179
-0.197  -0.179   6.858
```

Its principal values are 5.07, 6.86 and 7.33, with a mean of 6.42, of which the lattice gives 27%. It is the value at fixed cell shape, harmonic and at 0 K.

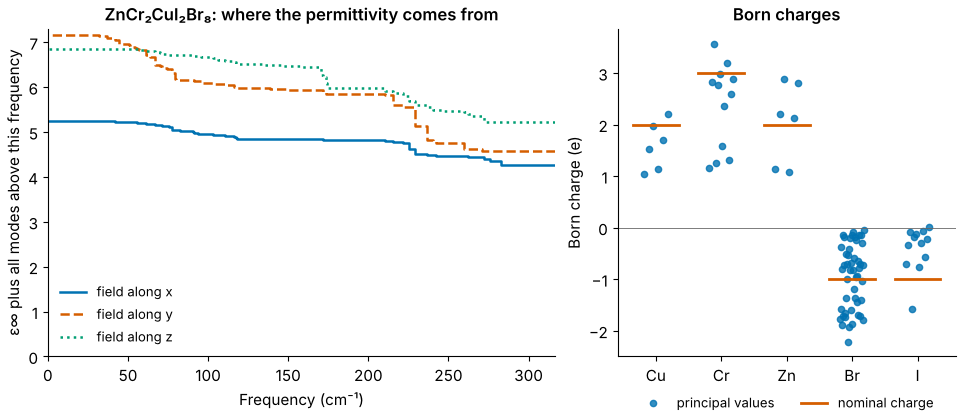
Left: the diagonal entries of the permittivity of ordering F2-53 (P1), as ε∞ plus what each real polar mode adds, summed from the highest mode down, so that they reach the static values at zero frequency. Right: the three principal values of the Born charge of each site, by element.

### Longitudinal modes

A long longitudinal wave of polarisation carries its own field, which stiffens it. For a wave along the unit vector q, the dynamical matrix gains 4π(e²/4πε₀) (q·p)(q·p)′/(V q·ε∞·q) between any two polar modes. The table has the polar modes' frequencies in cm⁻¹, in order, without that field and for waves along each axis. A row needn't be one mode throughout, since the field mixes them.

| No field | q along x | q along y | q along z |
| --- | --- | --- | --- |
| 31.7 | 31.7 | 31.7 | 31.7 |
| 35.5 | 35.5 | 35.5 | 35.5 |
| 36.6 | 36.6 | 36.8 | 36.7 |
| 41.8 | 41.8 | 41.9 | 41.8 |
| 44.3 | 44.3 | 44.6 | 44.4 |
| 46.9 | 46.9 | 46.9 | 46.9 |
| 50.4 | 50.4 | 50.5 | 50.4 |
| 51.3 | 51.3 | 51.4 | 51.3 |
| 52.3 | 52.3 | 52.3 | 52.3 |
| 54.2 | 54.2 | 54.3 | 54.2 |
| 55.6 | 55.6 | 55.6 | 55.6 |
| 56.9 | 56.9 | 57.0 | 56.9 |
| 61.0 | 61.1 | 61.4 | 61.1 |
| 63.5 | 63.5 | 63.6 | 63.5 |
| 63.9 | 63.9 | 63.9 | 63.9 |
| 67.1 | 67.1 | 68.0 | 67.2 |
| 70.1 | 70.2 | 70.3 | 70.3 |
| 71.1 | 71.2 | 71.4 | 71.1 |
| 72.9 | 73.0 | 72.9 | 72.9 |
| 74.1 | 74.2 | 74.2 | 74.1 |
| 75.5 | 75.6 | 75.5 | 75.6 |
| 77.3 | 77.8 | 77.6 | 77.3 |
| 79.3 | 79.3 | 80.1 | 79.3 |
| 80.2 | 80.2 | 80.6 | 80.2 |
| 82.7 | 82.7 | 82.7 | 82.7 |
| 85.3 | 85.3 | 85.3 | 85.3 |
| 88.8 | 88.9 | 88.8 | 88.8 |
| 89.1 | 89.1 | 89.1 | 89.1 |
| 90.9 | 90.9 | 90.9 | 90.9 |
| 91.1 | 91.5 | 91.2 | 91.1 |
| 93.5 | 93.6 | 93.7 | 93.6 |
| 95.7 | 95.8 | 95.9 | 95.9 |
| 96.2 | 96.3 | 96.3 | 96.3 |
| 99.8 | 99.9 | 99.8 | 99.8 |
| 103.0 | 103.1 | 103.1 | 103.0 |
| 104.3 | 104.3 | 104.3 | 104.5 |
| 106.3 | 106.3 | 106.3 | 106.5 |
| 108.3 | 108.3 | 108.3 | 108.3 |
| 110.5 | 110.7 | 110.8 | 110.6 |
| 114.6 | 114.8 | 114.7 | 114.6 |
| 116.0 | 116.1 | 116.3 | 116.2 |
| 117.5 | 117.7 | 117.6 | 117.7 |
| 117.8 | 118.2 | 118.0 | 117.9 |
| 123.4 | 123.4 | 123.4 | 123.4 |
| 128.4 | 128.4 | 128.4 | 128.5 |
| 131.2 | 131.2 | 131.3 | 131.3 |
| 132.4 | 132.4 | 132.4 | 132.4 |
| 135.8 | 135.8 | 135.8 | 135.8 |
| 138.8 | 138.8 | 138.9 | 139.0 |
| 141.1 | 141.1 | 141.1 | 141.1 |
| 143.6 | 143.7 | 143.7 | 143.6 |
| 145.2 | 145.3 | 145.4 | 145.3 |
| 149.2 | 149.3 | 149.3 | 149.3 |
| 151.2 | 151.2 | 151.2 | 151.4 |
| 158.0 | 158.0 | 158.0 | 158.0 |
| 160.4 | 160.4 | 160.4 | 160.4 |
| 161.9 | 161.9 | 161.9 | 161.9 |
| 170.4 | 170.4 | 170.4 | 171.2 |
| 171.8 | 171.8 | 172.3 | 172.1 |
| 173.4 | 173.5 | 173.9 | 173.9 |
| 174.4 | 174.4 | 174.5 | 178.7 |
| 180.7 | 180.7 | 180.7 | 180.7 |
| 184.3 | 184.3 | 184.4 | 184.3 |
| 210.5 | 210.9 | 210.7 | 211.3 |
| 215.6 | 215.9 | 217.6 | 216.0 |
| 221.4 | 221.5 | 221.7 | 222.0 |
| 225.4 | 227.0 | 225.4 | 227.0 |
| 229.0 | 229.0 | 229.1 | 229.3 |
| 229.3 | 232.9 | 232.6 | 231.3 |
| 236.4 | 237.4 | 239.9 | 237.2 |
| 240.3 | 240.3 | 241.4 | 242.0 |
| 242.1 | 242.7 | 247.1 | 242.9 |
| 247.3 | 247.5 | 249.2 | 247.7 |
| 250.8 | 250.8 | 252.2 | 250.8 |
| 259.7 | 259.8 | 261.8 | 260.2 |
| 262.0 | 262.5 | 264.5 | 262.8 |
| 264.5 | 264.6 | 266.8 | 266.0 |
| 271.2 | 271.2 | 271.9 | 271.3 |
| 272.0 | 273.2 | 274.8 | 275.4 |
| 275.9 | 277.1 | 278.4 | 278.1 |
| 282.7 | 287.9 | 282.7 | 282.9 |

The Lyddane–Sachs–Teller relation checks the bookkeeping: the product of the squared frequencies with the field, over that without it, has to equal ε(0)/ε∞ along q. Along x the product is 1.232, and 5.244/4.256 = 1.232. Along y the product is 1.567, and 7.158/4.568 = 1.567. Along z the product is 1.312, and 6.858/5.225 = 1.312.

Over all directions the highest polar vibration reaches 288 cm⁻¹, against 283 without the field.

### Error bars

The response was calculated again on the same structure on a mesh of 3×2×2, to see how much rests on the k-points. That run printed:

```
  ε∞ (high-frequency dielectric tensor):
        4.232635    -0.402074     0.036970
       -0.402080     4.524661     0.036800
        0.036971     0.036809     5.150230
  Born effective charges Z* (e; rows j = field, columns β = displacement):
    site 0:
         1.16785   -0.15224    0.18288
        -0.11726    1.57660   -0.15953
         0.40504   -0.06782    1.80147
    site 1:
         1.26625   -0.15830    0.14728
        -0.16245    1.70056   -0.17008
         0.43192    0.01033    2.09371
    site 2:
         1.32239   -0.67595   -0.14466
        -0.51411    3.34805   -0.25269
         0.13116   -0.18983    2.89260
    site 3:
         1.84633    0.01981    0.74779
        -0.07387    2.97735   -0.02753
         0.71442    0.14781    2.19517
    site 4:
         1.87194   -0.71568   -0.15998
        -0.02384    3.03624   -0.02353
        -0.34750   -0.57738    2.25236
    site 5:
         1.77795   -0.02026    0.66233
        -0.10584    2.87411   -0.00915
         0.57809    0.10557    2.12952
    site 6:
         2.09416   -0.17540   -0.57505
        -0.33106    2.12791    0.03510
        -1.07552   -0.33117    2.00011
    site 7:
         2.15172   -0.17871   -0.54665
        -0.24858    2.05403    0.01721
        -1.06239   -0.38860    1.82540
    site 8:
        -0.59124   -0.44096    0.24439
        -0.48285   -1.52314   -0.02936
         0.21352    0.05273   -1.59035
    site 9:
        -0.92379    0.36822   -0.15123
         0.28321   -1.63361    0.42773
        -0.17289    0.42142   -0.27708
    site 10:
        -0.76422    0.19771   -0.01270
         0.23359   -1.58941    0.36560
        -0.00260    0.28260   -0.25173
    site 11:
        -0.73528   -0.27529    0.38555
        -0.31356   -1.56959   -0.05499
         0.34035   -0.11242   -1.56948
    site 12:
        -1.06174    0.33909   -0.05240
         0.31207   -1.02676   -0.18279
         0.02580    0.03134   -0.99283
    site 13:
        -0.77990    0.04023    0.51289
         0.08981   -0.47000   -0.29659
         0.73179   -0.23545   -1.88926
    site 14:
        -0.96100    0.40419   -0.11143
         0.30464   -1.60190    0.44663
        -0.14796    0.56143   -0.37692
    site 15:
        -0.39978   -0.52148   -0.12711
        -0.43462   -1.07373   -0.36161
        -0.10914   -0.45833   -0.94457
    site 16:
        -0.79732    0.21971   -0.21666
        -0.04210   -1.58343    0.47871
        -0.26413    0.74630   -0.39782
    site 17:
        -0.60427    0.14763   -0.39455
         0.23459   -0.38887   -0.07242
        -0.32146   -0.06748   -0.98389
    site 18:
        -0.71362    0.43899    0.12332
         0.45185   -0.65521   -0.21294
         0.08506   -0.15895   -1.17943
    site 19:
        -1.10401    0.40132   -0.01755
         0.36669   -0.98092   -0.15520
         0.05207    0.04082   -0.93192
    site 20:
        -0.42583   -0.54699   -0.16833
        -0.45975   -1.11920   -0.34902
        -0.07405   -0.50786   -1.09712
    site 21:
        -0.75981    0.22842   -0.05817
         0.22702   -1.53272    0.39930
        -0.07858    0.41971   -0.26650
    site 22:
        -0.84904    0.45505    0.10441
         0.45102   -0.68477   -0.18216
         0.10880   -0.12919   -1.19858
    site 23:
        -0.66813    0.12325   -0.19178
        -0.09051   -1.53339    0.50379
        -0.26311    0.70711   -0.37589
    site 24:
        -0.34089    0.15519   -0.20474
         0.13636   -0.18675    0.09011
        -0.14211   -0.03940   -0.60140
    site 25:
        -0.48713    0.04914    0.47639
         0.08289   -0.16421   -0.21201
         0.70706   -0.16359   -1.22080
    site 26:
        -0.38134    0.19071   -0.23813
         0.15693   -0.23044    0.09031
        -0.28794   -0.03242   -0.55600
    site 27:
        -0.15022    0.08261   -0.21612
         0.06973   -0.14681   -0.10290
        -0.17569   -0.06728   -0.48878
  Z* charge neutrality: 1.236e-4 e pre-enforcement
```

Its mean ε∞ is 4.6358, and its Born charges differ from the first run's by at most 0.023 e. Our DFT code warns that this run's mesh is coarse for a field.

The mean of ε∞ is 4.68 ± 0.05. Worked out again, it changes by 0.047 with the field's response from the other k-mesh.

The mean static permittivity is 6.42 ± 0.05. Worked out again, it changes by 0.004 with every frequency raised by 0.10%, as the tests moved the first frozen mode, with its noise added in quadrature; by 0.047 with the field's response from the other k-mesh. In quadrature those give 0.047.

The error bars are numerical, and rounded up. They leave out the functional's own error, which is usually the larger, and all effects of temperature.


```
Our DFT code, HSE06 with spin, ε∞ and the Born charges: 28 atoms (P1 at rest), 3×2×2 k-points, 500 eV, 4.8 min on one NVIDIA H100 GPU
Our DFT code, HSE06 with spin, ε∞ and the Born charges on the finer mesh: 28 atoms (P1 at rest), 4×3×3 k-points, 500 eV, 14.1 min on one NVIDIA H100 GPU
```

### Limits

The static value is harmonic, at 0 K and fixed cell shape, and leaves out any conduction by ions or electrons.

## Raman spectrum: polymorph F2 of ZnCr2CuI2Br8

Polymorph F2 of ZnCr2CuI2Br8 has several orderings, and each that is calculated stands for those nearest to it. At 300 K, ordering F2-53 (P1) stands for 52% of the polymorph. Orderings that stand for the other 48% weren't taken further.

### The Raman tensors

A vibration scatters light if it changes the polarisability. The modes are from r²SCAN+rVV10 with a Hubbard U of 3.71 eV on Cr and 4.24 eV on Cu. Each allowed mode was frozen in, by 0.03 Å for the atom that moves most and in both senses, and ε∞ was calculated for both in HSE06, in our DFT code, on a mesh of 3×2×2 k-points. The slope of the polarisability is V/4π times that of ε∞, and was averaged over the symmetry. This took the place of third-order perturbation theory, which was used only without spin.

The log of the vibrations tells of the spins and the U.

Our DFT code returned these values of ε∞, as xx, yy, zz, yz, xz and xy, with the normal coordinate Q in Å √amu:

| cm⁻¹ | Symmetry | Q | At +Q | At −Q |
| --- | --- | --- | --- | --- |
| 31.7 | A | 0.9205 | 4.236009 4.525364 5.172649 0.043551 0.028456 -0.403022 | 4.229993 4.524688 5.129531 0.030412 0.045252 -0.401235 |
| 35.5 | A | 0.8263 | 4.239088 4.526568 5.189809 0.045671 0.021806 -0.403474 | 4.227292 4.523418 5.114050 0.028744 0.051225 -0.401079 |
| 36.6 | A | 0.7576 | 4.237612 4.525877 5.166313 0.039954 0.030418 -0.403114 | 4.228306 4.523945 5.135534 0.033899 0.043272 -0.401033 |
| 41.8 | A | 0.8288 | 4.228708 4.522154 5.126576 0.027427 0.048698 -0.403326 | 4.237522 4.527801 5.177337 0.047079 0.024255 -0.401117 |
| 44.3 | A | 0.9234 | 4.234625 4.524726 5.142927 0.034945 0.041835 -0.402560 | 4.231676 4.525389 5.159558 0.038911 0.031891 -0.401762 |
| 46.9 | A | 0.6511 | 4.233908 4.522630 5.148731 0.036430 0.035079 -0.404200 | 4.231662 4.527374 5.152219 0.037185 0.038940 -0.399924 |
| 50.4 | A | 0.6593 | 4.240000 4.524715 5.167760 0.037620 0.032489 -0.400608 | 4.225595 4.525160 5.133356 0.036088 0.041781 -0.403396 |
| 51.3 | A | 0.7127 | 4.229050 4.527167 5.136183 0.039263 0.036450 -0.404755 | 4.236707 4.522811 5.165172 0.034247 0.037649 -0.399517 |
| 52.3 | A | 0.8398 | 4.234882 4.524727 5.160440 0.042519 0.024821 -0.401012 | 4.231302 4.525532 5.141878 0.031148 0.049313 -0.403282 |
| 54.2 | A | 0.7023 | 4.230996 4.522161 5.157831 0.034832 0.039211 -0.400718 | 4.235047 4.527749 5.143225 0.038668 0.034958 -0.403623 |
| 55.6 | A | 0.6175 | 4.227800 4.526201 5.148746 0.035997 0.041592 -0.401428 | 4.238136 4.523738 5.152221 0.037496 0.032500 -0.402720 |
| 56.9 | A | 0.6422 | 4.229643 4.527808 5.151960 0.034437 0.043586 -0.403460 | 4.236279 4.522428 5.148912 0.038986 0.030693 -0.400808 |
| 61.0 | A | 0.4781 | 4.230687 4.519371 5.150071 0.032361 0.032338 -0.403042 | 4.235275 4.530440 5.151468 0.041256 0.041629 -0.401255 |
| 63.5 | A | 0.7175 | 4.235956 4.522343 5.157028 0.035618 0.027263 -0.409141 | 4.230802 4.528415 5.145437 0.038091 0.046392 -0.395678 |
| 63.9 | A | 0.8463 | 4.238645 4.526930 5.193393 0.043790 0.010730 -0.408842 | 4.228601 4.523803 5.112534 0.030331 0.061534 -0.395981 |
| 67.1 | A | 0.5346 | 4.230616 4.527762 5.151688 0.036655 0.035223 -0.403662 | 4.235534 4.522242 5.150605 0.037050 0.038670 -0.400650 |
| 70.1 | A | 0.5630 | 4.231449 4.525332 5.151382 0.038811 0.035005 -0.403637 | 4.234432 4.524696 5.149951 0.034788 0.038993 -0.400711 |
| 71.1 | A | 0.7555 | 4.238767 4.529512 5.135398 0.036713 0.043061 -0.401755 | 4.227697 4.520714 5.166873 0.036782 0.030895 -0.402722 |
| 72.9 | A | 0.6820 | 4.233868 4.525236 5.153669 0.042723 0.033789 -0.400484 | 4.232944 4.525257 5.149904 0.031014 0.039963 -0.404102 |
| 74.1 | A | 0.8225 | 4.232858 4.540769 5.169238 0.037654 0.034309 -0.402970 | 4.234085 4.509922 5.132575 0.035822 0.039999 -0.401387 |
| 75.5 | A | 0.8449 | 4.241094 4.524061 5.162026 0.038712 0.031950 -0.402037 | 4.226335 4.526409 5.142054 0.035061 0.042054 -0.402870 |
| 77.3 | A | 0.4673 | 4.235176 4.527796 5.156594 0.041855 0.034804 -0.401875 | 4.230849 4.522211 5.145444 0.031940 0.038975 -0.402536 |
| 79.3 | A | 0.7110 | 4.234139 4.525822 5.142003 0.036422 0.036470 -0.402584 | 4.232675 4.524693 5.160804 0.036921 0.037591 -0.401932 |
| 80.2 | A | 0.5116 | 4.243205 4.520873 5.159795 0.041995 0.027588 -0.401233 | 4.222837 4.529125 5.141929 0.031627 0.046500 -0.403171 |
| 82.7 | A | 0.5847 | 4.231061 4.527959 5.148315 0.036273 0.039327 -0.402410 | 4.234871 4.522175 5.153331 0.037293 0.034645 -0.401936 |
| 85.3 | A | 0.7327 | 4.231994 4.515871 5.134267 0.024785 0.046189 -0.406076 | 4.234458 4.534680 5.171031 0.049515 0.027208 -0.398419 |
| 88.8 | A | 0.6497 | 4.232502 4.523471 5.161229 0.042074 0.031560 -0.401225 | 4.233755 4.526784 5.141349 0.031616 0.042505 -0.403358 |
| 89.1 | A | 0.6837 | 4.236166 4.527580 5.199384 0.050883 0.022363 -0.399753 | 4.230780 4.522947 5.106553 0.023482 0.050513 -0.405057 |
| 90.9 | A | 0.9426 | 4.226992 4.528642 5.145505 0.032319 0.046794 -0.401174 | 4.241157 4.523846 5.161723 0.041978 0.026759 -0.404261 |
| 91.1 | A | 0.7256 | 4.229167 4.520818 5.167760 0.045345 0.025726 -0.399151 | 4.237700 4.529904 5.135839 0.028678 0.048020 -0.405405 |
| 93.5 | A | 0.6579 | 4.233603 4.525989 5.120413 0.031588 0.042945 -0.405262 | 4.232773 4.524492 5.183247 0.042120 0.030740 -0.399256 |
| 95.7 | A | 0.7334 | 4.232099 4.526580 5.107187 0.023623 0.054578 -0.403173 | 4.234787 4.524140 5.199130 0.050652 0.018265 -0.401448 |
| 96.2 | A | 0.7796 | 4.229295 4.526340 5.142727 0.032126 0.038703 -0.401291 | 4.237903 4.524368 5.160612 0.041652 0.035053 -0.403497 |
| 99.8 | A | 0.6130 | 4.231363 4.523475 5.120263 0.032088 0.051150 -0.397115 | 4.235675 4.526863 5.182764 0.041381 0.022324 -0.407583 |
| 103.0 | A | 0.6910 | 4.229092 4.524875 5.134593 0.032485 0.041695 -0.401601 | 4.237362 4.525924 5.167933 0.040970 0.032312 -0.402905 |
| 104.3 | A | 0.8992 | 4.248365 4.537194 5.179734 0.042284 0.019162 -0.414210 | 4.220285 4.515053 5.127615 0.031982 0.054345 -0.390934 |
| 106.3 | A | 0.8707 | 4.239958 4.538547 5.166532 0.036531 0.021259 -0.412710 | 4.228375 4.513616 5.141447 0.037900 0.052074 -0.392220 |
| 108.3 | A | 0.5761 | 4.236216 4.524641 5.157520 0.039708 0.048912 -0.399338 | 4.229962 4.525577 5.144755 0.033868 0.025173 -0.405057 |
| 110.5 | A | 0.7717 | 4.238310 4.525742 5.159999 0.031552 0.041128 -0.404861 | 4.228961 4.525331 5.143808 0.042283 0.032952 -0.400066 |
| 114.6 | A | 0.9856 | 4.226593 4.529318 5.146479 0.048015 0.040178 -0.396526 | 4.242621 4.522884 5.162411 0.026166 0.033507 -0.409017 |
| 116.0 | A | 0.7246 | 4.233864 4.523967 5.153039 0.035491 0.038867 -0.402392 | 4.233728 4.527114 5.150158 0.037931 0.035513 -0.402700 |
| 117.5 | A | 0.9037 | 4.234393 4.526257 5.154609 0.046317 0.039024 -0.399539 | 4.233853 4.525972 5.149639 0.027413 0.035458 -0.405489 |
| 117.8 | A | 0.6380 | 4.233529 4.525956 5.151043 0.039973 0.035100 -0.401794 | 4.233229 4.525010 5.151466 0.033342 0.039238 -0.403074 |
| 123.4 | A | 0.5142 | 4.251955 4.527059 5.172820 0.042777 0.037252 -0.410625 | 4.214675 4.523725 5.129131 0.030481 0.037336 -0.394353 |
| 128.4 | A | 0.3868 | 4.237341 4.522940 5.143957 0.033255 0.030351 -0.406046 | 4.228346 4.526762 5.158150 0.040802 0.043690 -0.398109 |
| 131.2 | A | 0.5143 | 4.233179 4.527300 5.145013 0.036215 0.036929 -0.400627 | 4.233270 4.523466 5.156301 0.037005 0.037321 -0.403744 |
| 132.4 | A | 0.4722 | 4.230613 4.521275 5.159669 0.037821 0.036621 -0.403480 | 4.235206 4.528979 5.142355 0.036006 0.037511 -0.400758 |
| 135.8 | A | 0.5576 | 4.235024 4.527989 5.143160 0.035082 0.046883 -0.399024 | 4.231177 4.522255 5.160363 0.039053 0.026586 -0.405244 |
| 138.8 | A | 0.4608 | 4.248589 4.531093 5.167554 0.040349 0.031081 -0.406938 | 4.219089 4.519565 5.137902 0.033758 0.041814 -0.398457 |
| 141.1 | A | 0.5363 | 4.223395 4.528786 5.135594 0.033533 0.039136 -0.396071 | 4.242888 4.521971 5.166027 0.039998 0.034532 -0.408334 |
| 143.6 | A | 0.5158 | 4.223765 4.520881 5.143205 0.036064 0.042331 -0.408334 | 4.242754 4.530639 5.157937 0.036867 0.031993 -0.396225 |
| 145.2 | A | 0.5417 | 4.234500 4.526068 5.148239 0.041919 0.037412 -0.397299 | 4.231841 4.525125 5.153307 0.031554 0.036523 -0.406652 |
| 149.2 | A | 0.4791 | 4.252446 4.535680 5.188456 0.047256 0.023440 -0.409109 | 4.215149 4.515395 5.118068 0.027171 0.048978 -0.396160 |
| 151.2 | A | 0.4888 | 4.217363 4.517509 5.128253 0.035553 0.043940 -0.397265 | 4.249372 4.533801 5.174730 0.038323 0.030279 -0.406937 |
| 158.0 | A | 0.6977 | 4.221152 4.523043 5.143856 0.035456 0.033136 -0.399343 | 4.247570 4.532612 5.160098 0.036900 0.040674 -0.405455 |
| 160.4 | A | 0.5432 | 4.224877 4.518716 5.144731 0.034913 0.035620 -0.406902 | 4.242300 4.534049 5.158554 0.038430 0.038829 -0.397551 |
| 161.9 | A | 0.6344 | 4.271320 4.551415 5.183462 0.036924 0.034851 -0.398393 | 4.197067 4.501520 5.120781 0.036451 0.039264 -0.405852 |
| 170.4 | A | 0.5404 | 4.228454 4.519982 5.159366 0.038137 0.032266 -0.403638 | 4.238124 4.530136 5.144058 0.035564 0.041510 -0.400886 |
| 171.8 | A | 0.4399 | 4.232268 4.524425 5.139330 0.034802 0.040069 -0.402391 | 4.233641 4.525134 5.163068 0.038907 0.033651 -0.402125 |
| 173.4 | A | 0.5108 | 4.239827 4.531791 5.181926 0.043624 0.032111 -0.399230 | 4.226880 4.518583 5.122387 0.030372 0.041121 -0.405448 |
| 174.4 | A | 0.3223 | 4.232599 4.526204 5.129369 0.031919 0.046936 -0.401780 | 4.233640 4.523588 5.173494 0.041795 0.026768 -0.402867 |
| 180.7 | A | 0.4656 | 4.223521 4.520555 5.148923 0.036709 0.031337 -0.402178 | 4.242540 4.529113 5.152625 0.036988 0.042781 -0.402082 |
| 184.3 | A | 0.5019 | 4.226534 4.513782 5.150158 0.035392 0.030655 -0.406774 | 4.239766 4.536744 5.152117 0.038388 0.043014 -0.397380 |
| 210.5 | A | 0.2958 | 4.236209 4.527641 5.154883 0.035685 0.035483 -0.405405 | 4.229993 4.522211 5.147838 0.037906 0.038585 -0.399271 |
| 215.6 | A | 0.4692 | 4.234103 4.525336 5.147905 0.037016 0.036614 -0.401657 | 4.231246 4.524258 5.153211 0.036770 0.037460 -0.402545 |
| 221.4 | A | 0.3110 | 4.232113 4.523692 5.144376 0.037902 0.038364 -0.399833 | 4.233778 4.525993 5.158682 0.036006 0.035102 -0.404681 |
| 225.4 | A | 0.3648 | 4.232391 4.531049 5.147788 0.038229 0.038626 -0.398704 | 4.233010 4.518524 5.152750 0.035300 0.035335 -0.405432 |
| 229.0 | A | 0.3922 | 4.231418 4.522400 5.152391 0.034544 0.038036 -0.403351 | 4.234081 4.527390 5.148850 0.039146 0.035815 -0.400829 |
| 229.3 | A | 0.4239 | 4.236989 4.522147 5.163635 0.035366 0.035199 -0.407164 | 4.228600 4.527627 5.137992 0.038504 0.038514 -0.397035 |
| 236.4 | A | 0.3709 | 4.230472 4.523255 5.145989 0.035765 0.036974 -0.401794 | 4.235272 4.525621 5.155281 0.038230 0.036931 -0.402335 |
| 240.3 | A | 0.4419 | 4.237126 4.524591 5.166992 0.038305 0.033494 -0.406174 | 4.228743 4.525520 5.134702 0.035344 0.040276 -0.397939 |
| 242.1 | A | 0.3618 | 4.237290 4.523950 5.153356 0.036256 0.035377 -0.403853 | 4.228604 4.525654 5.148001 0.037266 0.038553 -0.400552 |
| 247.3 | A | 0.3819 | 4.240737 4.534950 5.172353 0.038556 0.035991 -0.406588 | 4.225723 4.516267 5.130015 0.034407 0.038638 -0.398186 |
| 250.8 | A | 0.2879 | 4.234134 4.526289 5.153591 0.037543 0.037712 -0.402289 | 4.231605 4.523775 5.148066 0.036120 0.036243 -0.402003 |
| 259.7 | A | 0.2508 | 4.233281 4.525020 5.146682 0.036398 0.038954 -0.402503 | 4.232786 4.524969 5.155369 0.037220 0.034821 -0.402050 |
| 262.0 | A | 0.3224 | 4.229493 4.526263 5.147962 0.034856 0.037588 -0.400200 | 4.236867 4.524418 5.154584 0.039056 0.036544 -0.404068 |
| 264.5 | A | 0.2907 | 4.232223 4.525755 5.150693 0.037202 0.036069 -0.401545 | 4.233479 4.524229 5.150333 0.036355 0.037833 -0.402728 |
| 271.2 | A | 0.2930 | 4.232969 4.524487 5.147938 0.036008 0.038583 -0.402636 | 4.233160 4.526604 5.153630 0.037396 0.035547 -0.401977 |
| 272.0 | A | 0.2913 | 4.234512 4.525570 5.150133 0.037085 0.040034 -0.403960 | 4.231627 4.524676 5.151979 0.036709 0.033926 -0.400326 |
| 275.9 | A | 0.2588 | 4.232869 4.524932 5.149425 0.036353 0.037911 -0.402082 | 4.232971 4.525097 5.151943 0.037195 0.035946 -0.402309 |
| 282.7 | A | 0.3558 | 4.233082 4.525040 5.154929 0.037171 0.035842 -0.401891 | 4.233481 4.526030 5.147202 0.036266 0.038306 -0.402465 |

The mean of a mode's two senses misses the relaxed cell's ε∞ by up to 0.075, mostly because these runs sample the k-points differently. What the two senses share cancels in their difference.

So the Raman tensors, in Å²/√amu, are as follows, with one for each partner of a degenerate mode.

| cm⁻¹ | Symmetry | xx | yy | zz | yz | xz | xy |
| --- | --- | --- | --- | --- | --- | --- | --- |
| 31.7 | A | 0.210 | 0.024 | 1.508 | 0.459 | -0.587 | -0.062 |
| 35.5 | A | 0.459 | 0.123 | 2.951 | 0.659 | -1.146 | -0.093 |
| 36.6 | A | 0.395 | 0.082 | 1.308 | 0.257 | -0.546 | -0.088 |
| 41.8 | A | -0.342 | -0.219 | -1.971 | -0.763 | 0.949 | -0.086 |
| 44.3 | A | 0.103 | -0.023 | -0.580 | -0.138 | 0.347 | -0.028 |
| 46.9 | A | 0.111 | -0.234 | -0.172 | -0.037 | -0.191 | -0.211 |
| 50.4 | A | 0.703 | -0.022 | 1.679 | 0.075 | -0.454 | 0.136 |
| 51.3 | A | -0.346 | 0.197 | -1.309 | 0.227 | -0.054 | -0.237 |
| 52.3 | A | 0.137 | -0.031 | 0.711 | 0.436 | -0.939 | 0.087 |
| 54.2 | A | -0.186 | -0.256 | 0.669 | -0.176 | 0.195 | 0.133 |
| 55.6 | A | -0.539 | 0.128 | -0.181 | -0.078 | 0.474 | 0.067 |
| 56.9 | A | -0.333 | 0.270 | 0.153 | -0.228 | 0.646 | -0.133 |
| 61.0 | A | -0.309 | -0.745 | -0.094 | -0.599 | -0.626 | -0.120 |
| 63.5 | A | 0.231 | -0.272 | 0.520 | -0.111 | -0.858 | -0.604 |
| 63.9 | A | 0.382 | 0.119 | 3.075 | 0.512 | -1.932 | -0.489 |
| 67.1 | A | -0.296 | 0.332 | 0.065 | -0.024 | -0.208 | -0.181 |
| 70.1 | A | -0.171 | 0.036 | 0.082 | 0.230 | -0.228 | -0.167 |
| 71.1 | A | 0.472 | 0.375 | -1.341 | -0.003 | 0.518 | 0.041 |
| 72.9 | A | 0.044 | -0.001 | 0.178 | 0.552 | -0.291 | 0.171 |
| 74.1 | A | -0.048 | 1.207 | 1.435 | 0.072 | -0.223 | -0.062 |
| 75.5 | A | 0.562 | -0.089 | 0.761 | 0.139 | -0.385 | 0.032 |
| 77.3 | A | 0.298 | 0.385 | 0.768 | 0.683 | -0.287 | 0.046 |
| 79.3 | A | 0.066 | 0.051 | -0.851 | -0.023 | -0.051 | -0.030 |
| 80.2 | A | 1.281 | -0.519 | 1.124 | 0.652 | -1.190 | 0.122 |
| 82.7 | A | -0.210 | 0.318 | -0.276 | -0.056 | 0.258 | -0.026 |
| 85.3 | A | -0.108 | -0.826 | -1.615 | -1.086 | 0.834 | -0.336 |
| 88.8 | A | -0.062 | -0.164 | 0.985 | 0.518 | -0.542 | 0.106 |
| 89.1 | A | 0.254 | 0.218 | 4.370 | 1.290 | -1.325 | 0.250 |
| 90.9 | A | -0.484 | 0.164 | -0.554 | -0.330 | 0.684 | 0.105 |
| 91.1 | A | -0.379 | -0.403 | 1.416 | 0.739 | -0.989 | 0.277 |
| 93.5 | A | 0.041 | 0.073 | -3.074 | -0.515 | 0.597 | -0.294 |
| 95.7 | A | -0.118 | 0.107 | -4.035 | -1.186 | 1.593 | -0.076 |
| 96.2 | A | -0.355 | 0.081 | -0.738 | -0.393 | 0.151 | 0.091 |
| 99.8 | A | -0.226 | -0.178 | -3.281 | -0.488 | 1.513 | 0.550 |
| 103.0 | A | -0.385 | -0.049 | -1.553 | -0.395 | 0.437 | 0.061 |
| 104.3 | A | 1.005 | 0.792 | 1.865 | 0.369 | -1.259 | -0.833 |
| 106.3 | A | 0.428 | 0.922 | 0.927 | -0.051 | -1.139 | -0.757 |
| 108.3 | A | 0.349 | -0.052 | 0.713 | 0.326 | 1.326 | 0.319 |
| 110.5 | A | 0.390 | 0.017 | 0.675 | -0.448 | 0.341 | -0.200 |
| 114.6 | A | -0.523 | 0.210 | -0.520 | 0.713 | 0.218 | 0.408 |
| 116.0 | A | 0.006 | -0.140 | 0.128 | -0.108 | 0.149 | 0.014 |
| 117.5 | A | 0.019 | 0.010 | 0.177 | 0.673 | 0.127 | 0.212 |
| 117.8 | A | 0.015 | 0.048 | -0.021 | 0.334 | -0.209 | 0.065 |
| 123.4 | A | 2.333 | 0.209 | 2.735 | 0.770 | -0.005 | -1.018 |
| 128.4 | A | 0.748 | -0.318 | -1.181 | -0.628 | -1.110 | -0.660 |
| 131.2 | A | -0.006 | 0.240 | -0.706 | -0.049 | -0.025 | 0.195 |
| 132.4 | A | -0.313 | -0.525 | 1.180 | 0.124 | -0.061 | -0.186 |
| 135.8 | A | 0.222 | 0.331 | -0.993 | -0.229 | 1.171 | 0.359 |
| 138.8 | A | 2.060 | 0.805 | 2.071 | 0.460 | -0.749 | -0.592 |
| 141.1 | A | -1.170 | 0.409 | -1.826 | -0.388 | 0.276 | 0.736 |
| 143.6 | A | -1.185 | -0.609 | -0.919 | -0.050 | 0.645 | -0.756 |
| 145.2 | A | 0.158 | 0.056 | -0.301 | 0.616 | 0.053 | 0.556 |
| 149.2 | A | 2.506 | 1.363 | 4.729 | 1.349 | -1.716 | -0.870 |
| 151.2 | A | -2.108 | -1.073 | -3.060 | -0.182 | 0.900 | 0.637 |
| 158.0 | A | -1.219 | -0.441 | -0.749 | -0.067 | -0.348 | 0.282 |
| 160.4 | A | -1.032 | -0.909 | -0.819 | -0.208 | -0.190 | -0.554 |
| 161.9 | A | 3.767 | 2.531 | 3.180 | 0.024 | -0.224 | 0.378 |
| 170.4 | A | -0.576 | -0.605 | 0.912 | 0.153 | -0.551 | -0.164 |
| 171.8 | A | -0.100 | -0.052 | -1.737 | -0.300 | 0.470 | -0.019 |
| 173.4 | A | 0.816 | 0.832 | 3.751 | 0.835 | -0.568 | 0.392 |
| 174.4 | A | -0.104 | 0.261 | -4.407 | -0.986 | 2.014 | 0.109 |
| 180.7 | A | -1.315 | -0.592 | -0.256 | -0.019 | -0.791 | -0.007 |
| 184.3 | A | -0.849 | -1.472 | -0.126 | -0.192 | -0.793 | -0.602 |
| 210.5 | A | 0.676 | 0.591 | 0.766 | -0.242 | -0.337 | -0.667 |
| 215.6 | A | 0.196 | 0.074 | -0.364 | 0.017 | -0.058 | 0.061 |
| 221.4 | A | -0.172 | -0.238 | -1.480 | 0.196 | 0.338 | 0.502 |
| 225.4 | A | -0.055 | 1.105 | -0.438 | 0.258 | 0.290 | 0.594 |
| 229.0 | A | -0.219 | -0.409 | 0.291 | -0.378 | 0.182 | -0.207 |
| 229.3 | A | 0.637 | -0.416 | 1.947 | -0.238 | -0.252 | -0.769 |
| 236.4 | A | -0.417 | -0.205 | -0.806 | -0.214 | 0.004 | 0.047 |
| 240.3 | A | 0.611 | -0.068 | 2.352 | 0.216 | -0.494 | -0.600 |
| 242.1 | A | 0.773 | -0.152 | 0.476 | -0.090 | -0.282 | -0.294 |
| 247.3 | A | 1.265 | 1.575 | 3.568 | 0.350 | -0.223 | -0.708 |
| 250.8 | A | 0.283 | 0.281 | 0.618 | 0.159 | 0.164 | -0.032 |
| 259.7 | A | 0.064 | 0.007 | -1.115 | -0.106 | 0.530 | -0.058 |
| 262.0 | A | -0.736 | 0.184 | -0.661 | -0.419 | 0.104 | 0.386 |
| 264.5 | A | -0.139 | 0.169 | 0.040 | 0.094 | -0.195 | 0.131 |
| 271.2 | A | -0.021 | -0.233 | -0.625 | -0.152 | 0.333 | -0.072 |
| 272.0 | A | 0.319 | 0.099 | -0.204 | 0.042 | 0.675 | -0.402 |
| 275.9 | A | -0.013 | -0.021 | -0.313 | -0.105 | 0.244 | 0.028 |
| 282.7 | A | -0.036 | -0.090 | 0.699 | 0.082 | -0.223 | 0.052 |

### The lines of a powder

A powder sees only a tensor's mean a and its anisotropy γ, summed in squares over any partners. The activity, here for each primitive cell, is 45a² + 7γ², and the depolarisation ratio is 3γ²/(45a² + 4γ²), which is 0.75 unless the mode keeps the whole symmetry. For the strongest line, at 35 cm⁻¹ (A), a² = 1.3868 and γ² = 12.4273 Å⁴/amu, so 45a² + 7γ² = 149.40. A line's area is the activity times (ν₀ − ν)⁴ (n + 1)/ν, where ν₀ is the laser's 18,797 cm⁻¹ and n is the mode's occupation, here 5.395 at 300 K. These modes include polar ones. Light that is sent straight back makes a wave along its own path, whose field mixes those modes and moves some of their scattering to other frequencies. So the waves were found for 300 directions, and each one's scattering was shared among the modes that it is made of, with a weight of 1/(1 + (Δ/15 cm⁻¹)⁴) for its distance Δ from each. That usually lowers a polar line's activity, and mixing can raise it. The depolarisation ratios are those of the plain tensors. For this line the activity that is seen becomes 150.17. As the share of the light that is sent straight back, this line's is 2422 × 10⁻⁹ per cm and steradian.

| cm⁻¹ | Symmetry | a² | γ² | Activity (Å⁴/amu) | Activity seen | Depolarisation | Area (strongest = 100) | Kinetic energy and motion |
| --- | --- | --- | --- | --- | --- | --- | --- | --- |
| 31.7 | A | 0.337 | 3.64 | 40.6 | 40.8 | 0.37 | 33.8 | Br 59%, I 26% |
| 35.5 | A | 1.39 | 12.4 | 149 | 150 | 0.33 | 100.0 | Br 56%, I 28% |
| 36.6 | A | 0.354 | 2.33 | 32.3 | 31.5 | 0.28 | 19.7 | Br 50%, I 34% |
| 41.8 | A | 0.713 | 7.34 | 83.5 | 84.3 | 0.36 | 41.0 | Br 55%, I 22% |
| 44.3 | A | 0.0278 | 0.816 | 6.96 | 5.67 | 0.54 | 2.5 | Br 53%, I 20% |
| 46.9 | A | 0.0097 | 0.349 | 2.88 | 2.89 | 0.57 | 1.1 | Br 47%, I 43% |
| 50.4 | A | 0.619 | 2.88 | 48.0 | 50.8 | 0.22 | 17.3 | I 50%, Br 35% |
| 51.3 | A | 0.236 | 2.08 | 25.2 | 22.5 | 0.33 | 7.4 | Br 47%, I 34% |
| 52.3 | A | 0.0743 | 3.69 | 29.2 | 29.3 | 0.61 | 9.3 | Br 47%, I 39% |
| 54.2 | A | 0.0058 | 1.06 | 7.65 | 7.37 | 0.71 | 2.2 | Br 58%, I 25% |
| 55.6 | A | 0.0389 | 1.04 | 9.03 | 9.09 | 0.53 | 2.6 | Br 47%, I 39% |
| 56.9 | A | 0.0009 | 1.77 | 12.4 | 12.5 | 0.75 | 3.4 | Br 54%, I 32% |
| 61.0 | A | 0.146 | 2.62 | 25.0 | 26.5 | 0.46 | 6.3 | Br 45%, Cu 27% |
| 63.5 | A | 0.0255 | 3.82 | 27.9 | 32.1 | 0.70 | 7.1 | Br 64% |
| 63.9 | A | 1.42 | 20.7 | 209 | 204 | 0.42 | 44.2 | Br 54%, I 27% |
| 67.1 | A | 0.0011 | 0.528 | 3.75 | 4.09 | 0.73 | 0.8 | Br 52%, Cu 23% |
| 70.1 | A | 0.0003 | 0.453 | 3.18 | 6.05 | 0.74 | 1.1 | Br 61%, I 23% |
| 71.1 | A | 0.0272 | 3.93 | 28.7 | 26.8 | 0.70 | 4.8 | Br 58%, I 24% |
| 72.9 | A | 0.0054 | 1.28 | 9.23 | 9.43 | 0.72 | 1.6 | Br 58%, Cu 23% |
| 74.1 | A | 0.747 | 2.09 | 48.3 | 50.5 | 0.15 | 8.3 | Br 67% |
| 75.5 | A | 0.169 | 1.10 | 15.3 | 14.5 | 0.27 | 2.3 | Br 53%, I 28% |
| 77.3 | A | 0.234 | 1.84 | 23.4 | 18.9 | 0.31 | 2.9 | Br 50%, Cu 28% |
| 79.3 | A | 0.0598 | 0.840 | 8.57 | 16.6 | 0.42 | 2.4 | Br 66%, Cu 16% |
| 80.2 | A | 0.395 | 8.55 | 77.6 | 69.0 | 0.49 | 9.9 | Br 71% |
| 82.7 | A | 0.0031 | 0.529 | 3.84 | 4.21 | 0.70 | 0.6 | Br 87% |
| 85.3 | A | 0.722 | 7.67 | 86.2 | 86.8 | 0.36 | 11.1 | Br 69% |
| 88.8 | A | 0.0640 | 2.93 | 23.4 | 20.1 | 0.60 | 2.4 | Br 70%, I 20% |
| 89.1 | A | 2.60 | 27.5 | 310 | 310 | 0.36 | 36.6 | Br 70%, I 18% |
| 90.9 | A | 0.0848 | 2.23 | 19.4 | 28.8 | 0.53 | 3.3 | Br 54%, I 29% |
| 91.1 | A | 0.0447 | 8.07 | 58.5 | 54.4 | 0.71 | 6.2 | Br 74% |
| 93.5 | A | 0.974 | 11.9 | 127 | 151 | 0.39 | 16.3 | Br 82% |
| 95.7 | A | 1.82 | 28.1 | 279 | 245 | 0.43 | 25.3 | Br 72% |
| 96.2 | A | 0.114 | 1.06 | 12.6 | 20.0 | 0.34 | 2.0 | Br 82% |
| 99.8 | A | 1.51 | 18.0 | 194 | 192 | 0.39 | 18.4 | Br 80% |
| 103.0 | A | 0.439 | 2.92 | 40.2 | 43.2 | 0.28 | 3.9 | Br 75% |
| 104.3 | A | 1.49 | 8.22 | 125 | 127 | 0.25 | 11.2 | Br 64%, I 25% |
| 106.3 | A | 0.576 | 5.87 | 67.0 | 62.9 | 0.36 | 5.4 | Br 64%, I 22% |
| 108.3 | A | 0.113 | 6.34 | 49.5 | 49.4 | 0.62 | 4.1 | Br 88% |
| 110.5 | A | 0.130 | 1.40 | 15.6 | 15.7 | 0.37 | 1.3 | Br 54%, I 36% |
| 114.6 | A | 0.0772 | 2.70 | 22.4 | 21.9 | 0.57 | 1.6 | Br 60%, I 27% |
| 116.0 | A | 0 | 0.156 | 1.09 | 2.07 | 0.75 | 0.2 | Br 71%, I 17% |
| 117.5 | A | 0.0047 | 1.57 | 11.2 | 8.83 | 0.73 | 0.6 | Br 68%, I 17% |
| 117.8 | A | 0.0002 | 0.482 | 3.39 | 5.32 | 0.75 | 0.4 | Br 74%, I 17% |
| 123.4 | A | 3.09 | 10.4 | 212 | 212 | 0.17 | 13.9 | Br 71%, I 25% |
| 128.4 | A | 0.0626 | 8.99 | 65.7 | 65.5 | 0.70 | 4.0 | Br 80%, I 16% |
| 131.2 | A | 0.0248 | 0.847 | 7.04 | 6.89 | 0.56 | 0.4 | Br 88% |
| 132.4 | A | 0.0130 | 2.75 | 19.8 | 20.2 | 0.71 | 1.2 | Br 85% |
| 135.8 | A | 0.0215 | 6.28 | 44.9 | 45.6 | 0.72 | 2.5 | Br 90% |
| 138.8 | A | 2.71 | 4.96 | 157 | 155 | 0.11 | 8.3 | Br 66%, I 31% |
| 141.1 | A | 0.744 | 6.27 | 77.3 | 81.0 | 0.32 | 4.2 | Br 92% |
| 143.6 | A | 0.818 | 3.22 | 59.3 | 62.3 | 0.19 | 3.1 | Br 93% |
| 145.2 | A | 0.0008 | 2.25 | 15.8 | 16.3 | 0.75 | 0.8 | Br 98% |
| 149.2 | A | 8.21 | 25.4 | 547 | 539 | 0.16 | 25.5 | Br 88% |
| 151.2 | A | 4.33 | 6.71 | 242 | 244 | 0.09 | 11.3 | Br 92% |
| 158.0 | A | 0.645 | 1.07 | 36.5 | 35.9 | 0.10 | 1.5 | Br 95% |
| 160.4 | A | 0.846 | 1.19 | 46.4 | 47.5 | 0.08 | 2.0 | Br 97% |
| 161.9 | A | 9.98 | 1.73 | 461 | 459 | 0.01 | 18.9 | Br 97% |
| 170.4 | A | 0.0080 | 3.32 | 23.6 | 29.4 | 0.73 | 1.1 | Br 55%, Cu 20% |
| 171.8 | A | 0.397 | 3.69 | 43.7 | 78.6 | 0.34 | 2.9 | Br 40%, Cu 34%, Zn 18% |
| 173.4 | A | 3.24 | 12.1 | 230 | 272 | 0.19 | 9.9 | Br 48%, Cu 24%, I 17% |
| 174.4 | A | 2.01 | 35.3 | 338 | 256 | 0.46 | 9.3 | Cu 58%, Br 23%, I 15%; stretches Cu–Br |
| 180.7 | A | 0.519 | 2.76 | 42.7 | 41.7 | 0.24 | 1.4 | Br 60%, Zn 36%; stretches Zn–Br |
| 184.3 | A | 0.665 | 4.45 | 61.1 | 60.2 | 0.28 | 2.0 | Br 92% |
| 210.5 | A | 0.459 | 1.88 | 33.8 | 35.9 | 0.20 | 1.0 | Cu 66%, Br 22%; stretches Cu–Br |
| 215.6 | A | 0.0010 | 0.282 | 2.02 | 5.58 | 0.72 | 0.1 | Zn 43%, Br 41%; stretches Zn–Br |
| 221.4 | A | 0.397 | 2.84 | 37.8 | 31.1 | 0.29 | 0.8 | Cu 60%, Br 34%; stretches Cu–Br |
| 225.4 | A | 0.0417 | 3.45 | 26.0 | 30.5 | 0.66 | 0.7 | Zn 48%, Br 30%; stretches Zn–Br |
| 229.0 | A | 0.0126 | 1.05 | 7.91 | 32.8 | 0.66 | 0.8 | Cr 48%, Br 25%, Zn 21% |
| 229.3 | A | 0.522 | 6.34 | 67.9 | 45.0 | 0.39 | 1.0 | Cr 40%, Br 29%, Zn 27%; stretches Zn–Br |
| 236.4 | A | 0.227 | 0.423 | 13.2 | 39.5 | 0.11 | 0.9 | Cr 78%, Br 20% |
| 240.3 | A | 0.931 | 6.62 | 88.3 | 66.2 | 0.29 | 1.4 | Cr 43%, Zn 27%, Br 26%; stretches Zn–Br |
| 242.1 | A | 0.134 | 1.19 | 14.4 | 31.5 | 0.33 | 0.7 | Cr 64%, Br 21% |
| 247.3 | A | 4.56 | 6.71 | 252 | 197 | 0.09 | 4.0 | Cr 62%, Br 19% |
| 250.8 | A | 0.155 | 0.273 | 8.88 | 14.7 | 0.10 | 0.3 | Cr 67% |
| 259.7 | A | 0.121 | 2.21 | 20.9 | 21.2 | 0.46 | 0.4 | Cr 77%, Br 19% |
| 262.0 | A | 0.164 | 1.79 | 19.9 | 20.5 | 0.37 | 0.4 | Cr 81%, Br 16% |
| 264.5 | A | 0.0005 | 0.264 | 1.87 | 6.42 | 0.73 | 0.1 | Cr 61%, Br 22%, Zn 16% |
| 271.2 | A | 0.0858 | 0.701 | 8.77 | 9.06 | 0.32 | 0.2 | Cr 83%, Br 16% |
| 272.0 | A | 0.0051 | 2.06 | 14.7 | 11.4 | 0.73 | 0.2 | Cr 79%, Br 19% |
| 275.9 | A | 0.0133 | 0.302 | 2.72 | 5.43 | 0.50 | 0.1 | Cr 79%, Br 18% |
| 282.7 | A | 0.0365 | 0.760 | 6.96 | 4.51 | 0.49 | 0.1 | Cr 79%, Br 20% |

The Raman tensors are static ones, which hold for a laser well below the crystal's electronic transitions. On its k-mesh, r²SCAN+rVV10+U gives a gap of 0.75 eV and a smallest direct gap of 0.76 eV. The HSE06 run for the field gives a gap of 1.67 eV on its own mesh. The laser's 2.33 eV is above every gap calculated here, so the crystal is likely to absorb the light and scatter it resonantly.

These gaps are only a guide to where absorption starts, since semilocal functionals tend to make gaps too small, a k-mesh can miss the band edges, and excitons are left out. The modes' frequencies and symmetries don't depend on the laser, but the strengths are those of scattering far from resonance, and a spectrum measured with this laser may have different ones.

A band gap doesn't give the energies of any transitions within the d shell of Cr and the d shell of Cu, which can lie below it. One near the laser's energy could change the lines' strengths.

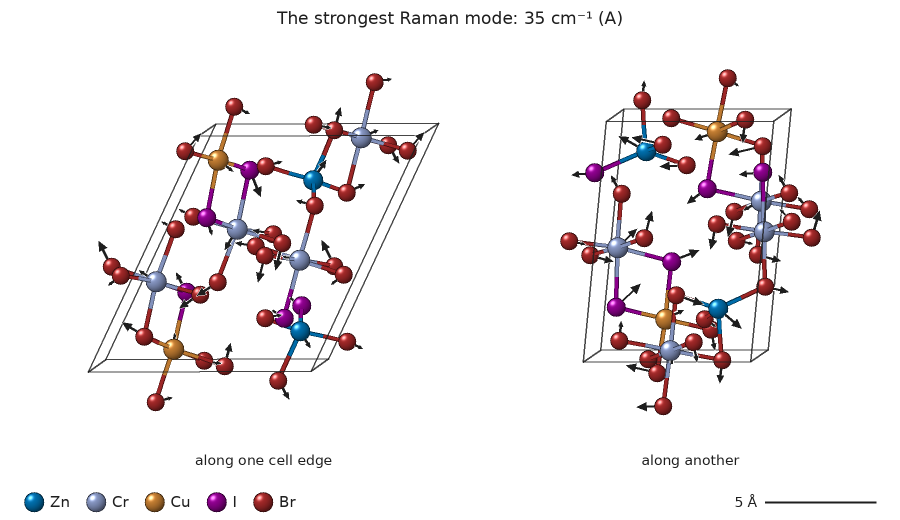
The strongest Raman mode of ordering F2-53 (P1), at 35 cm⁻¹ (A). Its kinetic energy and motion: Br 56%, I 28%. The arrows give the atoms' displacements, much enlarged and seen along two edges of the cell. Those under 15% of the largest are left out.

With each line a Lorentzian of 6 cm⁻¹, an assumed width, the spectrum's peaks are as follows, in % of the tallest.

| cm⁻¹ | Height |
| --- | --- |
| 36 | 100.0 |
| 51 | 34.7 |
| 64 | 45.7 |
| 74 | 20.7 |
| 80 | 21.8 |
| 90 | 47.4 |
| 94 | 43.6 |
| 124 | 13.8 |
| 140 | 13.5 |
| 150 | 27.6 |
| 162 | 18.4 |
| 174 | 17.1 |
| 210 | 1.3 |
| 229 | 2.1 |
| 241 | 2.5 |
| 247 | 3.6 |
| 260 | 0.9 |
| 272 | 0.5 |

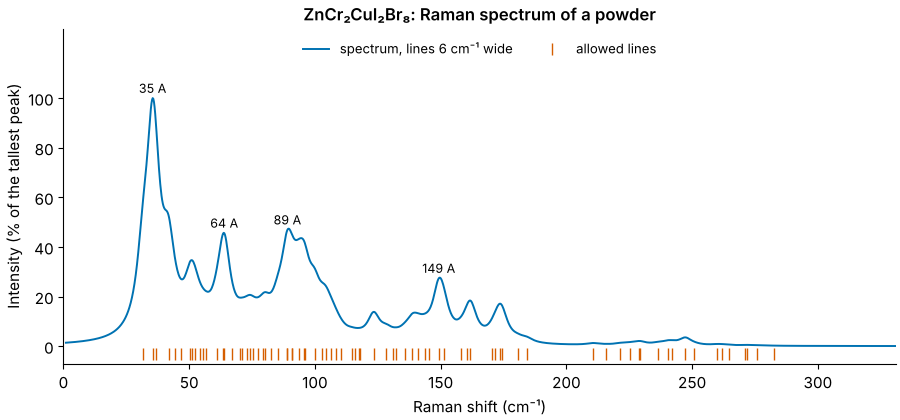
The Stokes Raman spectrum of a powder of ordering F2-53 (P1), for a laser at 532 nm and 300 K, with resonance left out, with an assumed width of 6 cm⁻¹. The ticks mark every real line that symmetry allows.

### Error bars

Strong modes were repeated from a mesh of 4×3×3, which returned:

| cm⁻¹ | Symmetry | Q | At +Q | At −Q |
| --- | --- | --- | --- | --- |
| 89.1 | A | 0.6837 | 4.259826 4.570869 5.277808 0.064871 -0.003840 -0.411807 | 4.253273 4.565530 5.178740 0.035608 0.027222 -0.416511 |
| 91.1 | A | 0.7256 | 4.252047 4.563605 5.243845 0.058718 0.000881 -0.410786 | 4.260949 4.572995 5.210329 0.041411 0.023422 -0.417262 |

For the mode at 89 cm⁻¹ (A), the tensor above, which is averaged over the symmetry, has a summed square of 26.17 Å⁴/amu. Times (8πQ/V)², with V = 808.88 Å³, that is 0.01181 for the change in ε∞. The repeat gives 0.01357, which differs by 15%, rounded up. For the mode at 91 cm⁻¹ (A), the tensor above, which is averaged over the symmetry, has a summed square of 5.513 Å⁴/amu. Times (8πQ/V)², with V = 808.88 Å³, that is 0.002802 for the change in ε∞. The repeat gives 0.00299, which differs by 7%, rounded up. So the strengths aren't converged with the k-points, and may be off by more than this. The order of the strongest lines isn't certain.

The error bars are numerical, and rounded up. They leave out the functional's own error, which is usually the larger, and all effects of temperature.


```
Our DFT code, HSE06 with spin, ε∞ of a frozen mode: 28 atoms (P1 at rest), 3×2×2 k-points, 500 eV, 4.7 min (median of 162 runs) on one NVIDIA H100 GPU
Our DFT code, HSE06 with spin, ε∞ of a frozen mode, from a finer mesh: 28 atoms (P1 at rest), 4×3×3 k-points, 500 eV, 14.3 min (median of 4 runs) on one NVIDIA H100 GPU
```

### Limits

The polarisability is the static one. Widths are assumed, and overtones and longitudinal lines are left out.

Further known sources of error: the mesh of k-points or wave vectors.

## The vibrations under pressure: polymorph F2 of ZnCr2CuI2Br8

### Ordering F2-53 (P1)

It stands for 52% of the polymorph at 300 K. Its modes are its own, so what follows isn't averaged with other orderings.

The modes are from r²SCAN+rVV10 with a Hubbard U of 3.71 eV on Cr and 4.24 eV on Cu, in our DFT code. The log of the vibrations tells of the spins and the U.

Pressure shortens bonds and usually raises their frequencies, and a mode that falls instead may point to a coming distortion. The elastic constants and the atoms' shifts under strain, from strained cells, gave the cell and the atoms for a small pressure of each sign. Each of those cells then had its force constants calculated as the relaxed one had, by displacements of 0.015 Å in r²SCAN+rVV10 with a Hubbard U of 3.71 eV on Cr and 4.24 eV on Cu, in our DFT code.

### The squeezed cell

Its vectors, as rows in Å, are:

```
 7.5202   0.0279   0.0318
-0.5849  10.0451  -0.0289
-0.4494  -5.0508  10.5889
```

It returned this stress in GPa, positive in tension:

```
-0.2028   0.0006   0.0005
 0.0006  -0.1969   0.0000
 0.0005   0.0000  -0.2035
```

So its pressure is +0.2005 GPa from the relaxed cell's 0.0006, at a volume -1.20% from it. The largest force left on an atom is 2.8 meV/Å. Its displaced cells returned these forces in eV/Å, with the shifts in Å:

```
at rest
Cu1 -0.00068 -0.00150 -0.00076
Cu2 0.00012 0.00079 -0.00260
Cr1 -0.00074 -0.00004 0.00090
Cr2 0.00103 -0.00046 0.00015
Cr3 -0.00109 0.00121 -0.00075
Cr4 -0.00069 0.00012 -0.00063
Zn1 -0.00092 -0.00126 0.00124
Zn2 0.00173 0.00062 -0.00166
Br1 -0.00055 -0.00079 0.00186
Br2 -0.00094 -0.00086 0.00086
Br3 -0.00040 0.00068 0.00049
Br4 0.00068 0.00267 0.00064
Br5 -0.00063 -0.00019 0.00045
Br6 -0.00203 -0.00037 -0.00051
Br7 0.00048 0.00074 -0.00055
Br8 0.00072 -0.00009 -0.00047
Br9 -0.00088 -0.00052 -0.00068
Br10 -0.00021 -0.00028 -0.00010
Br11 0.00056 0.00019 0.00047
Br12 0.00141 -0.00057 -0.00118
Br13 -0.00112 -0.00007 0.00062
Br14 0.00038 -0.00069 -0.00024
Br15 -0.00058 0.00071 -0.00019
Br16 0.00053 0.00020 0.00125
I1 -0.00044 0.00003 -0.00052
I2 0.00230 0.00009 0.00163
I3 0.00095 0.00041 0.00007
I4 0.00101 -0.00074 0.00023

Cu1 moved by 0.01500 0.00006 0.00006
Cu1 -0.08878 0.04115 -0.01305
Cu2 -0.00088 0.00082 -0.00045
Cr1 -0.00105 -0.00045 0.00118
Cr2 0.00071 -0.00030 0.00061
Cr3 -0.00852 -0.00294 0.00055
Cr4 -0.00152 0.00144 0.00366
Zn1 0.00061 0.00195 -0.00021
Zn2 0.00154 0.00204 -0.00532
Br1 0.00350 -0.00235 -0.00125
Br2 -0.00088 -0.00078 0.00076
Br3 -0.00036 0.00063 0.00052
Br4 0.00124 0.00150 0.00048
Br5 -0.00044 -0.00017 -0.00019
Br6 -0.00275 -0.00031 -0.00036
Br7 0.00003 0.00123 -0.00110
Br8 0.00062 -0.00044 -0.00073
Br9 0.04060 -0.01880 0.00885
Br10 -0.00008 -0.00029 -0.00038
Br11 0.00076 -0.00004 0.00067
Br12 0.00356 -0.00088 0.00045
Br13 -0.00063 -0.00058 0.00016
Br14 0.00045 -0.00027 -0.00056
Br15 0.00009 0.00030 -0.00053
Br16 0.00160 0.00118 0.00092
I1 0.00297 -0.00110 -0.00549
I2 0.00264 -0.00001 0.00212
I3 0.00133 0.00052 -0.00024
I4 0.04363 -0.02306 0.00894

Cu1 moved by -0.01500 -0.00006 -0.00006
Cu1 0.08780 -0.04417 0.01161
Cu2 0.00110 0.00073 -0.00476
Cr1 -0.00043 0.00036 0.00061
Cr2 0.00138 -0.00063 -0.00027
Cr3 0.00634 0.00541 -0.00207
Cr4 0.00011 -0.00117 -0.00494
Zn1 -0.00243 -0.00441 0.00267
Zn2 0.00197 -0.00071 0.00200
Br1 -0.00463 0.00078 0.00506
Br2 -0.00101 -0.00094 0.00095
Br3 -0.00044 0.00073 0.00045
Br4 0.00013 0.00388 0.00082
Br5 -0.00081 -0.00024 0.00109
Br6 -0.00131 -0.00044 -0.00065
Br7 0.00091 0.00026 -0.00002
Br8 0.00081 0.00025 -0.00020
Br9 -0.04003 0.01595 -0.00948
Br10 -0.00037 -0.00026 0.00016
Br11 0.00036 0.00042 0.00027
Br12 -0.00076 -0.00030 -0.00282
Br13 -0.00161 0.00042 0.00106
Br14 0.00032 -0.00111 0.00008
Br15 -0.00125 0.00111 0.00015
Br16 -0.00054 -0.00083 0.00159
I1 -0.00392 0.00117 0.00453
I2 0.00195 0.00019 0.00114
I3 0.00055 0.00031 0.00042
I4 -0.04418 0.02324 -0.00943

Cu1 moved by -0.00087 0.01497 -0.00004
Cu1 0.04712 -0.04799 -0.00088
Cu2 0.00013 0.00331 -0.00034
Cr1 -0.00083 -0.00038 0.00057
Cr2 0.00103 -0.00032 0.00059
Cr3 -0.00525 0.00866 -0.00309
Cr4 0.00020 -0.00099 -0.00301
Zn1 -0.00053 0.00516 0.00019
Zn2 0.00148 -0.00451 -0.00788
Br1 -0.00103 0.00750 0.00873
Br2 -0.00062 -0.00063 0.00077
Br3 -0.00048 0.00088 0.00039
Br4 0.00138 -0.00202 0.00012
Br5 -0.00020 -0.00222 -0.00029
Br6 -0.00277 -0.00050 0.00001
Br7 0.00051 0.00032 -0.00024
Br8 0.00080 -0.00010 -0.00078
Br9 -0.02285 0.01473 -0.00657
Br10 -0.00052 -0.00041 -0.00008
Br11 0.00132 -0.00124 0.00018
Br12 0.00507 0.00026 0.00234
Br13 -0.00140 0.00013 0.00098
Br14 0.00043 -0.00108 -0.00002
Br15 -0.00048 0.00097 0.00093
Br16 0.00075 -0.00138 0.00199
I1 -0.00180 0.00475 0.00824
I2 0.00247 0.00075 0.00190
I3 0.00050 0.00070 0.00082
I4 -0.02444 0.01564 -0.00554

Cu1 moved by 0.00087 -0.01497 0.00004
Cu1 -0.04868 0.04526 -0.00098
Cu2 0.00010 -0.00175 -0.00481
Cr1 -0.00064 0.00029 0.00121
Cr2 0.00105 -0.00060 -0.00026
Cr3 0.00318 -0.00619 0.00161
Cr4 -0.00158 0.00122 0.00176
Zn1 -0.00130 -0.00760 0.00227
Zn2 0.00202 0.00587 0.00459
Br1 -0.00017 -0.00905 -0.00472
Br2 -0.00127 -0.00109 0.00095
Br3 -0.00033 0.00048 0.00058
Br4 0.00005 0.00735 0.00116
Br5 -0.00105 0.00179 0.00118
Br6 -0.00130 -0.00026 -0.00100
Br7 0.00043 0.00118 -0.00087
Br8 0.00063 -0.00009 -0.00015
Br9 0.02235 -0.01633 0.00553
Br10 0.00008 -0.00014 -0.00014
Br11 -0.00021 0.00162 0.00076
Br12 -0.00243 -0.00156 -0.00471
Br13 -0.00084 -0.00029 0.00024
Br14 0.00034 -0.00030 -0.00047
Br15 -0.00069 0.00043 -0.00132
Br16 0.00031 0.00174 0.00052
I1 0.00092 -0.00453 -0.00931
I2 0.00213 -0.00057 0.00135
I3 0.00139 0.00013 -0.00065
I4 0.02552 -0.01701 0.00570

Cu1 moved by -0.00057 -0.00645 0.01353
Cu1 -0.02641 0.01514 -0.07513
Cu2 0.00187 0.00175 -0.00446
Cr1 -0.00017 -0.00099 0.00156
Cr2 0.00144 0.00016 0.00084
Cr3 0.00230 -0.00361 0.00001
Cr4 0.00275 -0.00136 0.00219
Zn1 -0.00126 -0.00522 0.00175
Zn2 -0.00145 -0.00407 0.00480
Br1 -0.00255 0.00509 0.02768
Br2 -0.00071 -0.00082 0.00066
Br3 -0.00074 0.00062 0.00055
Br4 0.00008 0.00533 0.00036
Br5 -0.00097 0.00125 0.00096
Br6 -0.00164 -0.00020 -0.00073
Br7 -0.00007 0.00191 -0.00051
Br8 0.00040 -0.00052 -0.00095
Br9 0.01547 -0.01137 0.00723
Br10 -0.00039 -0.00046 -0.00018
Br11 0.00029 0.00119 0.00108
Br12 -0.00133 -0.00112 -0.00289
Br13 -0.00143 -0.00055 -0.00019
Br14 0.00014 0.00015 -0.00064
Br15 -0.00112 0.00172 -0.00076
Br16 -0.00004 0.00097 0.00096
I1 -0.00503 0.00548 0.02794
I2 0.00307 0.00030 0.00123
I3 -0.00015 0.00061 0.00129
I4 0.01764 -0.01138 0.00536

Cu1 moved by 0.00057 0.00645 -0.01353
Cu1 0.02521 -0.01799 0.07414
Cu2 -0.00165 -0.00019 -0.00074
Cr1 -0.00132 0.00090 0.00023
Cr2 0.00064 -0.00108 -0.00052
Cr3 -0.00442 0.00609 -0.00155
Cr4 -0.00416 0.00161 -0.00351
Zn1 -0.00058 0.00273 0.00072
Zn2 0.00489 0.00532 -0.00805
Br1 0.00116 -0.00597 -0.02235
Br2 -0.00117 -0.00090 0.00105
Br3 -0.00006 0.00074 0.00041
Br4 0.00129 -0.00001 0.00095
Br5 -0.00028 -0.00167 -0.00007
Br6 -0.00241 -0.00055 -0.00027
Br7 0.00101 -0.00042 -0.00060
Br8 0.00104 0.00034 0.00002
Br9 -0.01664 0.01002 -0.00861
Br10 -0.00005 -0.00009 -0.00004
Br11 0.00083 -0.00080 -0.00014
Br12 0.00406 -0.00013 0.00050
Br13 -0.00082 0.00040 0.00141
Br14 0.00064 -0.00154 0.00016
Br15 -0.00005 -0.00030 0.00038
Br16 0.00110 -0.00061 0.00155
I1 0.00428 -0.00598 -0.03104
I2 0.00152 -0.00012 0.00203
I3 0.00204 0.00022 -0.00113
I4 -0.01609 0.01000 -0.00491

Cu2 moved by 0.01500 0.00006 0.00006
Cu1 -0.00166 -0.00151 0.00115
Cu2 -0.09381 0.04309 -0.01730
Cr1 -0.00092 -0.00056 0.00139
Cr2 -0.00065 0.00209 0.00796
Cr3 -0.00889 -0.00441 0.00082
Cr4 -0.00115 0.00029 0.00012
Zn1 -0.00134 -0.00008 -0.00252
Zn2 0.00365 0.00353 -0.00283
Br1 -0.00068 -0.00157 0.00108
Br2 -0.00086 -0.00072 0.00031
Br3 -0.00033 0.00115 0.00003
Br4 0.00558 0.00067 -0.00362
Br5 0.00265 0.00032 0.00197
Br6 -0.00200 -0.00045 -0.00041
Br7 0.00046 0.00090 -0.00063
Br8 0.00136 -0.00061 -0.00093
Br9 0.00026 0.00055 -0.00105
Br10 0.04643 -0.02581 0.01034
Br11 0.00147 -0.00021 0.00010
Br12 0.00143 -0.00014 -0.00157
Br13 -0.00103 -0.00038 -0.00003
Br14 0.00032 -0.00069 -0.00025
Br15 -0.00051 0.00048 0.00007
Br16 0.04030 -0.01350 0.01150
I1 0.00010 0.00012 -0.00116
I2 0.00157 0.00022 0.00187
I3 0.00640 -0.00192 -0.00660
I4 0.00184 -0.00086 0.00021

Cu2 moved by -0.01500 -0.00006 -0.00006
Cu1 0.00032 -0.00148 -0.00265
Cu2 0.09372 -0.04134 0.01192
Cr1 -0.00057 0.00048 0.00041
Cr2 0.00275 -0.00305 -0.00769
Cr3 0.00670 0.00676 -0.00231
Cr4 -0.00025 -0.00004 -0.00141
Zn1 -0.00053 -0.00250 0.00501
Zn2 -0.00020 -0.00232 -0.00048
Br1 -0.00043 -0.00006 0.00263
Br2 -0.00100 -0.00101 0.00141
Br3 -0.00047 0.00021 0.00094
Br4 -0.00420 0.00463 0.00477
Br5 -0.00388 -0.00061 -0.00109
Br6 -0.00204 -0.00030 -0.00061
Br7 0.00052 0.00057 -0.00048
Br8 0.00008 0.00045 0.00002
Br9 -0.00203 -0.00156 -0.00033
Br10 -0.04408 0.02341 -0.00925
Br11 -0.00036 0.00060 0.00085
Br12 0.00138 -0.00096 -0.00079
Br13 -0.00121 0.00024 0.00127
Br14 0.00045 -0.00070 -0.00023
Br15 -0.00065 0.00094 -0.00045
Br16 -0.04178 0.01564 -0.00994
I1 -0.00096 -0.00006 0.00008
I2 0.00304 -0.00004 0.00139
I3 -0.00449 0.00278 0.00679
I4 0.00020 -0.00064 0.00026

Cu2 moved by -0.00087 0.01497 -0.00004
Cu1 -0.00059 0.00104 0.00140
Cu2 0.04783 -0.04901 0.00028
Cr1 -0.00095 -0.00039 0.00039
Cr2 0.00268 -0.00238 -0.00432
Cr3 -0.00560 0.00847 -0.00304
Cr4 -0.00080 0.00047 -0.00041
Zn1 -0.00136 -0.00739 -0.00518
Zn2 0.00234 0.00735 -0.00225
Br1 0.00011 -0.00495 0.00036
Br2 -0.00113 -0.00110 0.00122
Br3 -0.00036 0.00038 0.00079
Br4 -0.00009 0.01202 0.00704
Br5 0.00408 0.00207 0.00378
Br6 -0.00172 0.00039 0.00030
Br7 0.00096 0.00088 -0.00077
Br8 0.00038 0.00007 0.00001
Br9 -0.00080 -0.00235 -0.00004
Br10 -0.02557 0.01761 -0.00544
Br11 0.00066 0.00059 0.00163
Br12 0.00184 -0.00225 -0.00198
Br13 -0.00112 -0.00004 0.00049
Br14 0.00038 -0.00052 -0.00028
Br15 0.00020 -0.00077 -0.00059
Br16 -0.02112 0.01426 -0.00543
I1 -0.00072 0.00022 0.00030
I2 0.00169 0.00050 0.00209
I3 -0.00171 0.00577 0.00886
I4 0.00051 -0.00092 0.00078

Cu2 moved by 0.00087 -0.01497 0.00004
Cu1 -0.00075 -0.00403 -0.00296
Cu2 -0.04773 0.05045 -0.00518
Cr1 -0.00054 0.00031 0.00141
Cr2 -0.00061 0.00145 0.00455
Cr3 0.00332 -0.00611 0.00151
Cr4 -0.00060 -0.00023 -0.00088
Zn1 -0.00051 0.00476 0.00763
Zn2 0.00111 -0.00618 -0.00105
Br1 -0.00130 0.00336 0.00338
Br2 -0.00073 -0.00064 0.00050
Br3 -0.00045 0.00098 0.00018
Br4 0.00157 -0.00675 -0.00612
Br5 -0.00510 -0.00217 -0.00292
Br6 -0.00232 -0.00113 -0.00132
Br7 0.00001 0.00060 -0.00034
Br8 0.00106 -0.00023 -0.00092
Br9 -0.00096 0.00135 -0.00134
Br10 0.02624 -0.01834 0.00568
Br11 0.00046 -0.00019 -0.00068
Br12 0.00096 0.00116 -0.00037
Br13 -0.00113 -0.00010 0.00075
Br14 0.00039 -0.00087 -0.00020
Br15 -0.00137 0.00219 0.00021
Br16 0.02112 -0.01351 0.00761
I1 -0.00014 -0.00016 -0.00137
I2 0.00293 -0.00031 0.00116
I3 0.00355 -0.00508 -0.00862
I4 0.00153 -0.00057 -0.00032

Cu2 moved by -0.00057 -0.00645 0.01353
Cu1 0.00130 -0.00046 -0.00257
Cu2 -0.02746 0.02093 -0.08168
Cr1 -0.00018 -0.00100 0.00199
Cr2 0.00506 -0.00186 0.00570
Cr3 0.00259 -0.00385 -0.00006
Cr4 -0.00041 0.00074 0.00024
Zn1 -0.00373 -0.00588 0.00850
Zn2 0.00131 -0.00361 -0.00161
Br1 -0.00119 0.00146 0.00214
Br2 -0.00150 0.00041 0.00080
Br3 -0.00065 0.00162 0.00004
Br4 -0.00167 0.00724 0.02113
Br5 -0.00429 -0.00154 -0.00093
Br6 -0.00120 -0.00028 -0.00174
Br7 0.00077 0.00083 -0.00089
Br8 0.00059 -0.00061 -0.00135
Br9 -0.00124 0.00042 -0.00089
Br10 0.01921 -0.01258 0.00940
Br11 -0.00027 0.00114 -0.00010
Br12 0.00098 0.00097 -0.00053
Br13 -0.00141 -0.00062 0.00005
Br14 0.00003 -0.00071 -0.00021
Br15 -0.00086 0.00181 0.00067
Br16 0.01771 -0.01007 0.01128
I1 -0.00158 0.00023 0.00061
I2 0.00257 -0.00013 0.00132
I3 -0.00475 0.00598 0.02877
I4 0.00027 -0.00061 -0.00006

Cu2 moved by 0.00057 0.00645 -0.01353
Cu1 -0.00264 -0.00253 0.00107
Cu2 0.02745 -0.01951 0.07591
Cr1 -0.00130 0.00093 -0.00020
Cr2 -0.00294 0.00091 -0.00540
Cr3 -0.00483 0.00619 -0.00142
Cr4 -0.00100 -0.00050 -0.00153
Zn1 0.00191 0.00335 -0.00609
Zn2 0.00216 0.00484 -0.00171
Br1 0.00007 -0.00304 0.00155
Br2 -0.00036 -0.00215 0.00093
Br3 -0.00016 -0.00026 0.00092
Br4 0.00333 -0.00256 -0.02132
Br5 0.00316 0.00135 0.00184
Br6 -0.00285 -0.00047 0.00072
Br7 0.00020 0.00064 -0.00023
Br8 0.00086 0.00044 0.00045
Br9 -0.00052 -0.00141 -0.00049
Br10 -0.01887 0.01177 -0.00942
Br11 0.00139 -0.00077 0.00106
Br12 0.00182 -0.00207 -0.00182
Br13 -0.00084 0.00048 0.00119
Br14 0.00074 -0.00068 -0.00027
Br15 -0.00031 -0.00040 -0.00105
Br16 -0.01735 0.01076 -0.00883
I1 0.00073 -0.00018 -0.00170
I2 0.00204 0.00030 0.00194
I3 0.00633 -0.00456 -0.02663
I4 0.00177 -0.00089 0.00052

Cr1 moved by 0.01500 0.00006 0.00006
Cu1 -0.00099 -0.00162 -0.00019
Cu2 -0.00006 0.00057 -0.00209
Cr1 -0.16762 0.00283 -0.00558
Cr2 -0.01149 -0.00751 0.00201
Cr3 -0.00260 0.00083 -0.00152
Cr4 -0.01259 -0.00682 0.00114
Zn1 -0.00210 -0.00265 -0.00203
Zn2 0.00006 -0.00055 -0.00458
Br1 -0.00043 -0.00058 0.00190
Br2 0.02981 0.02080 -0.00436
Br3 0.05014 -0.01672 0.00666
Br4 0.00075 0.00284 0.00081
Br5 0.00026 -0.00017 -0.00040
Br6 0.00999 0.00223 0.00388
Br7 0.02986 0.02050 -0.00512
Br8 0.00235 0.00049 -0.00073
Br9 -0.00032 -0.00066 -0.00029
Br10 0.00007 0.00006 -0.00077
Br11 0.00108 0.00057 0.00088
Br12 0.00255 -0.00075 -0.00220
Br13 0.00058 0.00054 0.00026
Br14 0.05414 -0.02019 0.00606
Br15 0.00007 0.00105 0.00023
Br16 0.00077 0.00013 0.00138
I1 0.00027 0.00107 -0.00137
I2 0.01260 0.00280 0.00691
I3 0.00178 0.00138 -0.00075
I4 0.00105 -0.00047 -0.00011

Cr1 moved by -0.01500 -0.00006 -0.00006
Cu1 -0.00037 -0.00139 -0.00133
Cu2 0.00030 0.00100 -0.00310
Cr1 0.16613 -0.00292 0.00744
Cr2 0.01356 0.00659 -0.00170
Cr3 0.00042 0.00158 0.00002
Cr4 0.01121 0.00706 -0.00240
Zn1 0.00030 0.00012 0.00452
Zn2 0.00343 0.00182 0.00122
Br1 -0.00068 -0.00101 0.00184
Br2 -0.03111 -0.02151 0.00580
Br3 -0.05393 0.02000 -0.00633
Br4 0.00060 0.00250 0.00047
Br5 -0.00152 -0.00021 0.00130
Br6 -0.01411 -0.00304 -0.00514
Br7 -0.02947 -0.02003 0.00425
Br8 -0.00092 -0.00068 -0.00020
Br9 -0.00142 -0.00038 -0.00107
Br10 -0.00049 -0.00063 0.00057
Br11 0.00003 -0.00019 0.00005
Br12 0.00026 -0.00038 -0.00014
Br13 -0.00281 -0.00066 0.00098
Br14 -0.05038 0.01686 -0.00600
Br15 -0.00124 0.00037 -0.00059
Br16 0.00028 0.00027 0.00111
I1 -0.00116 -0.00102 0.00033
I2 -0.00798 -0.00256 -0.00335
I3 0.00012 -0.00056 0.00089
I4 0.00097 -0.00101 0.00056

Cr1 moved by -0.00087 0.01497 -0.00004
Cu1 -0.00106 -0.00186 -0.00203
Cu2 -0.00038 0.00042 -0.00390
Cr1 0.01237 -0.16933 0.00532
Cr2 -0.00477 0.01639 -0.00382
Cr3 -0.00180 0.00330 0.00063
Cr4 -0.00583 0.01687 -0.00360
Zn1 -0.00500 -0.00274 0.00205
Zn2 -0.00132 0.00020 -0.00110
Br1 0.00032 0.00029 0.00294
Br2 0.02205 0.03918 -0.00653
Br3 -0.02368 0.02368 -0.00390
Br4 0.00148 0.00404 0.00138
Br5 0.00038 -0.00018 0.00061
Br6 0.00104 0.01109 0.01157
Br7 0.02071 0.03668 -0.00653
Br8 -0.00013 -0.00290 -0.00132
Br9 -0.00157 -0.00064 -0.00080
Br10 0.00032 -0.00122 0.00042
Br11 0.00104 -0.00035 -0.00035
Br12 0.00215 -0.00093 -0.00121
Br13 -0.00199 -0.00282 -0.00016
Br14 -0.02153 0.02152 -0.00395
Br15 -0.00006 0.00010 -0.00103
Br16 0.00011 0.00013 0.00127
I1 -0.00009 0.00033 -0.00005
I2 0.00492 0.00938 0.01388
I3 0.00137 0.00079 0.00076
I4 0.00097 -0.00142 -0.00051

Cr1 moved by 0.00087 -0.01497 0.00004
Cu1 -0.00029 -0.00115 0.00051
Cu2 0.00062 0.00116 -0.00129
Cr1 -0.01393 0.16924 -0.00350
Cr2 0.00680 -0.01712 0.00405
Cr3 -0.00038 -0.00089 -0.00214
Cr4 0.00450 -0.01683 0.00241
Zn1 0.00320 0.00025 0.00042
Zn2 0.00477 0.00104 -0.00223
Br1 -0.00144 -0.00188 0.00081
Br2 -0.02228 -0.03839 0.00752
Br3 0.02161 -0.02168 0.00461
Br4 -0.00012 0.00129 -0.00011
Br5 -0.00165 -0.00021 0.00029
Br6 -0.00511 -0.01193 -0.01250
Br7 -0.02135 -0.03768 0.00607
Br8 0.00157 0.00270 0.00039
Br9 -0.00018 -0.00039 -0.00056
Br10 -0.00073 0.00065 -0.00062
Br11 0.00007 0.00074 0.00129
Br12 0.00068 -0.00020 -0.00114
Br13 -0.00025 0.00270 0.00139
Br14 0.02359 -0.02358 0.00368
Br15 -0.00110 0.00131 0.00067
Br16 0.00094 0.00026 0.00123
I1 -0.00077 -0.00030 -0.00098
I2 -0.00031 -0.00909 -0.01061
I3 0.00050 0.00005 -0.00061
I4 0.00104 -0.00006 0.00097

Cr1 moved by -0.00057 -0.00645 0.01353
Cu1 -0.00023 -0.00162 0.00029
Cu2 0.00078 0.00053 -0.00116
Cr1 -0.00110 0.07585 -0.13784
Cr2 0.00634 -0.01143 0.00207
Cr3 -0.00146 0.00155 0.00078
Cr4 0.00418 -0.01046 0.00070
Zn1 -0.01031 -0.00223 0.00875
Zn2 -0.00504 0.00020 0.00382
Br1 0.00052 0.00013 -0.00002
Br2 -0.01724 -0.02454 0.01484
Br3 0.01123 -0.01085 0.01210
Br4 0.00173 0.00364 -0.00134
Br5 0.00017 -0.00135 -0.00278
Br6 0.00365 0.00813 0.03889
Br7 -0.01623 -0.02392 0.01338
Br8 0.00071 0.00158 0.00043
Br9 -0.00125 -0.00029 -0.00083
Br10 -0.00108 0.00008 -0.00004
Br11 0.00207 -0.00013 -0.00052
Br12 0.00220 -0.00153 -0.00402
Br13 -0.00106 0.00160 0.00138
Br14 0.01298 -0.01282 0.01128
Br15 0.00039 0.00041 -0.00110
Br16 0.00016 0.00049 0.00107
I1 -0.00060 -0.00038 -0.00075
I2 0.00710 0.00834 0.03960
I3 0.00066 0.00004 -0.00028
I4 0.00073 -0.00101 0.00132

Cr1 moved by 0.00057 0.00645 -0.01353
Cu1 -0.00112 -0.00139 -0.00182
Cu2 -0.00055 0.00105 -0.00403
Cr1 -0.00033 -0.07608 0.13941
Cr2 -0.00429 0.01061 -0.00174
Cr3 -0.00072 0.00087 -0.00229
Cr4 -0.00554 0.01061 -0.00200
Zn1 0.00849 -0.00028 -0.00622
Zn2 0.00848 0.00105 -0.00719
Br1 -0.00164 -0.00171 0.00376
Br2 0.01610 0.02400 -0.01331
Br3 -0.01230 0.01233 -0.01110
Br4 -0.00037 0.00170 0.00261
Br5 -0.00143 0.00097 0.00369
Br6 -0.00771 -0.00807 -0.03753
Br7 0.01648 0.02426 -0.01433
Br8 0.00073 -0.00178 -0.00136
Br9 -0.00051 -0.00074 -0.00054
Br10 0.00067 -0.00066 -0.00016
Br11 -0.00095 0.00051 0.00145
Br12 0.00063 0.00039 0.00165
Br13 -0.00119 -0.00172 -0.00014
Br14 -0.01198 0.01134 -0.01181
Br15 -0.00156 0.00100 0.00074
Br16 0.00090 -0.00010 0.00143
I1 -0.00027 0.00042 -0.00029
I2 -0.00254 -0.00890 -0.03846
I3 0.00123 0.00079 0.00042
I4 0.00129 -0.00048 -0.00085

Cr2 moved by 0.01500 0.00006 0.00006
Cu1 -0.00101 -0.00153 -0.00034
Cu2 -0.00156 0.00232 0.00249
Cr1 -0.01327 -0.00651 0.00313
Cr2 -0.15069 -0.00144 -0.00093
Cr3 -0.00175 0.00057 0.00006
Cr4 -0.00258 0.00151 0.00691
Zn1 -0.00157 -0.00153 0.00137
Zn2 0.00317 0.00030 -0.00252
Br1 -0.00070 -0.00083 0.00209
Br2 0.04420 -0.01453 0.00652
Br3 0.02560 0.01800 -0.00394
Br4 0.00131 0.00241 0.00077
Br5 -0.00031 0.00011 -0.00011
Br6 -0.00100 -0.00044 -0.00079
Br7 0.00247 0.00090 -0.00088
Br8 0.01237 -0.00020 -0.00437
Br9 -0.00050 -0.00025 -0.00111
Br10 0.01122 -0.00199 -0.00625
Br11 0.00081 0.00034 0.00042
Br12 0.00132 -0.00049 -0.00121
Br13 0.02172 0.02036 -0.00884
Br14 0.00201 -0.00034 -0.00076
Br15 -0.00116 0.00125 -0.00066
Br16 0.00005 0.00067 0.00082
I1 0.00085 -0.00015 -0.00234
I2 0.00204 -0.00034 0.00195
I3 0.04567 -0.01779 0.00867
I4 0.00131 -0.00038 -0.00015

Cr2 moved by -0.01500 -0.00006 -0.00006
Cu1 -0.00034 -0.00148 -0.00118
Cu2 0.00181 -0.00075 -0.00775
Cr1 0.01179 0.00644 -0.00135
Cr2 0.15328 0.00055 0.00144
Cr3 -0.00044 0.00185 -0.00156
Cr4 0.00119 -0.00124 -0.00819
Zn1 -0.00027 -0.00098 0.00109
Zn2 0.00030 0.00094 -0.00079
Br1 -0.00040 -0.00074 0.00165
Br2 -0.04354 0.01114 -0.00428
Br3 -0.02689 -0.01745 0.00514
Br4 0.00005 0.00293 0.00053
Br5 -0.00094 -0.00051 0.00102
Br6 -0.00305 -0.00031 -0.00023
Br7 -0.00153 0.00056 -0.00023
Br8 -0.01089 -0.00010 0.00315
Br9 -0.00125 -0.00079 -0.00026
Br10 -0.01168 0.00150 0.00644
Br11 0.00031 0.00004 0.00053
Br12 0.00149 -0.00064 -0.00114
Br13 -0.02354 -0.01949 0.00986
Br14 -0.00124 -0.00105 0.00028
Br15 0.00001 0.00015 0.00027
Br16 0.00100 -0.00027 0.00167
I1 -0.00172 0.00020 0.00127
I2 0.00257 0.00052 0.00132
I3 -0.04677 0.02006 -0.00932
I4 0.00072 -0.00110 0.00062

Cr2 moved by -0.00087 0.01497 -0.00004
Cu1 -0.00050 -0.00135 -0.00002
Cu2 0.00278 -0.00108 -0.00519
Cr1 -0.00708 0.01658 -0.00390
Cr2 0.00903 -0.15659 -0.00356
Cr3 -0.00086 0.00111 -0.00200
Cr4 0.00064 0.01197 0.00990
Zn1 -0.00014 -0.00065 -0.00110
Zn2 0.00050 0.00099 -0.00019
Br1 -0.00055 -0.00047 0.00037
Br2 -0.01913 0.01561 -0.00230
Br3 0.01880 0.03321 -0.00483
Br4 -0.00042 0.00218 0.00071
Br5 -0.00085 -0.00012 0.00091
Br6 -0.00236 -0.00069 0.00058
Br7 0.00109 -0.00245 0.00030
Br8 -0.00128 0.01286 0.01093
Br9 -0.00085 -0.00015 -0.00087
Br10 -0.00296 0.01449 0.01544
Br11 0.00072 0.00039 0.00180
Br12 0.00146 -0.00058 -0.00157
Br13 0.01809 0.03989 -0.01331
Br14 0.00119 -0.00411 0.00040
Br15 -0.00089 0.00112 -0.00018
Br16 0.00028 -0.00075 0.00161
I1 -0.00080 -0.00047 0.00081
I2 0.00296 0.00089 0.00111
I3 -0.02009 0.01865 -0.00558
I4 0.00123 -0.00047 -0.00026

Cr2 moved by 0.00087 -0.01497 0.00004
Cu1 -0.00086 -0.00165 -0.00150
Cu2 -0.00254 0.00263 -0.00004
Cr1 0.00564 -0.01686 0.00578
Cr2 -0.00775 0.15605 0.00301
Cr3 -0.00134 0.00132 0.00050
Cr4 -0.00194 -0.01161 -0.01108
Zn1 -0.00169 -0.00188 0.00356
Zn2 0.00296 0.00025 -0.00312
Br1 -0.00056 -0.00110 0.00337
Br2 0.01837 -0.01799 0.00424
Br3 -0.02108 -0.03428 0.00655
Br4 0.00177 0.00316 0.00057
Br5 -0.00039 -0.00028 0.00000
Br6 -0.00171 -0.00005 -0.00159
Br7 -0.00014 0.00391 -0.00141
Br8 0.00270 -0.01296 -0.01156
Br9 -0.00090 -0.00090 -0.00049
Br10 0.00256 -0.01490 -0.01557
Br11 0.00040 -0.00001 -0.00087
Br12 0.00135 -0.00055 -0.00079
Br13 -0.01862 -0.03753 0.01399
Br14 -0.00040 0.00272 -0.00088
Br15 -0.00027 0.00029 -0.00020
Br16 0.00077 0.00114 0.00088
I1 -0.00008 0.00053 -0.00188
I2 0.00164 -0.00071 0.00214
I3 0.02132 -0.01773 0.00561
I4 0.00079 -0.00101 0.00075

Cr2 moved by -0.00057 -0.00645 0.01353
Cu1 -0.00034 -0.00116 -0.00022
Cu2 0.00611 -0.00209 0.00229
Cr1 0.00448 -0.01033 0.00316
Cr2 0.00667 0.06362 -0.15017
Cr3 -0.00042 0.00012 0.00004
Cr4 0.00588 0.00477 -0.01026
Zn1 -0.00200 -0.00298 0.00400
Zn2 0.00249 0.00163 -0.00280
Br1 -0.00118 -0.00199 0.00283
Br2 0.01057 -0.01048 0.01093
Br3 -0.01616 -0.02197 0.01373
Br4 0.00091 0.00358 -0.00052
Br5 -0.00101 0.00049 -0.00048
Br6 -0.00147 0.00027 -0.00117
Br7 -0.00028 0.00187 -0.00088
Br8 -0.00510 0.00476 0.04955
Br9 -0.00036 -0.00073 -0.00074
Br10 -0.00716 0.00763 0.04819
Br11 0.00039 0.00039 -0.00060
Br12 0.00088 -0.00054 -0.00105
Br13 -0.01724 -0.02707 0.02163
Br14 -0.00073 0.00033 0.00026
Br15 -0.00052 0.00037 0.00001
Br16 0.00099 0.00123 0.00173
I1 -0.00069 0.00013 -0.00198
I2 0.00181 -0.00019 0.00226
I3 0.01401 -0.01041 0.00956
I4 -0.00050 -0.00124 0.00071

Cr2 moved by 0.00057 0.00645 -0.01353
Cu1 -0.00101 -0.00184 -0.00130
Cu2 -0.00591 0.00367 -0.00755
Cr1 -0.00596 0.01016 -0.00139
Cr2 -0.00454 -0.06422 0.15140
Cr3 -0.00177 0.00231 -0.00154
Cr4 -0.00727 -0.00452 0.00900
Zn1 0.00016 0.00045 -0.00153
Zn2 0.00096 -0.00039 -0.00051
Br1 0.00008 0.00041 0.00091
Br2 -0.01215 0.00858 -0.00925
Br3 0.01464 0.02206 -0.01250
Br4 0.00042 0.00176 0.00176
Br5 -0.00023 -0.00088 0.00138
Br6 -0.00259 -0.00101 0.00017
Br7 0.00124 -0.00041 -0.00022
Br8 0.00630 -0.00394 -0.04830
Br9 -0.00139 -0.00031 -0.00063
Br10 0.00688 -0.00904 -0.05151
Br11 0.00073 -0.00001 0.00155
Br12 0.00194 -0.00059 -0.00131
Br13 0.01574 0.02798 -0.02058
Br14 0.00152 -0.00173 -0.00075
Br15 -0.00064 0.00104 -0.00040
Br16 0.00006 -0.00084 0.00076
I1 -0.00019 -0.00008 0.00092
I2 0.00279 0.00038 0.00100
I3 -0.01233 0.01126 -0.00937
I4 0.00251 -0.00024 -0.00023

Cr3 moved by 0.01500 0.00006 0.00006
Cu1 -0.00812 -0.00613 0.00042
Cu2 -0.00767 -0.00412 -0.00116
Cr1 -0.00225 -0.00083 0.00006
Cr2 0.00038 -0.00026 0.00097
Cr3 -0.17568 0.01087 -0.00178
Cr4 -0.00130 0.00037 0.00015
Zn1 0.00136 -0.00835 -0.01088
Zn2 0.00387 -0.00650 -0.01310
Br1 0.00019 0.00026 0.00146
Br2 -0.00049 -0.00119 0.00104
Br3 -0.00003 0.00082 -0.00007
Br4 0.00171 0.00398 0.00041
Br5 0.05240 -0.01324 0.01383
Br6 -0.00245 0.00030 0.00130
Br7 0.00092 0.00054 -0.00033
Br8 0.00087 -0.00016 -0.00081
Br9 0.02580 0.01807 -0.00356
Br10 0.00032 0.00070 -0.00114
Br11 0.01327 -0.00156 0.00073
Br12 0.05417 -0.01355 0.01300
Br13 -0.00092 -0.00017 0.00012
Br14 0.00068 -0.00054 -0.00062
Br15 0.01185 -0.00091 -0.00085
Br16 0.02645 0.01852 -0.00121
I1 -0.00051 0.00063 -0.00080
I2 0.00279 0.00119 0.00366
I3 0.00099 0.00091 -0.00042
I4 0.00142 0.00034 -0.00043

Cr3 moved by -0.01500 -0.00006 -0.00006
Cu1 0.00674 0.00314 -0.00195
Cu2 0.00792 0.00567 -0.00402
Cr1 0.00077 0.00074 0.00173
Cr2 0.00170 -0.00066 -0.00066
Cr3 0.17354 -0.00865 0.00031
Cr4 -0.00008 -0.00013 -0.00141
Zn1 -0.00321 0.00579 0.01330
Zn2 -0.00039 0.00781 0.00984
Br1 -0.00129 -0.00185 0.00224
Br2 -0.00138 -0.00054 0.00067
Br3 -0.00076 0.00054 0.00103
Br4 -0.00037 0.00137 0.00090
Br5 -0.04994 0.01123 -0.01205
Br6 -0.00162 -0.00104 -0.00230
Br7 0.00003 0.00095 -0.00078
Br8 0.00057 -0.00002 -0.00013
Br9 -0.02725 -0.01843 0.00206
Br10 -0.00074 -0.00126 0.00093
Br11 -0.01220 0.00201 0.00044
Br12 -0.05517 0.01416 -0.01631
Br13 -0.00132 0.00003 0.00111
Br14 0.00008 -0.00085 0.00014
Br15 -0.01298 0.00227 0.00028
Br16 -0.02562 -0.01875 0.00383
I1 -0.00036 -0.00058 -0.00023
I2 0.00183 -0.00102 -0.00041
I3 0.00090 -0.00009 0.00054
I4 0.00061 -0.00183 0.00089

Cr3 moved by -0.00087 0.01497 -0.00004
Cu1 -0.00443 0.00598 -0.00296
Cu2 -0.00501 0.00801 -0.00515
Cr1 -0.00104 0.00208 0.00229
Cr2 0.00044 -0.00062 -0.00121
Cr3 0.01937 -0.16328 0.00004
Cr4 -0.00124 -0.00017 -0.00148
Zn1 -0.00605 0.00417 0.00785
Zn2 -0.00337 0.00633 0.00505
Br1 -0.00101 -0.00360 0.00138
Br2 -0.00082 -0.00132 0.00095
Br3 0.00019 0.00019 0.00034
Br4 0.00026 0.00028 0.00079
Br5 -0.01826 0.01531 -0.00472
Br6 -0.00119 -0.00125 -0.00195
Br7 0.00062 0.00046 -0.00047
Br8 0.00072 0.00022 0.00037
Br9 0.02048 0.04273 -0.00699
Br10 -0.00020 0.00014 -0.00035
Br11 -0.00175 0.01374 0.00928
Br12 -0.01855 0.01587 -0.00709
Br13 -0.00100 0.00027 0.00132
Br14 0.00077 -0.00098 -0.00026
Br15 -0.00272 0.01371 0.00733
Br16 0.02163 0.04150 -0.00364
I1 -0.00138 0.00009 -0.00060
I2 0.00342 -0.00093 0.00142
I3 0.00032 0.00030 -0.00149
I4 -0.00017 0.00076 -0.00004

Cr3 moved by 0.00087 -0.01497 0.00004
Cu1 0.00309 -0.00893 0.00143
Cu2 0.00527 -0.00648 -0.00004
Cr1 -0.00045 -0.00216 -0.00050
Cr2 0.00164 -0.00031 0.00151
Cr3 -0.02148 0.16573 -0.00152
Cr4 -0.00015 0.00042 0.00022
Zn1 0.00426 -0.00669 -0.00544
Zn2 0.00678 -0.00508 -0.00831
Br1 -0.00009 0.00197 0.00235
Br2 -0.00105 -0.00040 0.00076
Br3 -0.00099 0.00118 0.00063
Br4 0.00111 0.00509 0.00047
Br5 0.01767 -0.01581 0.00575
Br6 -0.00286 0.00051 0.00095
Br7 0.00034 0.00102 -0.00064
Br8 0.00071 -0.00040 -0.00129
Br9 -0.02061 -0.04065 0.00486
Br10 -0.00020 -0.00071 0.00016
Br11 0.00285 -0.01333 -0.00835
Br12 0.02064 -0.01686 0.00457
Br13 -0.00124 -0.00041 -0.00009
Br14 -0.00001 -0.00041 -0.00022
Br15 0.00157 -0.01233 -0.00771
Br16 -0.02224 -0.04431 0.00689
I1 0.00054 -0.00005 -0.00044
I2 0.00118 0.00111 0.00183
I3 0.00155 0.00054 0.00167
I4 0.00218 -0.00224 0.00049

Cr3 moved by -0.00057 -0.00645 0.01353
Cu1 0.00261 -0.00646 -0.00003
Cu2 0.00425 -0.00400 -0.00179
Cr1 -0.00123 0.00031 0.00243
Cr2 0.00207 -0.00150 0.00099
Cr3 0.00088 0.07171 -0.14093
Cr4 0.00024 -0.00036 -0.00028
Zn1 -0.01069 0.00459 -0.00826
Zn2 -0.00727 0.00658 -0.01137
Br1 -0.00068 -0.00158 0.00419
Br2 -0.00174 -0.00037 0.00075
Br3 0.00017 0.00112 0.00017
Br4 0.00087 0.00193 0.00254
Br5 0.01420 -0.00849 0.01755
Br6 -0.00041 -0.00044 -0.00014
Br7 -0.00019 0.00105 -0.00064
Br8 0.00086 0.00001 -0.00077
Br9 -0.01477 -0.02482 0.01243
Br10 -0.00020 -0.00063 0.00017
Br11 0.00245 -0.00062 0.04432
Br12 0.01741 -0.00930 0.01647
Br13 -0.00104 0.00010 0.00047
Br14 0.00080 -0.00065 -0.00047
Br15 -0.00003 -0.00017 0.04446
Br16 -0.01487 -0.02638 0.01370
I1 -0.00026 -0.00061 -0.00006
I2 0.00410 0.00081 0.00219
I3 0.00088 -0.00022 0.00150
I4 0.00159 -0.00159 0.00042

Cr3 moved by 0.00057 0.00645 -0.01353
Cu1 -0.00395 0.00348 -0.00147
Cu2 -0.00401 0.00556 -0.00341
Cr1 -0.00026 -0.00039 -0.00064
Cr2 0.00001 0.00056 -0.00069
Cr3 -0.00298 -0.06922 0.13941
Cr4 -0.00162 0.00061 -0.00098
Zn1 0.00884 -0.00712 0.01078
Zn2 0.01075 -0.00532 0.00801
Br1 -0.00042 -0.00004 -0.00046
Br2 -0.00013 -0.00136 0.00096
Br3 -0.00096 0.00023 0.00080
Br4 0.00048 0.00343 -0.00127
Br5 -0.01519 0.00809 -0.01668
Br6 -0.00366 -0.00030 -0.00086
Br7 0.00115 0.00043 -0.00047
Br8 0.00057 -0.00018 -0.00016
Br9 0.01360 0.02500 -0.01395
Br10 -0.00022 0.00007 -0.00037
Br11 -0.00110 0.00024 -0.04600
Br12 -0.01487 0.00820 -0.01880
Br13 -0.00120 -0.00024 0.00076
Br14 -0.00004 -0.00073 0.00000
Br15 -0.00144 0.00229 -0.04221
Br16 0.01532 0.02553 -0.01105
I1 -0.00060 0.00067 -0.00100
I2 0.00051 -0.00065 0.00105
I3 0.00100 0.00104 -0.00134
I4 0.00043 0.00012 0.00005

Cr4 moved by 0.01500 0.00006 0.00006
Cu1 -0.00148 -0.00067 0.00346
Cu2 -0.00033 0.00066 -0.00234
Cr1 -0.01265 -0.00586 0.00298
Cr2 -0.00084 0.00083 0.00796
Cr3 -0.00169 0.00062 -0.00003
Cr4 -0.14092 -0.00468 -0.00292
Zn1 0.00031 -0.00162 -0.00002
Zn2 0.00120 0.00048 -0.00152
Br1 0.00004 -0.00103 0.00234
Br2 0.00094 -0.00090 0.00053
Br3 0.00120 0.00084 -0.00010
Br4 0.00039 0.00264 0.00144
Br5 -0.00064 -0.00018 0.00043
Br6 -0.00171 -0.00051 -0.00036
Br7 0.04202 -0.01162 0.00434
Br8 0.02273 0.01924 -0.00877
Br9 -0.00166 0.00021 -0.00170
Br10 -0.00010 0.00002 -0.00148
Br11 0.00008 0.00052 0.00021
Br12 0.00163 -0.00039 -0.00168
Br13 0.00868 0.00023 -0.00384
Br14 0.02673 0.01803 -0.00442
Br15 -0.00028 0.00085 -0.00025
Br16 0.00104 0.00036 0.00098
I1 0.04320 -0.01768 0.00900
I2 0.00283 -0.00022 0.00182
I3 0.00231 0.00005 -0.00207
I4 0.00696 -0.00024 -0.00398

Cr4 moved by -0.01500 -0.00006 -0.00006
Cu1 0.00015 -0.00235 -0.00495
Cu2 0.00057 0.00091 -0.00285
Cr1 0.01116 0.00575 -0.00118
Cr2 0.00294 -0.00176 -0.00763
Cr3 -0.00048 0.00179 -0.00148
Cr4 0.13938 0.00466 0.00127
Zn1 -0.00215 -0.00089 0.00248
Zn2 0.00227 0.00077 -0.00179
Br1 -0.00116 -0.00055 0.00139
Br2 -0.00281 -0.00081 0.00119
Br3 -0.00200 0.00051 0.00107
Br4 0.00096 0.00268 -0.00017
Br5 -0.00061 -0.00021 0.00046
Br6 -0.00235 -0.00024 -0.00066
Br7 -0.04353 0.01475 -0.00585
Br8 -0.02172 -0.02040 0.00804
Br9 -0.00010 -0.00126 0.00035
Br10 -0.00033 -0.00059 0.00125
Br11 0.00102 -0.00013 0.00074
Br12 0.00118 -0.00073 -0.00068
Br13 -0.01098 -0.00028 0.00530
Br14 -0.02550 -0.01858 0.00372
Br15 -0.00088 0.00057 -0.00013
Br16 0.00002 0.00003 0.00151
I1 -0.04148 0.01650 -0.00921
I2 0.00177 0.00039 0.00145
I3 -0.00041 0.00077 0.00223
I4 -0.00493 -0.00131 0.00413

Cr4 moved by -0.00087 0.01497 -0.00004
Cu1 0.00068 -0.00258 -0.00308
Cu2 0.00030 0.00115 -0.00175
Cr1 -0.00704 0.01684 -0.00338
Cr2 0.00238 0.01128 0.01055
Cr3 -0.00079 0.00096 -0.00146
Cr4 0.00372 -0.14859 -0.00141
Zn1 -0.00187 -0.00073 0.00287
Zn2 0.00273 0.00080 -0.00361
Br1 -0.00182 -0.00134 0.00158
Br2 -0.00028 -0.00407 0.00146
Br3 0.00035 -0.00290 0.00093
Br4 0.00080 0.00287 -0.00074
Br5 -0.00066 -0.00005 0.00019
Br6 -0.00127 -0.00081 -0.00143
Br7 -0.01817 0.01720 -0.00391
Br8 0.01741 0.03736 -0.01277
Br9 -0.00101 -0.00151 -0.00005
Br10 -0.00018 -0.00045 -0.00166
Br11 0.00035 0.00040 0.00034
Br12 0.00118 -0.00030 -0.00065
Br13 -0.00256 0.01132 0.01169
Br14 0.02101 0.03505 -0.00576
Br15 -0.00054 0.00089 0.00096
Br16 0.00076 0.00080 0.00116
I1 -0.01885 0.01703 -0.00619
I2 0.00174 0.00011 0.00193
I3 0.00066 -0.00022 0.00138
I4 0.00097 0.00950 0.01279

Cr4 moved by 0.00087 -0.01497 0.00004
Cu1 -0.00202 -0.00042 0.00159
Cu2 -0.00006 0.00042 -0.00344
Cr1 0.00553 -0.01673 0.00510
Cr2 -0.00037 -0.01231 -0.01032
Cr3 -0.00137 0.00145 -0.00006
Cr4 -0.00428 0.14834 0.00090
Zn1 0.00003 -0.00177 -0.00041
Zn2 0.00072 0.00045 0.00031
Br1 0.00071 -0.00024 0.00215
Br2 -0.00159 0.00236 0.00025
Br3 -0.00118 0.00427 0.00003
Br4 0.00055 0.00246 0.00201
Br5 -0.00060 -0.00034 0.00070
Br6 -0.00279 0.00006 0.00043
Br7 0.01803 -0.01503 0.00261
Br8 -0.01763 -0.04005 0.01238
Br9 -0.00073 0.00047 -0.00130
Br10 -0.00025 -0.00012 0.00142
Br11 0.00076 -0.00002 0.00061
Br12 0.00163 -0.00082 -0.00172
Br13 0.00032 -0.01155 -0.01077
Br14 -0.01875 -0.03394 0.00458
Br15 -0.00063 0.00053 -0.00133
Br16 0.00029 -0.00041 0.00133
I1 0.01853 -0.01705 0.00529
I2 0.00287 0.00007 0.00133
I3 0.00123 0.00104 -0.00123
I4 0.00105 -0.01111 -0.01245

Cr4 moved by -0.00057 -0.00645 0.01353
Cu1 0.00268 -0.00301 0.00211
Cu2 0.00076 0.00089 -0.00194
Cr1 0.00432 -0.00949 0.00278
Cr2 0.00736 0.00423 -0.00947
Cr3 -0.00047 0.00062 -0.00046
Cr4 0.00505 0.06280 -0.13998
Zn1 -0.00048 -0.00059 -0.00004
Zn2 0.00051 -0.00096 0.00069
Br1 -0.00012 -0.00002 0.00036
Br2 -0.00157 0.00019 0.00070
Br3 -0.00153 0.00171 0.00116
Br4 -0.00028 0.00199 0.00166
Br5 -0.00105 -0.00028 0.00048
Br6 -0.00247 -0.00022 0.00057
Br7 0.01149 -0.00888 0.00890
Br8 -0.01498 -0.02764 0.01976
Br9 -0.00075 0.00048 -0.00026
Br10 -0.00167 -0.00087 0.00002
Br11 0.00055 0.00011 0.00089
Br12 0.00121 -0.00013 -0.00200
Br13 -0.00681 0.00467 0.04709
Br14 -0.01467 -0.02290 0.01254
Br15 -0.00072 0.00086 -0.00119
Br16 0.00074 -0.00017 0.00117
I1 0.01269 -0.01108 0.00835
I2 0.00311 0.00012 0.00149
I3 0.00096 0.00037 -0.00166
I4 -0.00385 0.00722 0.04628

Cr4 moved by 0.00057 0.00645 -0.01353
Cu1 -0.00400 0.00000 -0.00357
Cu2 -0.00051 0.00068 -0.00324
Cr1 -0.00580 0.00947 -0.00095
Cr2 -0.00527 -0.00514 0.00977
Cr3 -0.00171 0.00178 -0.00105
Cr4 -0.00669 -0.06258 0.13816
Zn1 -0.00135 -0.00191 0.00250
Zn2 0.00295 0.00222 -0.00400
Br1 -0.00096 -0.00157 0.00337
Br2 -0.00031 -0.00190 0.00101
Br3 0.00071 -0.00034 -0.00019
Br4 0.00163 0.00333 -0.00040
Br5 -0.00021 -0.00010 0.00042
Br6 -0.00158 -0.00054 -0.00158
Br7 -0.01080 0.01053 -0.00994
Br8 0.01570 0.02642 -0.02050
Br9 -0.00099 -0.00151 -0.00110
Br10 0.00125 0.00030 -0.00024
Br11 0.00056 0.00028 0.00006
Br12 0.00160 -0.00099 -0.00037
Br13 0.00484 -0.00578 -0.04790
Br14 0.01613 0.02275 -0.01324
Br15 -0.00045 0.00056 0.00081
Br16 0.00031 0.00056 0.00132
I1 -0.01327 0.01106 -0.00938
I2 0.00150 0.00005 0.00176
I3 0.00093 0.00045 0.00181
I4 0.00578 -0.00807 -0.04334

Zn1 moved by 0.01500 0.00006 0.00006
Cu1 0.00086 -0.00100 -0.00085
Cu2 -0.00026 0.00028 -0.00597
Cr1 -0.00188 -0.00426 -0.01157
Cr2 0.00039 0.00027 -0.00072
Cr3 0.00119 -0.00378 -0.01388
Cr4 0.00054 -0.00075 -0.00052
Zn1 -0.13431 0.00162 0.02491
Zn2 0.00334 0.00059 -0.00229
Br1 -0.00091 -0.00123 0.00210
Br2 -0.00096 -0.00203 0.00210
Br3 0.00035 0.00028 0.00098
Br4 0.00543 0.02485 -0.00215
Br5 0.00226 0.00009 0.00304
Br6 0.07748 0.01462 -0.02697
Br7 0.00011 0.00195 -0.00054
Br8 0.00033 -0.00009 -0.00017
Br9 -0.00097 -0.00017 -0.00027
Br10 0.00002 -0.00033 -0.00003
Br11 0.04636 -0.03176 0.02526
Br12 0.00055 0.00035 -0.00071
Br13 -0.00106 -0.00013 0.00065
Br14 -0.00066 0.00033 0.00005
Br15 -0.00086 0.00130 0.00190
Br16 0.00062 -0.00035 0.00185
I1 -0.00093 0.00015 -0.00020
I2 0.00131 0.00051 0.00365
I3 0.00117 0.00030 -0.00027
I4 0.00051 -0.00160 0.00063

Zn1 moved by -0.01500 -0.00006 -0.00006
Cu1 -0.00220 -0.00199 -0.00067
Cu2 0.00053 0.00129 0.00077
Cr1 0.00042 0.00416 0.01333
Cr2 0.00169 -0.00119 0.00103
Cr3 -0.00337 0.00626 0.01242
Cr4 -0.00192 0.00099 -0.00075
Zn1 0.12971 -0.00726 -0.01816
Zn2 0.00012 0.00066 -0.00102
Br1 -0.00020 -0.00036 0.00163
Br2 -0.00092 0.00032 -0.00039
Br3 -0.00115 0.00109 -0.00001
Br4 -0.00375 -0.01944 0.00343
Br5 -0.00358 -0.00065 -0.00247
Br6 -0.07665 -0.01451 0.02326
Br7 0.00085 -0.00048 -0.00056
Br8 0.00112 -0.00009 -0.00076
Br9 -0.00079 -0.00088 -0.00110
Br10 -0.00044 -0.00024 -0.00018
Br11 -0.04766 0.03447 -0.02555
Br12 0.00226 -0.00148 -0.00165
Br13 -0.00119 -0.00001 0.00059
Br14 0.00144 -0.00172 -0.00054
Br15 -0.00030 0.00011 -0.00227
Br16 0.00039 0.00074 0.00064
I1 0.00005 -0.00010 -0.00084
I2 0.00329 -0.00034 -0.00040
I3 0.00073 0.00051 0.00042
I4 0.00151 0.00012 -0.00016

Zn1 moved by -0.00087 0.01497 -0.00004
Cu1 0.00241 0.00504 -0.00189
Cu2 0.00141 -0.00517 -0.01032
Cr1 -0.00204 -0.00136 -0.00029
Cr2 0.00080 0.00010 -0.00143
Cr3 -0.00833 0.00652 0.00864
Cr4 -0.00112 0.00067 0.00032
Zn1 0.01348 -0.10065 0.01565
Zn2 0.00178 0.00343 -0.00108
Br1 -0.00183 -0.00301 0.00289
Br2 -0.00031 -0.00114 0.00057
Br3 -0.00077 0.00025 0.00070
Br4 0.01667 0.06471 -0.00759
Br5 0.00375 0.00812 0.01640
Br6 0.00601 -0.00071 -0.00155
Br7 0.00145 0.00110 -0.00058
Br8 0.00046 -0.00013 0.00015
Br9 -0.00040 -0.00354 0.00021
Br10 0.00025 0.00001 0.00015
Br11 -0.03684 0.02550 -0.01864
Br12 0.00213 -0.00188 -0.00165
Br13 -0.00106 -0.00038 -0.00006
Br14 0.00007 0.00017 0.00003
Br15 -0.00003 -0.00029 -0.00179
Br16 0.00019 0.00205 0.00016
I1 -0.00115 0.00056 -0.00033
I2 0.00230 0.00014 0.00190
I3 0.00174 0.00044 -0.00079
I4 -0.00102 -0.00055 0.00023

Zn1 moved by 0.00087 -0.01497 0.00004
Cu1 -0.00374 -0.00803 0.00037
Cu2 -0.00119 0.00678 0.00517
Cr1 0.00055 0.00131 0.00209
Cr2 0.00127 -0.00102 0.00173
Cr3 0.00610 -0.00411 -0.01010
Cr4 -0.00024 -0.00043 -0.00158
Zn1 -0.01117 0.10226 -0.01470
Zn2 0.00168 -0.00218 -0.00223
Br1 0.00073 0.00142 0.00083
Br2 -0.00156 -0.00059 0.00114
Br3 -0.00003 0.00112 0.00027
Br4 -0.01706 -0.06401 0.01025
Br5 -0.00496 -0.00855 -0.01515
Br6 -0.01077 -0.00021 0.00088
Br7 -0.00051 0.00038 -0.00052
Br8 0.00097 -0.00005 -0.00108
Br9 -0.00135 0.00249 -0.00158
Br10 -0.00067 -0.00058 -0.00037
Br11 0.03626 -0.02446 0.01893
Br12 0.00068 0.00076 -0.00070
Br13 -0.00118 0.00023 0.00130
Br14 0.00069 -0.00156 -0.00051
Br15 -0.00113 0.00171 0.00142
Br16 0.00087 -0.00167 0.00232
I1 0.00026 -0.00051 -0.00071
I2 0.00231 0.00003 0.00137
I3 0.00015 0.00039 0.00095
I4 0.00305 -0.00094 0.00024

Zn1 moved by -0.00057 -0.00645 0.01353
Cu1 -0.00338 -0.00536 -0.00029
Cu2 -0.00383 -0.00260 0.00528
Cr1 -0.00306 0.00138 0.00983
Cr2 0.00131 -0.00282 0.00266
Cr3 -0.00899 0.00458 -0.01139
Cr4 -0.00170 0.00136 -0.00169
Zn1 0.02195 0.05725 -0.07430
Zn2 0.00089 -0.00024 -0.00183
Br1 0.00006 0.00015 0.00132
Br2 -0.00167 -0.00004 0.00071
Br3 0.00056 0.00215 0.00018
Br4 -0.01157 -0.04385 0.00884
Br5 0.00814 0.01159 0.03027
Br6 -0.03705 -0.00514 0.01204
Br7 0.00140 -0.00031 -0.00037
Br8 0.00104 -0.00010 -0.00114
Br9 -0.00080 0.00088 -0.00073
Br10 -0.00042 0.00003 -0.00090
Br11 0.02811 -0.01744 0.01848
Br12 0.00227 -0.00057 -0.00037
Br13 -0.00084 0.00024 0.00069
Br14 0.00047 -0.00168 -0.00033
Br15 -0.00025 0.00075 0.00115
Br16 0.00108 -0.00054 0.00175
I1 0.00017 -0.00029 -0.00042
I2 0.00311 0.00056 0.00009
I3 0.00031 0.00089 0.00058
I4 0.00270 -0.00081 -0.00010

Zn1 moved by 0.00057 0.00645 -0.01353
Cu1 0.00204 0.00237 -0.00123
Cu2 0.00402 0.00412 -0.01042
Cr1 0.00165 -0.00147 -0.00803
Cr2 0.00078 0.00193 -0.00235
Cr3 0.00684 -0.00216 0.00986
Cr4 0.00034 -0.00111 0.00042
Zn1 -0.02337 -0.05881 0.07538
Zn2 0.00257 0.00149 -0.00149
Br1 -0.00118 -0.00174 0.00241
Br2 -0.00021 -0.00168 0.00099
Br3 -0.00139 -0.00080 0.00079
Br4 0.01223 0.04706 -0.00755
Br5 -0.00922 -0.01104 -0.02806
Br6 0.03402 0.00427 -0.01308
Br7 -0.00046 0.00180 -0.00074
Br8 0.00039 -0.00008 0.00022
Br9 -0.00096 -0.00193 -0.00064
Br10 0.00000 -0.00059 0.00069
Br11 -0.02793 0.01826 -0.01748
Br12 0.00054 -0.00057 -0.00199
Br13 -0.00141 -0.00039 0.00055
Br14 0.00030 0.00029 -0.00016
Br15 -0.00092 0.00066 -0.00152
Br16 -0.00004 0.00093 0.00074
I1 -0.00105 0.00035 -0.00062
I2 0.00150 -0.00040 0.00316
I3 0.00158 -0.00007 -0.00041
I4 -0.00067 -0.00067 0.00056

Zn2 moved by 0.01500 0.00006 0.00006
Cu1 -0.00090 -0.00184 -0.00444
Cu2 0.00204 0.00153 -0.00265
Cr1 -0.00240 -0.00320 -0.00813
Cr2 0.00247 -0.00160 0.00052
Cr3 0.00103 -0.00377 -0.01305
Cr4 -0.00122 0.00108 -0.00154
Zn1 0.00070 -0.00111 0.00044
Zn2 -0.12784 0.00789 0.01341
Br1 0.00632 0.02587 0.00024
Br2 -0.00130 0.00060 0.00071
Br3 -0.00163 0.00194 0.00091
Br4 0.00035 0.00214 0.00088
Br5 -0.00134 0.00056 0.00086
Br6 -0.00289 0.00030 0.00285
Br7 0.00047 -0.00068 0.00081
Br8 0.00078 -0.00016 -0.00042
Br9 -0.00086 -0.00097 -0.00014
Br10 -0.00082 -0.00043 -0.00007
Br11 0.00037 0.00071 0.00236
Br12 0.00426 -0.00025 0.00143
Br13 -0.00150 0.00007 0.00104
Br14 0.00125 -0.00139 0.00017
Br15 0.04400 -0.03614 0.02575
Br16 0.00023 0.00056 0.00150
I1 -0.00040 -0.00006 -0.00076
I2 0.07768 0.00868 -0.02274
I3 0.00029 0.00063 0.00026
I4 0.00086 -0.00096 -0.00020

Zn2 moved by -0.01500 -0.00006 -0.00006
Cu1 -0.00049 -0.00116 0.00291
Cu2 -0.00182 0.00003 -0.00255
Cr1 0.00090 0.00314 0.00997
Cr2 -0.00040 0.00068 -0.00021
Cr3 -0.00322 0.00611 0.01151
Cr4 -0.00015 -0.00085 0.00028
Zn1 -0.00252 -0.00141 0.00203
Zn2 0.13422 -0.00422 -0.02050
Br1 -0.00775 -0.02727 0.00344
Br2 -0.00057 -0.00232 0.00100
Br3 0.00082 -0.00057 0.00006
Br4 0.00101 0.00319 0.00040
Br5 0.00009 -0.00094 0.00004
Br6 -0.00117 -0.00105 -0.00386
Br7 0.00049 0.00216 -0.00192
Br8 0.00066 -0.00001 -0.00051
Br9 -0.00086 -0.00006 -0.00122
Br10 0.00040 -0.00015 -0.00013
Br11 0.00074 -0.00032 -0.00142
Br12 -0.00140 -0.00070 -0.00344
Br13 -0.00075 -0.00020 0.00019
Br14 -0.00048 -0.00001 -0.00066
Br15 -0.04316 0.03528 -0.02494
Br16 0.00082 -0.00015 0.00100
I1 -0.00048 0.00011 -0.00028
I2 -0.07769 -0.00898 0.02828
I3 0.00161 0.00019 -0.00011
I4 0.00117 -0.00053 0.00067

Zn2 moved by -0.00087 0.01497 -0.00004
Cu1 0.00077 -0.00662 -0.00816
Cu2 0.00290 0.00767 -0.00384
Cr1 -0.00181 -0.00036 0.00065
Cr2 0.00062 -0.00004 0.00141
Cr3 -0.00837 0.00679 0.00878
Cr4 -0.00079 0.00023 -0.00227
Zn1 -0.00106 0.00154 0.00166
Zn2 0.01333 -0.10721 0.00900
Br1 0.02269 0.06686 -0.00260
Br2 -0.00014 -0.00059 0.00086
Br3 -0.00078 0.00145 0.00087
Br4 -0.00030 0.00039 0.00163
Br5 0.00013 -0.00150 0.00009
Br6 -0.00202 -0.00064 -0.00054
Br7 0.00104 0.00045 -0.00099
Br8 0.00079 -0.00015 -0.00091
Br9 -0.00116 0.00153 -0.00159
Br10 -0.00114 -0.00077 -0.00069
Br11 0.00113 -0.00083 -0.00104
Br12 0.00537 0.00860 0.01598
Br13 -0.00127 0.00022 0.00158
Br14 0.00009 -0.00114 0.00000
Br15 -0.03742 0.02899 -0.02092
Br16 0.00091 -0.00259 0.00218
I1 -0.00019 0.00015 -0.00129
I2 0.00554 -0.00311 0.00138
I3 0.00045 0.00086 -0.00006
I4 0.00069 -0.00019 -0.00116

Zn2 moved by 0.00087 -0.01497 0.00004
Cu1 -0.00212 0.00357 0.00660
Cu2 -0.00268 -0.00611 -0.00135
Cr1 0.00033 0.00025 0.00115
Cr2 0.00144 -0.00088 -0.00110
Cr3 0.00623 -0.00438 -0.01033
Cr4 -0.00058 0.00001 0.00101
Zn1 -0.00078 -0.00405 0.00081
Zn2 -0.01453 0.10471 -0.01135
Br1 -0.02171 -0.06379 0.00536
Br2 -0.00173 -0.00114 0.00085
Br3 -0.00002 -0.00009 0.00009
Br4 0.00166 0.00494 -0.00035
Br5 -0.00138 0.00110 0.00080
Br6 -0.00203 -0.00011 -0.00048
Br7 -0.00009 0.00103 -0.00011
Br8 0.00065 -0.00003 -0.00002
Br9 -0.00060 -0.00255 0.00023
Br10 0.00073 0.00021 0.00049
Br11 -0.00002 0.00121 0.00198
Br12 -0.00262 -0.00972 -0.01876
Br13 -0.00097 -0.00036 -0.00035
Br14 0.00068 -0.00025 -0.00049
Br15 0.03818 -0.02849 0.02135
Br16 0.00014 0.00299 0.00031
I1 -0.00069 -0.00010 0.00024
I2 -0.00027 0.00334 0.00159
I3 0.00146 -0.00004 0.00021
I4 0.00134 -0.00130 0.00165

Zn2 moved by -0.00057 -0.00645 0.01353
Cu1 -0.00455 -0.00507 0.00614
Cu2 -0.00227 -0.00285 -0.00234
Cr1 -0.00284 0.00067 0.00714
Cr2 0.00033 0.00070 -0.00098
Cr3 -0.00842 0.00452 -0.01162
Cr4 -0.00049 -0.00176 0.00164
Zn1 -0.00153 -0.00198 0.00114
Zn2 0.01902 0.05560 -0.06781
Br1 -0.01415 -0.04125 0.00589
Br2 -0.00058 -0.00166 0.00116
Br3 -0.00015 -0.00030 0.00025
Br4 0.00098 0.00353 0.00035
Br5 0.00011 -0.00032 0.00123
Br6 -0.00144 -0.00063 -0.00316
Br7 -0.00019 0.00168 -0.00060
Br8 0.00094 0.00004 -0.00060
Br9 -0.00042 -0.00131 -0.00024
Br10 0.00102 -0.00016 0.00036
Br11 0.00093 0.00025 0.00183
Br12 0.00931 0.01034 0.02684
Br13 -0.00088 -0.00037 -0.00033
Br14 0.00116 0.00077 -0.00056
Br15 0.02959 -0.02083 0.01974
Br16 0.00072 0.00149 0.00138
I1 -0.00068 0.00046 -0.00009
I2 -0.02836 -0.00061 0.01217
I3 0.00139 0.00009 0.00039
I4 0.00144 -0.00103 0.00070

Zn2 moved by 0.00057 0.00645 -0.01353
Cu1 0.00324 0.00212 -0.00770
Cu2 0.00249 0.00440 -0.00286
Cr1 0.00130 -0.00074 -0.00535
Cr2 0.00172 -0.00163 0.00128
Cr3 0.00620 -0.00210 0.01013
Cr4 -0.00090 0.00197 -0.00291
Zn1 -0.00030 -0.00053 0.00133
Zn2 -0.01652 -0.05466 0.06559
Br1 0.01369 0.04128 -0.00194
Br2 -0.00128 -0.00007 0.00055
Br3 -0.00066 0.00167 0.00072
Br4 0.00038 0.00181 0.00092
Br5 -0.00136 -0.00006 -0.00032
Br6 -0.00262 -0.00011 0.00216
Br7 0.00115 -0.00021 -0.00050
Br8 0.00050 -0.00021 -0.00033
Br9 -0.00132 0.00028 -0.00112
Br10 -0.00144 -0.00040 -0.00057
Br11 0.00018 0.00013 -0.00089
Br12 -0.00667 -0.01238 -0.03041
Br13 -0.00136 0.00024 0.00157
Br14 -0.00036 -0.00215 0.00007
Br15 -0.02964 0.02161 -0.02009
Br16 0.00033 -0.00108 0.00112
I1 -0.00020 -0.00041 -0.00097
I2 0.03235 0.00095 -0.00901
I3 0.00052 0.00073 -0.00024
I4 0.00058 -0.00044 -0.00023

Br1 moved by 0.01500 0.00006 0.00006
Cu1 0.00338 -0.00163 -0.00253
Cu2 -0.00002 0.00149 -0.00297
Cr1 -0.00062 0.00086 0.00252
Cr2 0.00089 -0.00047 -0.00056
Cr3 -0.00034 0.00077 -0.00108
Cr4 -0.00008 -0.00111 -0.00074
Zn1 -0.00127 -0.00257 0.00128
Zn2 0.00891 0.02327 -0.00601
Br1 -0.03527 -0.02968 0.00853
Br2 -0.00048 -0.00133 -0.00010
Br3 -0.00019 0.00046 0.00071
Br4 0.00352 0.00659 -0.00289
Br5 -0.00062 0.00009 0.00049
Br6 -0.00164 -0.00020 -0.00114
Br7 0.00045 0.00099 -0.00113
Br8 0.00084 0.00011 -0.00050
Br9 0.00476 -0.00675 -0.00577
Br10 0.00544 0.00069 0.00098
Br11 0.00039 0.00033 0.00047
Br12 0.00110 0.00292 0.00081
Br13 -0.00107 0.00042 0.00139
Br14 0.00034 -0.00067 -0.00029
Br15 0.00021 -0.00084 0.00078
Br16 0.00038 0.00156 0.00094
I1 -0.00110 -0.00024 -0.00011
I2 0.00758 0.00424 -0.00216
I3 0.00141 0.00157 0.00108
I4 0.00311 -0.00085 0.00799

Br1 moved by -0.01500 -0.00006 -0.00006
Cu1 -0.00473 -0.00135 0.00108
Cu2 0.00023 0.00014 -0.00223
Cr1 -0.00086 -0.00095 -0.00073
Cr2 0.00118 -0.00044 0.00087
Cr3 -0.00183 0.00163 -0.00046
Cr4 -0.00129 0.00136 -0.00053
Zn1 -0.00057 0.00004 0.00118
Zn2 -0.00522 -0.02240 0.00277
Br1 0.03389 0.02833 -0.00475
Br2 -0.00141 -0.00039 0.00183
Br3 -0.00062 0.00090 0.00027
Br4 -0.00211 -0.00119 0.00409
Br5 -0.00064 -0.00047 0.00041
Br6 -0.00241 -0.00055 0.00013
Br7 0.00051 0.00049 0.00002
Br8 0.00060 -0.00029 -0.00043
Br9 -0.00645 0.00559 0.00430
Br10 -0.00579 -0.00116 -0.00115
Br11 0.00072 0.00006 0.00049
Br12 0.00174 -0.00402 -0.00316
Br13 -0.00118 -0.00057 -0.00017
Br14 0.00043 -0.00071 -0.00020
Br15 -0.00142 0.00233 -0.00117
Br16 0.00067 -0.00115 0.00155
I1 0.00021 0.00029 -0.00096
I2 -0.00307 -0.00412 0.00549
I3 0.00049 -0.00074 -0.00092
I4 -0.00107 -0.00063 -0.00760

Br1 moved by -0.00087 0.01497 -0.00004
Cu1 -0.00253 0.00670 0.00912
Cu2 -0.00058 -0.00344 -0.00212
Cr1 -0.00054 0.00101 0.00237
Cr2 0.00100 -0.00014 -0.00099
Cr3 -0.00009 -0.00152 -0.00285
Cr4 -0.00097 -0.00038 -0.00004
Zn1 -0.00132 -0.00343 0.00119
Zn2 0.02659 0.06379 -0.01364
Br1 -0.02622 -0.10825 0.00334
Br2 -0.00146 -0.00134 0.00155
Br3 -0.00037 0.00035 0.00047
Br4 0.00427 0.00658 -0.00318
Br5 -0.00078 0.00046 0.00046
Br6 -0.00152 -0.00015 -0.00083
Br7 0.00041 0.00119 -0.00099
Br8 0.00066 -0.00008 -0.00014
Br9 -0.00627 0.00372 0.00363
Br10 0.00201 0.00096 0.00095
Br11 0.00030 0.00063 0.00086
Br12 0.00258 0.00874 0.00383
Br13 -0.00104 -0.00042 -0.00016
Br14 0.00041 -0.00031 -0.00023
Br15 -0.00399 0.01149 -0.00157
Br16 0.00049 0.00906 -0.00110
I1 -0.00062 -0.00062 -0.00102
I2 0.00647 0.00379 -0.00097
I3 0.00216 0.00351 0.00310
I4 0.00094 -0.00190 -0.00106

Br1 moved by 0.00087 -0.01497 0.00004
Cu1 0.00120 -0.00970 -0.01086
Cu2 0.00088 0.00503 -0.00308
Cr1 -0.00094 -0.00108 -0.00055
Cr2 0.00106 -0.00077 0.00129
Cr3 -0.00214 0.00388 0.00134
Cr4 -0.00041 0.00060 -0.00123
Zn1 -0.00051 0.00091 0.00128
Zn2 -0.02531 -0.06725 0.01129
Br1 0.02697 0.11142 -0.00027
Br2 -0.00042 -0.00040 0.00016
Br3 -0.00044 0.00100 0.00050
Br4 -0.00287 -0.00124 0.00439
Br5 -0.00047 -0.00084 0.00043
Br6 -0.00254 -0.00060 -0.00019
Br7 0.00055 0.00029 -0.00012
Br8 0.00078 -0.00009 -0.00079
Br9 0.00461 -0.00474 -0.00508
Br10 -0.00240 -0.00153 -0.00115
Br11 0.00082 -0.00025 0.00009
Br12 0.00016 -0.01005 -0.00631
Br13 -0.00121 0.00027 0.00139
Br14 0.00036 -0.00107 -0.00026
Br15 0.00293 -0.01033 0.00130
Br16 0.00055 -0.00832 0.00349
I1 -0.00025 0.00069 -0.00006
I2 -0.00188 -0.00364 0.00423
I3 -0.00023 -0.00261 -0.00286
I4 0.00115 0.00040 0.00163

Br1 moved by -0.00057 -0.00645 0.01353
Cu1 -0.00298 0.00066 0.02198
Cu2 -0.00024 0.00117 -0.00318
Cr1 -0.00080 0.00042 -0.00127
Cr2 0.00127 -0.00194 0.00102
Cr3 -0.00193 0.00194 0.00226
Cr4 -0.00018 0.00017 -0.00249
Zn1 -0.00051 0.00069 0.00116
Zn2 -0.01165 -0.03348 0.00601
Br1 0.01954 0.05119 -0.04881
Br2 -0.00291 -0.00017 0.00306
Br3 0.00021 0.00096 0.00071
Br4 -0.00410 -0.00264 0.00540
Br5 -0.00052 -0.00046 0.00034
Br6 -0.00258 -0.00057 0.00040
Br7 0.00086 -0.00025 0.00016
Br8 0.00077 0.00013 -0.00052
Br9 -0.00535 0.00394 -0.00126
Br10 -0.00209 -0.00006 -0.00087
Br11 0.00077 -0.00017 -0.00004
Br12 0.00185 -0.00117 -0.00250
Br13 -0.00101 0.00066 0.00201
Br14 0.00046 -0.00138 -0.00026
Br15 0.00260 -0.00876 -0.00055
Br16 0.00127 -0.00533 0.00263
I1 -0.00018 0.00028 -0.00256
I2 -0.00371 -0.00396 0.00404
I3 0.00095 0.00098 0.00041
I4 0.01021 -0.00283 0.01272

Br1 moved by 0.00057 0.00645 -0.01353
Cu1 0.00190 -0.00426 -0.02508
Cu2 0.00050 0.00042 -0.00200
Cr1 -0.00068 -0.00049 0.00306
Cr2 0.00082 0.00102 -0.00070
Cr3 -0.00024 0.00046 -0.00375
Cr4 -0.00121 0.00007 0.00121
Zn1 -0.00132 -0.00322 0.00131
Zn2 0.01446 0.03315 -0.00949
Br1 -0.02012 -0.05073 0.05457
Br2 0.00097 -0.00154 -0.00126
Br3 -0.00099 0.00040 0.00028
Br4 0.00561 0.00810 -0.00427
Br5 -0.00074 0.00008 0.00055
Br6 -0.00147 -0.00018 -0.00141
Br7 0.00010 0.00174 -0.00127
Br8 0.00067 -0.00031 -0.00041
Br9 0.00359 -0.00498 -0.00005
Br10 0.00167 -0.00052 0.00067
Br11 0.00034 0.00056 0.00099
Br12 0.00096 0.00011 0.00018
Br13 -0.00123 -0.00081 -0.00079
Br14 0.00031 0.00000 -0.00022
Br15 -0.00370 0.01005 0.00016
Br16 -0.00023 0.00585 -0.00015
I1 -0.00069 -0.00025 0.00146
I2 0.00822 0.00410 -0.00077
I3 0.00093 -0.00017 -0.00028
I4 -0.00842 0.00137 -0.01252

Br2 moved by 0.01500 0.00006 0.00006
Cu1 -0.00062 -0.00117 -0.00034
Cu2 0.00019 0.00059 -0.00332
Cr1 0.02946 0.02352 -0.00472
Cr2 0.04369 -0.01585 0.00665
Cr3 -0.00064 0.00134 -0.00156
Cr4 0.00119 0.00088 -0.00089
Zn1 -0.00094 -0.00063 0.00073
Zn2 0.00137 0.00141 -0.00091
Br1 -0.00008 -0.00130 -0.00051
Br2 -0.09126 -0.01239 0.00143
Br3 0.01175 0.00396 0.00001
Br4 0.00060 0.00263 0.00103
Br5 -0.00061 -0.00031 0.00085
Br6 -0.00132 0.00127 -0.00304
Br7 -0.00102 0.00216 -0.00102
Br8 0.00199 -0.00230 -0.00203
Br9 -0.00087 -0.00058 -0.00062
Br10 0.00172 -0.00146 0.00165
Br11 0.00075 0.00004 0.00153
Br12 0.00148 -0.00063 -0.00127
Br13 -0.00210 0.00097 0.00038
Br14 -0.00172 -0.00463 0.00078
Br15 -0.00039 0.00042 0.00024
Br16 0.00067 -0.00021 0.00188
I1 -0.00062 0.00046 0.00045
I2 0.00281 0.00222 0.00244
I3 0.00346 0.00032 -0.00021
I4 0.00106 -0.00075 0.00040

Br2 moved by -0.01500 -0.00006 -0.00006
Cu1 -0.00074 -0.00183 -0.00117
Cu2 0.00004 0.00099 -0.00188
Cr1 -0.03144 -0.02461 0.00678
Cr2 -0.04406 0.01650 -0.00687
Cr3 -0.00153 0.00107 0.00005
Cr4 -0.00255 -0.00063 -0.00037
Zn1 -0.00091 -0.00188 0.00175
Zn2 0.00211 -0.00015 -0.00240
Br1 -0.00103 -0.00029 0.00420
Br2 0.09268 0.01014 0.00055
Br3 -0.01296 -0.00270 0.00098
Br4 0.00076 0.00271 0.00025
Br5 -0.00064 -0.00008 0.00004
Br6 -0.00269 -0.00202 0.00203
Br7 0.00197 -0.00073 -0.00008
Br8 -0.00057 0.00214 0.00112
Br9 -0.00088 -0.00046 -0.00075
Br10 -0.00214 0.00091 -0.00189
Br11 0.00037 0.00034 -0.00056
Br12 0.00133 -0.00050 -0.00109
Br13 -0.00011 -0.00116 0.00087
Br14 0.00249 0.00325 -0.00127
Br15 -0.00078 0.00100 -0.00061
Br16 0.00038 0.00060 0.00061
I1 -0.00026 -0.00040 -0.00149
I2 0.00182 -0.00204 0.00083
I3 -0.00162 0.00060 0.00030
I4 0.00097 -0.00074 0.00007

Br2 moved by -0.00087 0.01497 -0.00004
Cu1 -0.00060 -0.00129 -0.00063
Cu2 0.00026 0.00058 -0.00124
Cr1 0.01772 0.03737 -0.00537
Cr2 -0.01490 0.01687 -0.00382
Cr3 -0.00144 0.00072 -0.00040
Cr4 -0.00083 -0.00313 -0.00099
Zn1 -0.00209 -0.00163 0.00196
Zn2 0.00321 0.00093 -0.00235
Br1 -0.00105 -0.00126 0.00251
Br2 -0.00521 -0.07923 0.01458
Br3 0.00161 -0.00030 0.00040
Br4 0.00096 0.00303 -0.00014
Br5 -0.00032 0.00003 0.00021
Br6 0.00021 0.00043 -0.00350
Br7 0.00208 0.00426 -0.00212
Br8 -0.00173 0.00348 0.00175
Br9 -0.00061 -0.00064 -0.00069
Br10 -0.00144 0.00029 -0.00099
Br11 0.00054 0.00035 -0.00008
Br12 0.00118 -0.00058 -0.00121
Br13 -0.00331 0.00608 0.00000
Br14 0.00063 0.00532 -0.00197
Br15 -0.00083 0.00081 -0.00034
Br16 0.00037 0.00082 0.00063
I1 0.00011 0.00145 -0.00036
I2 0.00421 0.00494 0.00440
I3 0.00026 0.00102 -0.00067
I4 0.00102 -0.00071 0.00047

Br2 moved by 0.00087 -0.01497 0.00004
Cu1 -0.00075 -0.00172 -0.00090
Cu2 -0.00002 0.00100 -0.00396
Cr1 -0.02080 -0.03987 0.00784
Cr2 0.01594 -0.01711 0.00392
Cr3 -0.00074 0.00169 -0.00110
Cr4 -0.00055 0.00340 -0.00027
Zn1 0.00026 -0.00088 0.00051
Zn2 0.00024 0.00031 -0.00096
Br1 -0.00006 -0.00032 0.00124
Br2 0.00616 0.07928 -0.01336
Br3 -0.00231 0.00169 0.00058
Br4 0.00039 0.00230 0.00143
Br5 -0.00093 -0.00042 0.00068
Br6 -0.00426 -0.00115 0.00249
Br7 -0.00120 -0.00288 0.00105
Br8 0.00310 -0.00362 -0.00264
Br9 -0.00115 -0.00040 -0.00067
Br10 0.00105 -0.00088 0.00078
Br11 0.00057 0.00004 0.00102
Br12 0.00164 -0.00056 -0.00114
Br13 0.00097 -0.00600 0.00118
Br14 0.00015 -0.00692 0.00156
Br15 -0.00033 0.00060 -0.00004
Br16 0.00068 -0.00043 0.00187
I1 -0.00097 -0.00135 -0.00064
I2 0.00032 -0.00486 -0.00121
I3 0.00161 -0.00017 0.00078
I4 0.00100 -0.00077 -0.00001

Br2 moved by -0.00057 -0.00645 0.01353
Cu1 -0.00080 -0.00170 -0.00108
Cu2 -0.00043 0.00118 -0.00309
Cr1 -0.01591 -0.02535 0.01492
Cr2 0.00961 -0.00930 0.01039
Cr3 -0.00080 0.00150 -0.00090
Cr4 -0.00104 0.00201 -0.00038
Zn1 0.00073 -0.00133 0.00077
Zn2 0.00098 0.00044 -0.00111
Br1 -0.00124 0.00001 0.00410
Br2 0.00842 0.04707 -0.03765
Br3 -0.00235 0.00081 -0.00034
Br4 0.00024 0.00217 0.00129
Br5 -0.00093 -0.00026 0.00082
Br6 -0.00815 -0.00527 0.00704
Br7 -0.00040 -0.00187 -0.00073
Br8 -0.00134 0.00107 -0.00054
Br9 -0.00118 -0.00038 -0.00075
Br10 0.00490 -0.00294 0.00266
Br11 0.00094 0.00000 0.00141
Br12 0.00157 -0.00066 -0.00136
Br13 0.00042 -0.00414 0.00090
Br14 0.00031 -0.00465 0.00062
Br15 -0.00042 0.00058 -0.00012
Br16 0.00064 -0.00019 0.00151
I1 -0.00040 0.00001 -0.00009
I2 0.00409 0.00250 0.00204
I3 0.00151 -0.00051 -0.00031
I4 0.00103 -0.00082 -0.00002

Br2 moved by 0.00057 0.00645 -0.01353
Cu1 -0.00055 -0.00130 -0.00044
Cu2 0.00068 0.00038 -0.00212
Cr1 0.01372 0.02411 -0.01296
Cr2 -0.00777 0.00858 -0.01014
Cr3 -0.00138 0.00091 -0.00060
Cr4 -0.00033 -0.00176 -0.00089
Zn1 -0.00254 -0.00120 0.00171
Zn2 0.00247 0.00080 -0.00221
Br1 0.00017 -0.00162 -0.00045
Br2 -0.00911 -0.04769 0.03911
Br3 0.00162 0.00056 0.00130
Br4 0.00110 0.00316 0.00000
Br5 -0.00033 -0.00012 0.00008
Br6 0.00388 0.00435 -0.00776
Br7 0.00132 0.00330 -0.00039
Br8 0.00279 -0.00125 -0.00038
Br9 -0.00057 -0.00066 -0.00062
Br10 -0.00548 0.00244 -0.00296
Br11 0.00020 0.00038 -0.00043
Br12 0.00124 -0.00047 -0.00100
Br13 -0.00271 0.00410 0.00033
Br14 0.00046 0.00317 -0.00110
Br15 -0.00074 0.00083 -0.00026
Br16 0.00040 0.00058 0.00099
I1 -0.00049 0.00003 -0.00096
I2 0.00055 -0.00229 0.00122
I3 0.00039 0.00136 0.00045
I4 0.00099 -0.00066 0.00049

Br3 moved by 0.01500 0.00006 0.00006
Cu1 -0.00064 -0.00157 -0.00117
Cu2 0.00019 0.00084 -0.00284
Cr1 0.05274 -0.02054 0.00712
Cr2 0.02749 0.02157 -0.00568
Cr3 -0.00074 0.00181 0.00018
Cr4 0.00091 0.00098 -0.00140
Zn1 -0.00018 -0.00158 0.00220
Zn2 0.00052 0.00017 -0.00165
Br1 -0.00034 -0.00075 0.00255
Br2 0.01162 0.00186 0.00045
Br3 -0.10139 0.00635 0.00083
Br4 0.00067 0.00270 0.00063
Br5 -0.00081 -0.00019 0.00036
Br6 -0.00008 -0.00172 0.00280
Br7 -0.00169 0.00097 -0.00055
Br8 0.00074 0.00081 0.00018
Br9 -0.00101 -0.00065 -0.00069
Br10 0.00029 0.00050 -0.00154
Br11 0.00117 -0.00067 -0.00335
Br12 0.00174 -0.00074 -0.00125
Br13 -0.00171 0.00159 0.00070
Br14 0.00197 -0.00321 0.00067
Br15 -0.00037 0.00044 -0.00053
Br16 0.00057 0.00047 0.00109
I1 -0.00077 -0.00030 -0.00018
I2 0.00656 -0.00317 -0.00184
I3 0.00149 -0.00518 0.00261
I4 0.00105 -0.00080 0.00029

Br3 moved by -0.01500 -0.00006 -0.00006
Cu1 -0.00072 -0.00143 -0.00034
Cu2 0.00004 0.00074 -0.00236
Cr1 -0.05135 0.01863 -0.00475
Cr2 -0.02498 -0.02157 0.00572
Cr3 -0.00145 0.00059 -0.00169
Cr4 -0.00228 -0.00071 0.00013
Zn1 -0.00167 -0.00094 0.00027
Zn2 0.00296 0.00108 -0.00167
Br1 -0.00077 -0.00084 0.00116
Br2 -0.01309 -0.00350 0.00126
Br3 0.09690 -0.00407 -0.00021
Br4 0.00068 0.00264 0.00065
Br5 -0.00044 -0.00020 0.00053
Br6 -0.00396 0.00096 -0.00377
Br7 0.00259 0.00056 -0.00057
Br8 0.00067 -0.00101 -0.00110
Br9 -0.00074 -0.00039 -0.00068
Br10 -0.00072 -0.00107 0.00134
Br11 -0.00005 0.00107 0.00434
Br12 0.00107 -0.00039 -0.00111
Br13 -0.00055 -0.00169 0.00053
Br14 -0.00115 0.00172 -0.00113
Br15 -0.00080 0.00098 0.00016
Br16 0.00048 -0.00009 0.00141
I1 -0.00011 0.00036 -0.00086
I2 -0.00194 0.00327 0.00506
I3 0.00041 0.00600 -0.00248
I4 0.00097 -0.00069 0.00018

Br3 moved by -0.00087 0.01497 -0.00004
Cu1 -0.00073 -0.00130 -0.00071
Cu2 0.00059 0.00051 -0.00166
Cr1 -0.02157 0.02237 -0.00266
Cr2 0.01788 0.03423 -0.00696
Cr3 -0.00097 0.00069 -0.00053
Cr4 -0.00061 -0.00351 -0.00116
Zn1 -0.00137 -0.00170 0.00258
Zn2 0.00305 0.00149 -0.00229
Br1 -0.00078 -0.00113 0.00196
Br2 0.00163 -0.00182 0.00078
Br3 0.00932 -0.08112 0.01438
Br4 0.00074 0.00297 0.00015
Br5 -0.00059 -0.00005 0.00029
Br6 -0.00290 -0.00040 -0.00203
Br7 -0.00327 0.00659 -0.00231
Br8 0.00350 0.00570 0.00114
Br9 -0.00073 -0.00068 -0.00060
Br10 0.00044 0.00074 -0.00286
Br11 0.00013 0.00016 0.00093
Br12 0.00107 -0.00050 -0.00088
Br13 0.00205 0.00377 0.00077
Br14 -0.00214 0.00087 -0.00117
Br15 -0.00091 0.00112 0.00003
Br16 0.00056 0.00055 0.00109
I1 -0.00048 0.00035 -0.00102
I2 -0.00343 0.00271 0.00525
I3 -0.00147 0.00795 -0.00326
I4 0.00098 -0.00055 0.00075

Br3 moved by 0.00087 -0.01497 0.00004
Cu1 -0.00063 -0.00170 -0.00081
Cu2 -0.00034 0.00106 -0.00355
Cr1 0.02129 -0.02313 0.00471
Cr2 -0.01432 -0.03280 0.00655
Cr3 -0.00121 0.00173 -0.00096
Cr4 -0.00079 0.00375 -0.00011
Zn1 -0.00046 -0.00082 -0.00011
Zn2 0.00040 -0.00025 -0.00102
Br1 -0.00032 -0.00045 0.00177
Br2 -0.00360 0.00010 0.00093
Br3 -0.01304 0.08068 -0.01284
Br4 0.00061 0.00237 0.00113
Br5 -0.00067 -0.00034 0.00060
Br6 -0.00120 -0.00032 0.00099
Br7 0.00435 -0.00533 0.00127
Br8 -0.00198 -0.00576 -0.00201
Br9 -0.00102 -0.00036 -0.00077
Br10 -0.00086 -0.00134 0.00265
Br11 0.00099 0.00021 -0.00002
Br12 0.00175 -0.00063 -0.00148
Br13 -0.00424 -0.00385 0.00045
Br14 0.00300 -0.00230 0.00070
Br15 -0.00025 0.00028 -0.00043
Br16 0.00049 -0.00016 0.00141
I1 -0.00040 -0.00029 -0.00002
I2 0.00813 -0.00256 -0.00205
I3 0.00331 -0.00686 0.00330
I4 0.00104 -0.00093 -0.00029

Br3 moved by -0.00057 -0.00645 0.01353
Cu1 -0.00063 -0.00167 -0.00073
Cu2 -0.00049 0.00116 -0.00333
Cr1 0.01113 -0.01216 0.01229
Cr2 -0.01133 -0.02101 0.01369
Cr3 -0.00167 0.00124 -0.00132
Cr4 -0.00137 0.00201 0.00048
Zn1 -0.00032 -0.00083 0.00042
Zn2 0.00162 0.00066 -0.00143
Br1 -0.00028 -0.00065 0.00199
Br2 -0.00331 -0.00073 0.00003
Br3 0.00107 0.04683 -0.04038
Br4 0.00061 0.00252 0.00086
Br5 -0.00057 -0.00047 0.00038
Br6 0.00380 -0.00251 0.00482
Br7 0.00330 -0.00336 0.00035
Br8 0.00125 0.00048 -0.00149
Br9 -0.00097 -0.00034 -0.00090
Br10 -0.00309 -0.00462 0.00551
Br11 -0.00133 0.00109 0.00533
Br12 0.00138 -0.00054 -0.00112
Br13 -0.00304 -0.00297 -0.00082
Br14 0.00186 -0.00163 -0.00113
Br15 -0.00076 0.00079 0.00007
Br16 0.00055 -0.00018 0.00140
I1 -0.00034 -0.00019 -0.00018
I2 -0.00086 0.00279 0.00358
I3 0.00273 -0.00486 0.00182
I4 0.00107 -0.00082 -0.00016

Br3 moved by 0.00057 0.00645 -0.01353
Cu1 -0.00073 -0.00133 -0.00080
Cu2 0.00074 0.00042 -0.00187
Cr1 -0.01237 0.01191 -0.01049
Cr2 0.01409 0.02126 -0.01361
Cr3 -0.00053 0.00118 -0.00019
Cr4 -0.00002 -0.00176 -0.00174
Zn1 -0.00151 -0.00169 0.00206
Zn2 0.00184 0.00059 -0.00189
Br1 -0.00084 -0.00093 0.00172
Br2 0.00137 -0.00100 0.00169
Br3 -0.00300 -0.04661 0.04149
Br4 0.00074 0.00282 0.00042
Br5 -0.00069 0.00008 0.00052
Br6 -0.00768 0.00173 -0.00567
Br7 -0.00228 0.00474 -0.00145
Br8 0.00016 -0.00070 0.00058
Br9 -0.00079 -0.00069 -0.00046
Br10 0.00281 0.00421 -0.00593
Br11 0.00237 -0.00067 -0.00424
Br12 0.00143 -0.00059 -0.00123
Br13 0.00082 0.00285 0.00207
Br14 -0.00105 0.00022 0.00063
Br15 -0.00040 0.00063 -0.00043
Br16 0.00050 0.00057 0.00109
I1 -0.00053 0.00025 -0.00086
I2 0.00546 -0.00265 -0.00032
I3 -0.00086 0.00582 -0.00169
I4 0.00095 -0.00066 0.00062

Br4 moved by 0.01500 0.00006 0.00006
Cu1 -0.00012 -0.00087 -0.00107
Cu2 0.00499 0.00030 -0.00527
Cr1 -0.00067 0.00078 0.00244
Cr2 0.00166 -0.00152 -0.00006
Cr3 -0.00005 0.00085 -0.00065
Cr4 -0.00097 0.00022 -0.00167
Zn1 0.00358 0.01615 -0.00366
Zn2 0.00141 -0.00037 -0.00181
Br1 0.00223 0.00291 -0.00158
Br2 -0.00101 -0.00058 0.00051
Br3 -0.00041 0.00074 0.00045
Br4 -0.03484 -0.01892 0.00976
Br5 -0.00171 0.00424 0.00298
Br6 0.00248 0.00310 -0.00445
Br7 0.00112 0.00029 -0.00207
Br8 0.00070 0.00016 -0.00010
Br9 -0.00076 0.00063 -0.00091
Br10 0.00077 -0.00018 0.00659
Br11 0.00148 -0.00187 0.00139
Br12 0.00133 -0.00025 -0.00118
Br13 -0.00106 0.00005 0.00075
Br14 0.00045 -0.00091 -0.00019
Br15 -0.00071 0.00081 -0.00021
Br16 0.00718 -0.00613 -0.00352
I1 0.00000 0.00162 0.00076
I2 0.00262 0.00019 0.00141
I3 -0.00020 0.00043 0.00092
I4 0.01051 -0.00188 0.00046

Br4 moved by -0.01500 -0.00006 -0.00006
Cu1 -0.00122 -0.00223 -0.00044
Cu2 -0.00477 0.00128 0.00007
Cr1 -0.00081 -0.00086 -0.00066
Cr2 0.00040 0.00060 0.00036
Cr3 -0.00214 0.00159 -0.00083
Cr4 -0.00042 0.00001 0.00038
Zn1 -0.00564 -0.01851 0.00609
Zn2 0.00206 0.00164 -0.00150
Br1 -0.00340 -0.00455 0.00538
Br2 -0.00086 -0.00115 0.00120
Br3 -0.00040 0.00062 0.00053
Br4 0.03645 0.02431 -0.00858
Br5 0.00042 -0.00468 -0.00211
Br6 -0.00648 -0.00380 0.00338
Br7 -0.00015 0.00119 0.00093
Br8 0.00075 -0.00033 -0.00082
Br9 -0.00098 -0.00170 -0.00045
Br10 -0.00120 -0.00039 -0.00675
Br11 -0.00032 0.00219 -0.00044
Br12 0.00148 -0.00089 -0.00117
Br13 -0.00118 -0.00020 0.00050
Br14 0.00032 -0.00047 -0.00030
Br15 -0.00045 0.00060 -0.00018
Br16 -0.00623 0.00665 0.00613
I1 -0.00089 -0.00156 -0.00181
I2 0.00198 -0.00002 0.00186
I3 0.00210 0.00040 -0.00072
I4 -0.00842 0.00026 -0.00004

Br4 moved by -0.00087 0.01497 -0.00004
Cu1 -0.00191 -0.00629 -0.00010
Cu2 -0.00223 0.01011 0.00739
Cr1 -0.00059 0.00129 0.00254
Cr2 0.00074 -0.00090 0.00093
Cr3 0.00019 -0.00108 -0.00265
Cr4 -0.00069 0.00032 -0.00122
Zn1 0.02171 0.06570 -0.01733
Zn2 0.00124 -0.00162 -0.00182
Br1 0.00315 0.00313 -0.00172
Br2 -0.00098 -0.00052 0.00050
Br3 -0.00037 0.00098 0.00046
Br4 -0.01924 -0.11109 0.00622
Br5 0.00084 0.01278 0.00779
Br6 0.00140 0.00297 -0.00357
Br7 0.00000 0.00011 0.00031
Br8 0.00086 -0.00025 -0.00090
Br9 -0.00074 0.00777 -0.00268
Br10 -0.00017 -0.00169 -0.00198
Br11 -0.00342 0.01034 -0.00113
Br12 0.00128 0.00012 -0.00107
Br13 -0.00112 0.00006 0.00093
Br14 0.00042 -0.00102 -0.00018
Br15 -0.00084 0.00119 0.00025
Br16 -0.00563 0.00413 0.00520
I1 0.00122 0.00251 0.00231
I2 0.00277 0.00012 0.00162
I3 0.00110 -0.00049 -0.00075
I4 0.00103 0.00133 0.00066

Br4 moved by 0.00087 -0.01497 0.00004
Cu1 0.00050 0.00329 -0.00142
Cu2 0.00242 -0.00850 -0.01231
Cr1 -0.00089 -0.00139 -0.00078
Cr2 0.00134 -0.00001 -0.00062
Cr3 -0.00233 0.00354 0.00115
Cr4 -0.00069 -0.00008 -0.00004
Zn1 -0.02170 -0.06353 0.01838
Zn2 0.00223 0.00288 -0.00150
Br1 -0.00430 -0.00471 0.00551
Br2 -0.00090 -0.00121 0.00121
Br3 -0.00043 0.00038 0.00051
Br4 0.01908 0.11155 -0.00395
Br5 -0.00201 -0.01290 -0.00671
Br6 -0.00546 -0.00369 0.00256
Br7 0.00096 0.00138 -0.00142
Br8 0.00058 0.00008 -0.00002
Br9 -0.00101 -0.00914 0.00139
Br10 -0.00030 0.00114 0.00168
Br11 0.00444 -0.00974 0.00198
Br12 0.00153 -0.00125 -0.00128
Br13 -0.00112 -0.00021 0.00031
Br14 0.00036 -0.00037 -0.00031
Br15 -0.00032 0.00022 -0.00063
Br16 0.00658 -0.00375 -0.00263
I1 -0.00214 -0.00251 -0.00344
I2 0.00183 0.00006 0.00165
I3 0.00078 0.00130 0.00095
I4 0.00098 -0.00282 -0.00021

Br4 moved by -0.00057 -0.00645 0.01353
Cu1 -0.00035 0.00003 -0.00156
Cu2 -0.00325 0.00287 0.01782
Cr1 -0.00066 0.00000 -0.00156
Cr2 0.00125 -0.00013 -0.00126
Cr3 -0.00194 0.00236 0.00201
Cr4 0.00005 -0.00117 0.00017
Zn1 -0.01270 -0.03732 0.01338
Zn2 0.00218 0.00257 -0.00142
Br1 -0.00555 -0.00637 0.00669
Br2 -0.00056 -0.00172 0.00136
Br3 -0.00042 0.00010 0.00050
Br4 0.01938 0.05563 -0.05216
Br5 0.00017 -0.00117 -0.00172
Br6 -0.00746 -0.00440 0.00294
Br7 -0.00215 0.00172 0.00298
Br8 0.00068 0.00035 0.00049
Br9 -0.00050 -0.00601 0.00042
Br10 0.00743 -0.00151 0.01246
Br11 0.00434 -0.00887 0.00036
Br12 0.00158 -0.00101 -0.00133
Br13 -0.00113 -0.00002 0.00039
Br14 0.00068 -0.00040 -0.00034
Br15 -0.00037 0.00028 -0.00077
Br16 -0.00369 0.00381 0.00045
I1 -0.00063 0.00060 0.00024
I2 0.00179 -0.00011 0.00207
I3 0.00227 0.00055 -0.00243
I4 -0.00043 -0.00069 -0.00016

Br4 moved by 0.00057 0.00645 -0.01353
Cu1 -0.00103 -0.00305 0.00003
Cu2 0.00318 -0.00075 -0.02162
Cr1 -0.00083 -0.00009 0.00336
Cr2 0.00084 -0.00079 0.00158
Cr3 -0.00026 0.00006 -0.00353
Cr4 -0.00144 0.00141 -0.00145
Zn1 0.01158 0.03686 -0.01097
Zn2 0.00128 -0.00131 -0.00189
Br1 0.00430 0.00465 -0.00283
Br2 -0.00131 -0.00001 0.00034
Br3 -0.00038 0.00125 0.00047
Br4 -0.01854 -0.05282 0.05186
Br5 -0.00142 0.00069 0.00258
Br6 0.00350 0.00371 -0.00398
Br7 0.00319 -0.00027 -0.00422
Br8 0.00076 -0.00051 -0.00140
Br9 -0.00125 0.00487 -0.00178
Br10 -0.00766 0.00095 -0.01237
Br11 -0.00330 0.00937 0.00059
Br12 0.00124 -0.00012 -0.00102
Br13 -0.00112 -0.00012 0.00086
Br14 0.00008 -0.00098 -0.00015
Br15 -0.00079 0.00113 0.00039
Br16 0.00477 -0.00343 0.00198
I1 -0.00023 -0.00053 -0.00125
I2 0.00281 0.00028 0.00119
I3 -0.00038 0.00030 0.00264
I4 0.00243 -0.00077 0.00062

Br5 moved by 0.01500 0.00006 0.00006
Cu1 -0.00051 -0.00109 -0.00092
Cu2 0.00336 0.00548 -0.00428
Cr1 0.00014 0.00103 0.00230
Cr2 0.00136 -0.00067 -0.00037
Cr3 0.04833 -0.01297 0.01019
Cr4 -0.00070 0.00008 -0.00112
Zn1 0.00202 0.00344 0.01346
Zn2 0.00100 0.00134 -0.00054
Br1 -0.00054 -0.00094 0.00191
Br2 -0.00092 -0.00056 0.00067
Br3 -0.00059 0.00071 0.00056
Br4 -0.00035 0.00416 0.00216
Br5 -0.08449 0.00615 -0.02132
Br6 -0.00003 -0.00183 -0.00692
Br7 0.00053 0.00051 -0.00052
Br8 0.00073 -0.00010 -0.00024
Br9 -0.00089 -0.00273 -0.00004
Br10 -0.00057 -0.00159 0.00088
Br11 0.00366 -0.00105 0.00564
Br12 0.01061 -0.00036 -0.00230
Br13 -0.00090 -0.00007 0.00183
Br14 0.00065 -0.00096 -0.00035
Br15 0.00248 -0.00160 -0.00294
Br16 0.01092 0.00251 0.00176
I1 -0.00040 -0.00002 -0.00066
I2 0.00244 0.00067 0.00239
I3 0.00191 0.00123 -0.00171
I4 0.00076 -0.00076 0.00046

Br5 moved by -0.01500 -0.00006 -0.00006
Cu1 -0.00087 -0.00195 -0.00059
Cu2 -0.00316 -0.00412 -0.00085
Cr1 -0.00162 -0.00111 -0.00053
Cr2 0.00072 -0.00025 0.00068
Cr3 -0.05404 0.01696 -0.01259
Cr4 -0.00067 0.00015 -0.00015
Zn1 -0.00371 -0.00588 -0.01084
Zn2 0.00244 -0.00010 -0.00280
Br1 -0.00057 -0.00063 0.00181
Br2 -0.00095 -0.00117 0.00104
Br3 -0.00022 0.00065 0.00041
Br4 0.00175 0.00126 -0.00086
Br5 0.08687 -0.00815 0.02291
Br6 -0.00404 0.00108 0.00590
Br7 0.00043 0.00097 -0.00059
Br8 0.00071 -0.00008 -0.00069
Br9 -0.00080 0.00167 -0.00131
Br10 0.00012 0.00106 -0.00109
Br11 -0.00251 0.00144 -0.00471
Br12 -0.00773 -0.00058 -0.00012
Br13 -0.00135 -0.00008 -0.00056
Br14 0.00012 -0.00042 -0.00014
Br15 -0.00368 0.00306 0.00262
Br16 -0.01017 -0.00221 0.00072
I1 -0.00048 0.00008 -0.00039
I2 0.00216 -0.00052 0.00086
I3 -0.00001 -0.00042 0.00187
I4 0.00126 -0.00072 0.00001

Br5 moved by -0.00087 0.01497 -0.00004
Cu1 -0.00063 -0.00351 -0.00009
Cu2 0.00026 0.00247 -0.00300
Cr1 -0.00076 -0.00009 -0.00047
Cr2 0.00132 -0.00035 0.00101
Cr3 -0.01666 0.01703 -0.00412
Cr4 -0.00067 0.00026 -0.00063
Zn1 -0.00084 0.00684 0.01669
Zn2 0.00253 -0.00067 -0.00243
Br1 -0.00028 -0.00012 0.00189
Br2 -0.00105 -0.00066 0.00089
Br3 -0.00039 0.00082 0.00024
Br4 0.00507 0.01553 0.00587
Br5 0.01238 -0.05830 -0.01690
Br6 -0.00291 0.00010 0.00355
Br7 0.00038 0.00052 -0.00063
Br8 0.00070 -0.00025 -0.00066
Br9 -0.00722 0.00853 -0.00413
Br10 -0.00215 0.00530 -0.00287
Br11 0.00056 -0.00149 0.00004
Br12 0.00080 0.00137 -0.00203
Br13 -0.00132 -0.00001 0.00041
Br14 0.00033 -0.00079 -0.00028
Br15 -0.00376 0.00253 0.00158
Br16 0.00787 -0.00024 0.00220
I1 0.00012 -0.00003 -0.00062
I2 0.00296 0.00422 0.00644
I3 0.00186 0.00179 -0.00204
I4 0.00152 -0.00082 0.00012

Br5 moved by 0.00087 -0.01497 0.00004
Cu1 -0.00069 0.00054 -0.00143
Cu2 -0.00027 -0.00124 -0.00208
Cr1 -0.00072 0.00001 0.00223
Cr2 0.00075 -0.00057 -0.00070
Cr3 0.01384 -0.01442 0.00252
Cr4 -0.00070 -0.00003 -0.00063
Zn1 -0.00104 -0.00933 -0.01476
Zn2 0.00094 0.00193 -0.00088
Br1 -0.00083 -0.00147 0.00184
Br2 -0.00082 -0.00106 0.00082
Br3 -0.00042 0.00054 0.00072
Br4 -0.00381 -0.01048 -0.00477
Br5 -0.01254 0.05812 0.01824
Br6 -0.00117 -0.00082 -0.00450
Br7 0.00058 0.00095 -0.00048
Br8 0.00074 0.00007 -0.00026
Br9 0.00526 -0.00928 0.00264
Br10 0.00181 -0.00606 0.00277
Br11 0.00064 0.00184 0.00097
Br12 0.00201 -0.00252 -0.00034
Br13 -0.00092 -0.00013 0.00082
Br14 0.00044 -0.00060 -0.00021
Br15 0.00254 -0.00111 -0.00194
Br16 -0.00683 0.00063 0.00031
I1 -0.00100 0.00008 -0.00043
I2 0.00169 -0.00394 -0.00303
I3 0.00003 -0.00098 0.00222
I4 0.00050 -0.00067 0.00035

Br5 moved by -0.00057 -0.00645 0.01353
Cu1 -0.00128 -0.00135 -0.00088
Cu2 0.00112 0.00272 -0.00213
Cr1 -0.00154 0.00000 -0.00184
Cr2 0.00038 -0.00012 -0.00096
Cr3 0.01371 -0.00862 0.01568
Cr4 -0.00070 -0.00018 -0.00068
Zn1 0.00105 0.00894 0.02915
Zn2 0.00180 0.00084 -0.00074
Br1 -0.00064 -0.00106 0.00175
Br2 -0.00053 -0.00116 0.00115
Br3 -0.00047 0.00047 0.00044
Br4 0.00111 0.00369 -0.00061
Br5 -0.01976 0.00775 -0.06614
Br6 -0.00502 0.00194 0.00743
Br7 0.00037 0.00067 -0.00062
Br8 0.00074 0.00007 -0.00035
Br9 0.00338 -0.00596 0.00097
Br10 0.00143 -0.00507 0.00236
Br11 0.01138 -0.00234 0.00956
Br12 0.00011 -0.00230 -0.00214
Br13 -0.00047 -0.00018 0.00178
Br14 0.00049 -0.00056 -0.00015
Br15 -0.00376 0.00256 -0.00063
Br16 -0.00485 0.00017 0.00000
I1 -0.00050 0.00007 -0.00057
I2 0.00262 0.00162 0.00357
I3 -0.00104 -0.00203 0.00423
I4 0.00087 -0.00062 0.00039

Br5 moved by 0.00057 0.00645 -0.01353
Cu1 -0.00008 -0.00165 -0.00063
Cu2 -0.00097 -0.00128 -0.00305
Cr1 0.00006 -0.00008 0.00362
Cr2 0.00168 -0.00080 0.00126
Cr3 -0.01614 0.01104 -0.01711
Cr4 -0.00067 0.00041 -0.00058
Zn1 -0.00306 -0.01246 -0.02804
Zn2 0.00166 0.00041 -0.00256
Br1 -0.00047 -0.00053 0.00197
Br2 -0.00135 -0.00057 0.00056
Br3 -0.00033 0.00089 0.00053
Br4 0.00028 0.00173 0.00190
Br5 0.01919 -0.00704 0.06837
Br6 0.00103 -0.00273 -0.00851
Br7 0.00058 0.00081 -0.00049
Br8 0.00070 -0.00025 -0.00057
Br9 -0.00520 0.00506 -0.00235
Br10 -0.00181 0.00439 -0.00252
Br11 -0.01050 0.00274 -0.00882
Br12 0.00273 0.00118 -0.00021
Br13 -0.00174 0.00002 -0.00048
Br14 0.00028 -0.00083 -0.00033
Br15 0.00258 -0.00112 0.00024
Br16 0.00594 0.00023 0.00248
I1 -0.00038 -0.00002 -0.00048
I2 0.00199 -0.00145 -0.00032
I3 0.00286 0.00278 -0.00393
I4 0.00116 -0.00087 0.00008

Br6 moved by 0.01500 0.00006 0.00006
Cu1 -0.00140 -0.00228 -0.00073
Cu2 0.00013 0.00109 -0.00153
Cr1 0.01138 0.00388 0.00988
Cr2 0.00206 -0.00072 0.00069
Cr3 -0.00152 0.00202 0.00141
Cr4 -0.00037 0.00089 -0.00074
Zn1 0.07377 0.01111 -0.02741
Zn2 0.00089 0.00058 -0.00108
Br1 -0.00017 -0.00026 0.00152
Br2 -0.00026 0.00141 -0.00472
Br3 0.00149 -0.00003 0.00653
Br4 0.00513 0.00632 -0.00346
Br5 0.00136 -0.00094 -0.00313
Br6 -0.11469 -0.01720 0.02764
Br7 0.00056 0.00310 0.00229
Br8 0.00077 -0.00072 -0.00041
Br9 -0.00100 -0.00044 -0.00080
Br10 -0.00037 -0.00032 -0.00009
Br11 0.01372 -0.00109 -0.00171
Br12 0.00191 0.00010 -0.00044
Br13 -0.00122 -0.00007 0.00070
Br14 0.00360 -0.00546 -0.00525
Br15 -0.00032 0.00037 -0.00083
Br16 0.00092 0.00019 0.00168
I1 -0.00044 -0.00002 -0.00057
I2 0.00158 -0.00026 0.00006
I3 0.00074 0.00059 0.00009
I4 0.00177 -0.00185 0.00043

Br6 moved by -0.01500 -0.00006 -0.00006
Cu1 0.00004 -0.00072 -0.00078
Cu2 0.00010 0.00047 -0.00365
Cr1 -0.01269 -0.00391 -0.00787
Cr2 0.00002 -0.00020 -0.00039
Cr3 -0.00068 0.00040 -0.00293
Cr4 -0.00100 -0.00065 -0.00053
Zn1 -0.08042 -0.01450 0.03262
Zn2 0.00258 0.00067 -0.00225
Br1 -0.00094 -0.00132 0.00220
Br2 -0.00165 -0.00310 0.00637
Br3 -0.00236 0.00144 -0.00568
Br4 -0.00383 -0.00105 0.00480
Br5 -0.00262 0.00056 0.00404
Br6 0.11535 0.01726 -0.03144
Br7 0.00041 -0.00166 -0.00341
Br8 0.00068 0.00054 -0.00052
Br9 -0.00075 -0.00060 -0.00056
Br10 -0.00005 -0.00024 -0.00011
Br11 -0.01257 0.00162 0.00273
Br12 0.00090 -0.00123 -0.00189
Br13 -0.00103 -0.00007 0.00054
Br14 -0.00277 0.00395 0.00465
Br15 -0.00084 0.00104 0.00045
Br16 0.00014 0.00020 0.00083
I1 -0.00044 0.00008 -0.00048
I2 0.00301 0.00042 0.00319
I3 0.00116 0.00023 0.00005
I4 0.00024 0.00038 0.00003

Br6 moved by -0.00087 0.01497 -0.00004
Cu1 -0.00058 -0.00159 -0.00062
Cu2 0.00004 0.00152 -0.00219
Cr1 0.00109 0.01148 0.01486
Cr2 0.00091 -0.00077 0.00067
Cr3 -0.00039 0.00032 -0.00133
Cr4 -0.00085 -0.00037 -0.00067
Zn1 0.00947 -0.00128 -0.00146
Zn2 0.00245 0.00040 -0.00206
Br1 -0.00040 -0.00058 0.00178
Br2 0.00070 -0.00010 -0.00370
Br3 -0.00185 0.00059 -0.00234
Br4 0.00387 0.00598 -0.00179
Br5 -0.00220 0.00022 0.00334
Br6 -0.01274 -0.03304 -0.01510
Br7 0.00205 0.00563 0.00410
Br8 0.00068 0.00249 -0.00147
Br9 -0.00082 -0.00032 -0.00072
Br10 -0.00026 -0.00023 -0.00016
Br11 -0.00160 0.00119 0.00080
Br12 0.00214 0.00275 0.00207
Br13 -0.00110 -0.00001 0.00064
Br14 -0.00231 0.00159 0.00313
Br15 -0.00070 0.00086 0.00007
Br16 0.00088 0.00011 0.00121
I1 -0.00026 -0.00025 -0.00057
I2 0.00168 -0.00075 0.00229
I3 0.00088 0.00033 0.00016
I4 -0.00076 0.00383 -0.00097

Br6 moved by 0.00087 -0.01497 0.00004
Cu1 -0.00079 -0.00143 -0.00089
Cu2 0.00020 0.00005 -0.00300
Cr1 -0.00255 -0.01141 -0.01313
Cr2 0.00116 -0.00015 -0.00037
Cr3 -0.00179 0.00209 -0.00018
Cr4 -0.00054 0.00059 -0.00060
Zn1 -0.01080 -0.00096 0.00375
Zn2 0.00102 0.00085 -0.00127
Br1 -0.00071 -0.00100 0.00194
Br2 -0.00255 -0.00161 0.00537
Br3 0.00104 0.00076 0.00333
Br4 -0.00252 -0.00065 0.00307
Br5 0.00094 -0.00061 -0.00243
Br6 0.00807 0.03208 0.01444
Br7 -0.00117 -0.00429 -0.00535
Br8 0.00075 -0.00253 0.00049
Br9 -0.00092 -0.00072 -0.00065
Br10 -0.00016 -0.00033 -0.00005
Br11 0.00274 -0.00083 0.00014
Br12 0.00071 -0.00381 -0.00432
Br13 -0.00114 -0.00013 0.00060
Br14 0.00315 -0.00300 -0.00367
Br15 -0.00046 0.00055 -0.00045
Br16 0.00016 0.00029 0.00127
I1 -0.00062 0.00030 -0.00047
I2 0.00292 0.00092 0.00095
I3 0.00102 0.00049 -0.00001
I4 0.00286 -0.00551 0.00150

Br6 moved by -0.00057 -0.00645 0.01353
Cu1 -0.00055 -0.00096 -0.00082
Cu2 0.00025 0.00119 -0.00372
Cr1 0.00156 0.00562 0.03691
Cr2 0.00077 0.00066 -0.00034
Cr3 0.00026 0.00033 -0.00078
Cr4 -0.00050 -0.00054 0.00007
Zn1 -0.03339 -0.00435 0.01477
Zn2 0.00451 0.00087 -0.00398
Br1 -0.00122 -0.00124 0.00264
Br2 -0.00391 -0.00410 0.00895
Br3 0.00299 -0.00042 0.00605
Br4 -0.00454 -0.00200 0.00385
Br5 -0.00595 0.00304 0.00880
Br6 0.03731 0.00307 -0.08104
Br7 0.00034 0.00101 -0.00173
Br8 0.00093 -0.00146 0.00007
Br9 -0.00013 -0.00087 -0.00037
Br10 0.00011 -0.00032 -0.00011
Br11 -0.00105 -0.00024 0.00082
Br12 0.00137 0.00171 0.00145
Br13 -0.00108 -0.00014 0.00045
Br14 -0.00112 0.00130 0.00039
Br15 -0.00101 0.00103 0.00046
Br16 0.00146 -0.00034 0.00230
I1 -0.00074 0.00020 -0.00043
I2 0.00007 0.00063 0.00441
I3 0.00095 0.00033 0.00003
I4 0.00231 -0.00401 0.00091

Br6 moved by 0.00057 0.00645 -0.01353
Cu1 -0.00081 -0.00205 -0.00069
Cu2 0.00000 0.00039 -0.00148
Cr1 -0.00303 -0.00647 -0.03727
Cr2 0.00129 -0.00157 0.00062
Cr3 -0.00244 0.00209 -0.00069
Cr4 -0.00087 0.00079 -0.00134
Zn1 0.03038 0.00190 -0.01218
Zn2 -0.00105 0.00038 0.00067
Br1 0.00011 -0.00035 0.00108
Br2 0.00218 0.00247 -0.00756
Br3 -0.00391 0.00178 -0.00522
Br4 0.00583 0.00726 -0.00256
Br5 0.00461 -0.00334 -0.00776
Br6 -0.04021 -0.00312 0.08236
Br7 0.00063 0.00051 0.00069
Br8 0.00049 0.00132 -0.00100
Br9 -0.00161 -0.00018 -0.00099
Br10 -0.00052 -0.00024 -0.00010
Br11 0.00223 0.00058 0.00012
Br12 0.00145 -0.00283 -0.00383
Br13 -0.00117 -0.00001 0.00079
Br14 0.00188 -0.00270 -0.00085
Br15 -0.00016 0.00038 -0.00085
Br16 -0.00037 0.00072 0.00023
I1 -0.00015 -0.00015 -0.00061
I2 0.00453 -0.00051 -0.00127
I3 0.00095 0.00049 0.00011
I4 -0.00026 0.00244 -0.00044

Br7 moved by 0.01500 0.00006 0.00006
Cu1 -0.00111 -0.00149 -0.00137
Cu2 0.00009 0.00126 -0.00206
Cr1 0.02917 0.02332 -0.00522
Cr2 0.00302 0.00026 -0.00026
Cr3 -0.00065 0.00137 -0.00140
Cr4 0.04327 -0.01622 0.00634
Zn1 -0.00131 -0.00030 0.00270
Zn2 0.00173 0.00118 -0.00213
Br1 -0.00059 -0.00086 0.00225
Br2 -0.00243 0.00072 0.00057
Br3 -0.00253 -0.00325 0.00161
Br4 0.00132 0.00222 -0.00248
Br5 -0.00058 -0.00029 0.00028
Br6 -0.00195 0.00128 0.00012
Br7 -0.08990 -0.01063 0.00069
Br8 -0.00039 0.00084 -0.00063
Br9 -0.00066 -0.00099 0.00004
Br10 -0.00019 -0.00024 0.00025
Br11 0.00073 0.00003 0.00070
Br12 0.00142 -0.00068 -0.00083
Br13 -0.00039 -0.00174 -0.00063
Br14 0.01304 0.00257 -0.00084
Br15 -0.00056 0.00058 0.00081
Br16 0.00044 0.00027 0.00130
I1 0.00176 -0.00016 -0.00153
I2 0.00323 0.00217 -0.00161
I3 0.00058 0.00093 0.00114
I4 0.00342 -0.00212 0.00219

Br7 moved by -0.01500 -0.00006 -0.00006
Cu1 -0.00024 -0.00151 -0.00015
Cu2 0.00015 0.00031 -0.00314
Cr1 -0.03016 -0.02243 0.00676
Cr2 -0.00097 -0.00119 0.00057
Cr3 -0.00154 0.00104 -0.00010
Cr4 -0.04228 0.01494 -0.00718
Zn1 -0.00055 -0.00223 -0.00024
Zn2 0.00175 0.00006 -0.00119
Br1 -0.00052 -0.00073 0.00148
Br2 0.00056 -0.00240 0.00113
Br3 0.00173 0.00460 -0.00063
Br4 0.00004 0.00313 0.00378
Br5 -0.00068 -0.00009 0.00061
Br6 -0.00212 -0.00204 -0.00114
Br7 0.08766 0.01261 -0.00198
Br8 0.00179 -0.00096 -0.00031
Br9 -0.00109 -0.00005 -0.00141
Br10 -0.00023 -0.00032 -0.00046
Br11 0.00039 0.00035 0.00024
Br12 0.00139 -0.00045 -0.00152
Br13 -0.00185 0.00160 0.00187
Br14 -0.01187 -0.00386 0.00034
Br15 -0.00061 0.00083 -0.00122
Br16 0.00061 0.00013 0.00120
I1 -0.00260 0.00013 0.00054
I2 0.00133 -0.00199 0.00487
I3 0.00132 -0.00011 -0.00100
I4 -0.00140 0.00062 -0.00169

Br7 moved by -0.00087 0.01497 -0.00004
Cu1 -0.00017 -0.00190 0.00039
Cu2 0.00029 0.00091 -0.00244
Cr1 0.01847 0.03817 -0.00665
Cr2 0.00110 -0.00369 -0.00006
Cr3 -0.00132 0.00090 -0.00052
Cr4 -0.01588 0.01603 -0.00496
Zn1 0.00032 -0.00088 0.00024
Zn2 0.00030 0.00022 -0.00082
Br1 -0.00030 -0.00033 0.00097
Br2 0.00062 0.00275 -0.00020
Br3 -0.00009 0.00699 -0.00125
Br4 0.00020 0.00203 0.00157
Br5 -0.00086 -0.00042 0.00026
Br6 0.00034 0.00467 0.00230
Br7 -0.00714 -0.07618 0.01390
Br8 -0.00122 0.00558 -0.00081
Br9 -0.00127 0.00022 -0.00142
Br10 -0.00044 -0.00023 -0.00022
Br11 0.00035 0.00019 0.00040
Br12 0.00176 -0.00050 -0.00157
Br13 -0.00284 0.00290 0.00225
Br14 0.00212 -0.00149 -0.00015
Br15 -0.00058 0.00084 -0.00072
Br16 0.00074 0.00000 0.00124
I1 -0.00073 0.00061 -0.00042
I2 0.00480 0.00093 -0.00119
I3 0.00157 0.00170 0.00007
I4 -0.00015 -0.00002 -0.00019

Br7 moved by 0.00087 -0.01497 0.00004
Cu1 -0.00118 -0.00110 -0.00191
Cu2 -0.00005 0.00066 -0.00274
Cr1 -0.01838 -0.03588 0.00780
Cr2 0.00097 0.00274 0.00037
Cr3 -0.00086 0.00151 -0.00098
Cr4 0.01550 -0.01647 0.00386
Zn1 -0.00215 -0.00162 0.00223
Zn2 0.00315 0.00102 -0.00249
Br1 -0.00081 -0.00126 0.00276
Br2 -0.00243 -0.00438 0.00188
Br3 -0.00071 -0.00541 0.00215
Br4 0.00116 0.00330 -0.00031
Br5 -0.00040 0.00003 0.00063
Br6 -0.00432 -0.00532 -0.00324
Br7 0.00535 0.07590 -0.01454
Br8 0.00275 -0.00597 -0.00007
Br9 -0.00049 -0.00125 0.00005
Br10 0.00002 -0.00033 0.00001
Br11 0.00076 0.00020 0.00055
Br12 0.00106 -0.00063 -0.00079
Br13 0.00065 -0.00306 -0.00102
Br14 -0.00146 0.00008 -0.00034
Br15 -0.00058 0.00057 0.00034
Br16 0.00031 0.00040 0.00126
I1 -0.00012 -0.00058 -0.00058
I2 -0.00020 -0.00078 0.00447
I3 0.00031 -0.00092 0.00004
I4 0.00214 -0.00144 0.00064

Br7 moved by -0.00057 -0.00645 0.01353
Cu1 -0.00136 -0.00107 -0.00107
Cu2 -0.00002 0.00050 -0.00313
Cr1 -0.01445 -0.02277 0.01515
Cr2 0.00058 0.00163 0.00029
Cr3 -0.00082 0.00142 -0.00085
Cr4 0.00802 -0.00864 0.00918
Zn1 -0.00141 -0.00149 0.00175
Zn2 0.00357 0.00044 -0.00215
Br1 -0.00118 -0.00140 0.00271
Br2 -0.00189 -0.00392 0.00044
Br3 -0.00039 -0.00331 0.00127
Br4 -0.00055 0.00370 0.00437
Br5 -0.00050 -0.00016 0.00045
Br6 -0.00051 0.00177 -0.00073
Br7 0.00954 0.04647 -0.04054
Br8 0.00208 -0.00405 -0.00036
Br9 -0.00056 -0.00101 -0.00031
Br10 0.00002 -0.00036 -0.00022
Br11 0.00068 0.00013 0.00048
Br12 0.00105 -0.00048 -0.00067
Br13 -0.00300 0.00049 0.00022
Br14 -0.00169 -0.00042 -0.00121
Br15 -0.00032 0.00058 0.00071
Br16 0.00030 0.00034 0.00120
I1 -0.00023 -0.00080 -0.00122
I2 -0.00406 -0.00470 0.01050
I3 0.00092 0.00034 0.00056
I4 0.00618 -0.00320 0.00319

Br7 moved by 0.00057 0.00645 -0.01353
Cu1 0.00000 -0.00193 -0.00044
Cu2 0.00025 0.00107 -0.00207
Cr1 0.01366 0.02380 -0.01353
Cr2 0.00148 -0.00256 0.00002
Cr3 -0.00137 0.00099 -0.00066
Cr4 -0.00920 0.00870 -0.01043
Zn1 -0.00041 -0.00100 0.00073
Zn2 -0.00012 0.00082 -0.00118
Br1 0.00007 -0.00017 0.00101
Br2 0.00006 0.00225 0.00127
Br3 -0.00042 0.00476 -0.00031
Br4 0.00185 0.00167 -0.00297
Br5 -0.00076 -0.00022 0.00045
Br6 -0.00359 -0.00255 -0.00027
Br7 -0.00969 -0.04610 0.03970
Br8 -0.00060 0.00378 -0.00057
Br9 -0.00119 -0.00004 -0.00106
Br10 -0.00044 -0.00021 0.00001
Br11 0.00043 0.00026 0.00047
Br12 0.00177 -0.00066 -0.00169
Br13 0.00074 -0.00064 0.00100
Br14 0.00239 -0.00097 0.00074
Br15 -0.00086 0.00084 -0.00112
Br16 0.00075 0.00006 0.00129
I1 -0.00065 0.00083 0.00020
I2 0.00888 0.00506 -0.00757
I3 0.00099 0.00050 -0.00040
I4 -0.00401 0.00167 -0.00263

Br8 moved by 0.01500 0.00006 0.00006
Cu1 -0.00077 -0.00142 -0.00108
Cu2 0.00075 0.00049 -0.00287
Cr1 0.00089 -0.00082 0.00060
Cr2 0.01262 -0.00166 -0.00589
Cr3 -0.00094 0.00123 -0.00058
Cr4 0.02173 0.01948 -0.00779
Zn1 -0.00131 -0.00153 0.00145
Zn2 0.00179 0.00070 -0.00137
Br1 -0.00044 -0.00085 0.00190
Br2 0.00038 -0.00323 -0.00252
Br3 -0.00037 0.00344 0.00240
Br4 0.00066 0.00280 0.00066
Br5 -0.00062 -0.00021 0.00046
Br6 -0.00199 -0.00040 -0.00028
Br7 -0.00063 -0.00128 -0.00011
Br8 -0.04618 -0.02579 0.01306
Br9 -0.00060 -0.00058 -0.00161
Br10 -0.00182 -0.00023 0.00063
Br11 0.00100 0.00052 0.00025
Br12 0.00160 -0.00074 -0.00068
Br13 0.00015 0.00270 -0.00497
Br14 -0.00025 0.00217 -0.00092
Br15 -0.00066 0.00074 -0.00029
Br16 0.00055 0.00019 0.00118
I1 0.00967 0.00234 -0.00013
I2 0.00228 0.00004 0.00165
I3 0.00157 0.00127 0.00564
I4 0.00093 0.00064 0.00123

Br8 moved by -0.01500 -0.00006 -0.00006
Cu1 -0.00058 -0.00158 -0.00044
Cu2 -0.00053 0.00109 -0.00233
Cr1 -0.00239 0.00072 0.00119
Cr2 -0.01067 0.00082 0.00644
Cr3 -0.00124 0.00119 -0.00093
Cr4 -0.02273 -0.01832 0.00635
Zn1 -0.00052 -0.00098 0.00102
Zn2 0.00167 0.00055 -0.00194
Br1 -0.00067 -0.00074 0.00183
Br2 -0.00220 0.00143 0.00417
Br3 -0.00042 -0.00212 -0.00145
Br4 0.00070 0.00253 0.00062
Br5 -0.00064 -0.00017 0.00043
Br6 -0.00207 -0.00034 -0.00074
Br7 0.00154 0.00278 -0.00101
Br8 0.04728 0.02446 -0.01386
Br9 -0.00116 -0.00046 0.00025
Br10 0.00140 -0.00033 -0.00084
Br11 0.00009 -0.00016 0.00071
Br12 0.00121 -0.00040 -0.00166
Br13 -0.00242 -0.00281 0.00616
Br14 0.00102 -0.00353 0.00043
Br15 -0.00050 0.00068 -0.00009
Br16 0.00050 0.00020 0.00132
I1 -0.01040 -0.00209 -0.00090
I2 0.00232 0.00013 0.00162
I3 0.00031 -0.00044 -0.00560
I4 0.00108 -0.00212 -0.00076

Br8 moved by -0.00087 0.01497 -0.00004
Cu1 -0.00102 -0.00153 -0.00124
Cu2 -0.00044 0.00092 -0.00313
Cr1 -0.00025 -0.00276 0.00148
Cr2 0.00023 0.01245 0.01118
Cr3 -0.00117 0.00151 -0.00052
Cr4 0.01856 0.04009 -0.01066
Zn1 -0.00089 -0.00129 0.00119
Zn2 0.00165 0.00056 -0.00157
Br1 -0.00036 -0.00077 0.00212
Br2 -0.00321 0.00268 0.00384
Br3 0.00044 0.00623 0.00377
Br4 0.00092 0.00251 0.00105
Br5 -0.00064 -0.00035 0.00054
Br6 -0.00265 0.00204 -0.00089
Br7 0.00143 0.00679 -0.00213
Br8 -0.02227 -0.07577 -0.00483
Br9 -0.00091 -0.00062 -0.00031
Br10 -0.00016 -0.00136 0.00174
Br11 0.00109 0.00053 0.00022
Br12 0.00134 -0.00056 -0.00131
Br13 0.00147 0.00100 -0.00377
Br14 0.00215 0.00298 -0.00151
Br15 -0.00054 0.00061 -0.00025
Br16 0.00061 0.00011 0.00133
I1 -0.00108 0.00026 -0.00046
I2 0.00237 0.00000 0.00169
I3 0.00022 0.00038 -0.00097
I4 0.00310 0.00338 0.00339

Br8 moved by 0.00087 -0.01497 0.00004
Cu1 -0.00034 -0.00147 -0.00028
Cu2 0.00068 0.00065 -0.00207
Cr1 -0.00124 0.00267 0.00031
Cr2 0.00185 -0.01351 -0.01117
Cr3 -0.00101 0.00090 -0.00099
Cr4 -0.01829 -0.03744 0.00881
Zn1 -0.00094 -0.00123 0.00128
Zn2 0.00181 0.00069 -0.00174
Br1 -0.00075 -0.00081 0.00160
Br2 0.00141 -0.00445 -0.00220
Br3 -0.00130 -0.00502 -0.00293
Br4 0.00043 0.00282 0.00023
Br5 -0.00062 -0.00003 0.00035
Br6 -0.00138 -0.00291 -0.00009
Br7 -0.00047 -0.00510 0.00096
Br8 0.02197 0.07333 0.00491
Br9 -0.00084 -0.00042 -0.00107
Br10 -0.00027 0.00082 -0.00199
Br11 0.00001 -0.00016 0.00074
Br12 0.00147 -0.00057 -0.00105
Br13 -0.00371 -0.00115 0.00506
Br14 -0.00133 -0.00430 0.00100
Br15 -0.00062 0.00081 -0.00013
Br16 0.00044 0.00028 0.00117
I1 0.00015 -0.00025 -0.00059
I2 0.00224 0.00018 0.00158
I3 0.00166 0.00045 0.00116
I4 -0.00102 -0.00476 -0.00285

Br8 moved by -0.00057 -0.00645 0.01353
Cu1 -0.00076 -0.00179 -0.00117
Cu2 -0.00010 0.00114 -0.00309
Cr1 -0.00129 0.00040 0.00118
Cr2 -0.00289 0.00364 0.04822
Cr3 -0.00138 0.00181 -0.00084
Cr4 -0.01723 -0.02897 0.01814
Zn1 -0.00064 -0.00065 0.00084
Zn2 0.00180 0.00024 -0.00204
Br1 -0.00068 -0.00050 0.00183
Br2 -0.00146 -0.00034 0.00055
Br3 -0.00020 -0.00045 -0.00138
Br4 0.00090 0.00235 0.00124
Br5 -0.00042 -0.00029 0.00044
Br6 -0.00170 -0.00235 -0.00023
Br7 -0.00001 -0.00201 0.00002
Br8 0.02517 0.02957 -0.08736
Br9 -0.00213 -0.00059 0.00099
Br10 -0.00018 0.00159 0.00229
Br11 0.00021 -0.00020 0.00078
Br12 0.00226 -0.00067 -0.00030
Br13 -0.00735 -0.00506 0.01156
Br14 -0.00031 -0.00226 -0.00099
Br15 -0.00050 0.00067 0.00008
Br16 0.00053 -0.00004 0.00143
I1 0.00039 0.00056 -0.00074
I2 0.00231 0.00010 0.00153
I3 0.00222 0.00135 0.00514
I4 0.00344 0.00278 0.00190

Br8 moved by 0.00057 0.00645 -0.01353
Cu1 -0.00059 -0.00122 -0.00035
Cu2 0.00034 0.00043 -0.00212
Cr1 -0.00019 -0.00047 0.00063
Cr2 0.00519 -0.00553 -0.05001
Cr3 -0.00081 0.00062 -0.00067
Cr4 0.01663 0.03029 -0.01950
Zn1 -0.00120 -0.00185 0.00162
Zn2 0.00166 0.00100 -0.00129
Br1 -0.00043 -0.00108 0.00189
Br2 -0.00043 -0.00137 0.00120
Br3 -0.00059 0.00184 0.00238
Br4 0.00046 0.00298 0.00004
Br5 -0.00083 -0.00009 0.00045
Br6 -0.00235 0.00154 -0.00078
Br7 0.00095 0.00354 -0.00112
Br8 -0.02484 -0.02995 0.08900
Br9 0.00032 -0.00044 -0.00229
Br10 -0.00025 -0.00219 -0.00259
Br11 0.00088 0.00057 0.00019
Br12 0.00060 -0.00047 -0.00201
Br13 0.00534 0.00505 -0.01071
Br14 0.00110 0.00092 0.00052
Br15 -0.00066 0.00074 -0.00045
Br16 0.00052 0.00043 0.00107
I1 -0.00129 -0.00055 -0.00029
I2 0.00229 0.00008 0.00173
I3 -0.00040 -0.00055 -0.00511
I4 -0.00143 -0.00427 -0.00144

Br9 moved by 0.01500 0.00006 0.00006
Cu1 0.03846 -0.02089 0.00872
Cu2 0.00128 0.00094 -0.00288
Cr1 -0.00018 -0.00072 0.00019
Cr2 0.00141 -0.00041 0.00077
Cr3 0.02529 0.02307 -0.00473
Cr4 -0.00148 -0.00006 -0.00062
Zn1 -0.00100 -0.00078 0.00155
Zn2 0.00171 0.00034 -0.00127
Br1 0.00502 -0.00584 -0.00522
Br2 -0.00093 -0.00059 0.00064
Br3 -0.00054 0.00082 0.00045
Br4 0.00078 0.00281 0.00113
Br5 -0.00066 -0.00645 0.00222
Br6 -0.00216 -0.00033 0.00034
Br7 0.00070 0.00036 -0.00037
Br8 0.00101 -0.00011 -0.00183
Br9 -0.08492 -0.00356 -0.00772
Br10 -0.00054 -0.00053 -0.00030
Br11 0.00000 0.00194 0.00130
Br12 0.01205 0.00705 -0.00273
Br13 -0.00103 0.00012 0.00077
Br14 0.00058 -0.00080 -0.00018
Br15 0.00029 0.00250 -0.00245
Br16 -0.00084 0.00124 0.00077
I1 0.00162 -0.00060 0.00789
I2 0.00296 0.00071 0.00441
I3 0.00119 0.00029 -0.00033
I4 -0.00004 -0.00054 -0.00053

Br9 moved by -0.01500 -0.00006 -0.00006
Cu1 -0.04218 0.01959 -0.01101
Cu2 -0.00102 0.00065 -0.00232
Cr1 -0.00129 0.00062 0.00159
Cr2 0.00067 -0.00051 -0.00045
Cr3 -0.02773 -0.02138 0.00335
Cr4 0.00008 0.00031 -0.00066
Zn1 -0.00082 -0.00171 0.00093
Zn2 0.00170 0.00089 -0.00202
Br1 -0.00620 0.00438 0.00906
Br2 -0.00094 -0.00113 0.00106
Br3 -0.00026 0.00054 0.00052
Br4 0.00056 0.00248 0.00016
Br5 -0.00059 0.00600 -0.00132
Br6 -0.00190 -0.00042 -0.00133
Br7 0.00026 0.00111 -0.00073
Br8 0.00044 -0.00007 0.00088
Br9 0.08620 0.00166 0.00684
Br10 0.00012 -0.00004 0.00010
Br11 0.00114 -0.00152 -0.00034
Br12 -0.00957 -0.00841 0.00040
Br13 -0.00121 -0.00026 0.00048
Br14 0.00020 -0.00059 -0.00031
Br15 -0.00143 -0.00109 0.00209
Br16 0.00189 -0.00090 0.00174
I1 -0.00247 0.00066 -0.00903
I2 0.00164 -0.00052 -0.00111
I3 0.00070 0.00054 0.00049
I4 0.00204 -0.00088 0.00095

Br9 moved by -0.00087 0.01497 -0.00004
Cu1 -0.02100 0.01446 -0.00717
Cu2 0.00111 -0.00100 -0.00238
Cr1 -0.00092 -0.00013 0.00112
Cr2 0.00128 -0.00007 0.00007
Cr3 0.01472 0.04120 -0.00665
Cr4 0.00009 -0.00082 0.00005
Zn1 -0.00055 -0.00429 0.00136
Zn2 0.00127 0.00265 -0.00161
Br1 -0.00712 0.00339 0.00884
Br2 -0.00100 -0.00100 0.00096
Br3 -0.00052 0.00050 0.00059
Br4 0.00182 0.01132 -0.00134
Br5 -0.00280 0.00879 -0.00161
Br6 -0.00193 -0.00017 -0.00084
Br7 0.00000 0.00147 -0.00078
Br8 0.00064 -0.00019 -0.00052
Br9 0.00317 -0.08660 0.01298
Br10 0.00023 0.00000 0.00040
Br11 0.00235 0.00836 0.00489
Br12 0.00283 -0.00135 -0.00132
Br13 -0.00124 -0.00027 0.00025
Br14 0.00058 -0.00029 -0.00043
Br15 0.00108 0.00087 -0.00303
Br16 0.00154 0.00541 -0.00082
I1 -0.00149 -0.00024 -0.00565
I2 0.00242 -0.00025 0.00097
I3 0.00087 0.00028 0.00073
I4 0.00258 -0.00203 0.00095

Br9 moved by 0.00087 -0.01497 0.00004
Cu1 0.01847 -0.01694 0.00534
Cu2 -0.00087 0.00259 -0.00283
Cr1 -0.00057 0.00006 0.00068
Cr2 0.00079 -0.00085 0.00021
Cr3 -0.01843 -0.04172 0.00583
Cr4 -0.00148 0.00106 -0.00131
Zn1 -0.00130 0.00175 0.00112
Zn2 0.00219 -0.00141 -0.00170
Br1 0.00592 -0.00495 -0.00505
Br2 -0.00088 -0.00072 0.00075
Br3 -0.00028 0.00086 0.00037
Br4 -0.00045 -0.00571 0.00255
Br5 0.00163 -0.00949 0.00262
Br6 -0.00212 -0.00058 -0.00018
Br7 0.00097 0.00001 -0.00032
Br8 0.00079 0.00001 -0.00039
Br9 -0.00208 0.08820 -0.01477
Br10 -0.00064 -0.00054 -0.00058
Br11 -0.00133 -0.00816 -0.00408
Br12 0.00003 0.00030 -0.00105
Br13 -0.00100 0.00012 0.00100
Br14 0.00018 -0.00110 -0.00006
Br15 -0.00224 0.00059 0.00266
Br16 -0.00056 -0.00516 0.00336
I1 0.00066 0.00027 0.00464
I2 0.00217 0.00043 0.00227
I3 0.00102 0.00054 -0.00058
I4 -0.00060 0.00055 -0.00051

Br9 moved by -0.00057 -0.00645 0.01353
Cu1 0.01326 -0.01182 0.00719
Cu2 -0.00070 0.00212 -0.00262
Cr1 -0.00035 -0.00005 0.00068
Cr2 0.00053 -0.00083 -0.00002
Cr3 -0.01274 -0.02413 0.01272
Cr4 -0.00190 0.00105 -0.00031
Zn1 -0.00071 0.00084 0.00153
Zn2 0.00242 -0.00102 -0.00162
Br1 -0.00264 0.00139 0.00027
Br2 -0.00085 -0.00083 0.00076
Br3 -0.00035 0.00083 0.00025
Br4 -0.00002 -0.00280 0.00165
Br5 0.00093 -0.00684 0.00150
Br6 -0.00217 -0.00050 -0.00013
Br7 0.00132 -0.00016 -0.00037
Br8 -0.00009 0.00025 0.00136
Br9 -0.00246 0.04989 -0.04288
Br10 -0.00027 -0.00047 -0.00024
Br11 0.00181 0.00284 0.00057
Br12 0.00065 0.00004 -0.00170
Br13 -0.00102 0.00006 0.00091
Br14 0.00025 -0.00105 -0.00009
Br15 -0.00482 -0.00365 0.00614
Br16 -0.00016 -0.00377 0.00148
I1 0.00468 -0.00159 0.00918
I2 0.00406 -0.00004 0.00542
I3 0.00136 0.00030 -0.00085
I4 -0.00004 -0.00003 -0.00078

Br9 moved by 0.00057 0.00645 -0.01353
Cu1 -0.01511 0.00907 -0.00872
Cu2 0.00095 -0.00054 -0.00258
Cr1 -0.00113 -0.00004 0.00113
Cr2 0.00155 -0.00010 0.00033
Cr3 0.00999 0.02531 -0.01408
Cr4 0.00053 -0.00081 -0.00097
Zn1 -0.00113 -0.00337 0.00094
Zn2 0.00104 0.00227 -0.00170
Br1 0.00157 -0.00300 0.00344
Br2 -0.00102 -0.00090 0.00095
Br3 -0.00046 0.00054 0.00071
Br4 0.00138 0.00824 -0.00038
Br5 -0.00215 0.00629 -0.00059
Br6 -0.00189 -0.00025 -0.00088
Br7 -0.00038 0.00166 -0.00075
Br8 0.00157 -0.00044 -0.00236
Br9 0.00185 -0.04978 0.04130
Br10 -0.00015 -0.00009 0.00003
Br11 -0.00068 -0.00239 0.00039
Br12 0.00221 -0.00111 -0.00067
Br13 -0.00122 -0.00021 0.00033
Br14 0.00052 -0.00033 -0.00040
Br15 0.00350 0.00489 -0.00629
Br16 0.00117 0.00410 0.00101
I1 -0.00570 0.00168 -0.01041
I2 0.00062 0.00021 -0.00204
I3 0.00052 0.00053 0.00102
I4 0.00203 -0.00144 0.00125

Br10 moved by 0.01500 0.00006 0.00006
Cu1 -0.00053 -0.00179 -0.00107
Cu2 0.04397 -0.02155 0.00877
Cr1 -0.00045 0.00050 0.00020
Cr2 0.01256 -0.00251 -0.00799
Cr3 -0.00057 0.00122 -0.00070
Cr4 -0.00057 0.00016 -0.00224
Zn1 -0.00069 -0.00079 0.00124
Zn2 0.00112 -0.00034 -0.00078
Br1 0.00503 0.00170 0.00121
Br2 0.00100 -0.00201 0.00621
Br3 0.00012 0.00134 -0.00243
Br4 0.00166 0.00280 0.00912
Br5 -0.00096 -0.00219 0.00128
Br6 -0.00219 -0.00043 -0.00019
Br7 0.00050 0.00051 -0.00041
Br8 -0.00089 -0.00012 -0.00049
Br9 -0.00121 -0.00010 -0.00057
Br10 -0.06977 0.03000 -0.00768
Br11 0.00051 0.00016 0.00048
Br12 0.00138 -0.00060 -0.00123
Br13 -0.00116 0.00276 0.00528
Br14 0.00047 -0.00072 -0.00017
Br15 -0.00061 0.00083 -0.00039
Br16 -0.00078 0.00039 0.00139
I1 -0.00104 0.00013 0.00104
I2 0.00287 -0.00190 0.00216
I3 0.00913 -0.00670 -0.01209
I4 0.00111 -0.00074 0.00006

Br10 moved by -0.01500 -0.00006 -0.00006
Cu1 -0.00082 -0.00121 -0.00043
Cu2 -0.04651 0.02496 -0.01513
Cr1 -0.00102 -0.00058 0.00159
Cr2 -0.01035 0.00149 0.00797
Cr3 -0.00163 0.00116 -0.00080
Cr4 -0.00081 0.00010 0.00097
Zn1 -0.00115 -0.00174 0.00124
Zn2 0.00234 0.00160 -0.00254
Br1 -0.00620 -0.00339 0.00249
Br2 -0.00283 0.00024 -0.00438
Br3 -0.00091 0.00001 0.00342
Br4 -0.00029 0.00253 -0.00793
Br5 -0.00027 0.00179 -0.00037
Br6 -0.00187 -0.00032 -0.00082
Br7 0.00045 0.00097 -0.00070
Br8 0.00233 -0.00005 -0.00043
Br9 -0.00054 -0.00093 -0.00080
Br10 0.07223 -0.03239 0.00877
Br11 0.00060 0.00023 0.00046
Br12 0.00143 -0.00053 -0.00112
Br13 -0.00110 -0.00290 -0.00403
Br14 0.00030 -0.00067 -0.00032
Br15 -0.00055 0.00058 0.00001
Br16 0.00181 0.00007 0.00108
I1 0.00018 -0.00007 -0.00212
I2 0.00171 0.00210 0.00111
I3 -0.00743 0.00771 0.01245
I4 0.00091 -0.00075 0.00040

Br10 moved by -0.00087 0.01497 -0.00004
Cu1 -0.00070 -0.00162 -0.00101
Cu2 -0.02763 0.01876 -0.01013
Cr1 -0.00041 -0.00098 0.00094
Cr2 -0.00147 0.01416 0.01656
Cr3 -0.00014 0.00168 -0.00088
Cr4 -0.00037 -0.00002 -0.00123
Zn1 -0.00099 -0.00100 0.00172
Zn2 0.00164 0.00019 -0.00183
Br1 0.00004 0.00036 0.00281
Br2 -0.00221 -0.00029 -0.00223
Br3 0.00036 0.00172 -0.00368
Br4 0.00074 0.00125 -0.00190
Br5 -0.00196 0.00561 -0.00227
Br6 -0.00206 -0.00033 -0.00056
Br7 0.00051 0.00081 -0.00062
Br8 0.00086 -0.00117 0.00111
Br9 -0.00110 -0.00030 -0.00079
Br10 0.03577 -0.05084 -0.01102
Br11 0.00053 0.00009 0.00034
Br12 0.00131 -0.00045 -0.00104
Br13 0.00049 0.00456 0.00717
Br14 0.00033 -0.00045 -0.00027
Br15 -0.00057 0.00067 -0.00007
Br16 0.00097 -0.00106 0.00130
I1 0.00008 -0.00018 -0.00180
I2 0.00088 0.00585 0.00009
I3 -0.00603 0.00384 0.00885
I4 0.00112 -0.00087 0.00045

Br10 moved by 0.00087 -0.01497 0.00004
Cu1 -0.00066 -0.00138 -0.00050
Cu2 0.02687 -0.01703 0.00458
Cr1 -0.00107 0.00091 0.00088
Cr2 0.00356 -0.01527 -0.01627
Cr3 -0.00204 0.00072 -0.00063
Cr4 -0.00098 0.00027 -0.00002
Zn1 -0.00086 -0.00153 0.00075
Zn2 0.00185 0.00107 -0.00150
Br1 -0.00113 -0.00194 0.00091
Br2 0.00036 -0.00144 0.00397
Br3 -0.00119 -0.00037 0.00469
Br4 0.00065 0.00409 0.00322
Br5 0.00067 -0.00582 0.00308
Br6 -0.00200 -0.00042 -0.00047
Br7 0.00044 0.00068 -0.00049
Br8 0.00058 0.00099 -0.00203
Br9 -0.00065 -0.00076 -0.00058
Br10 -0.03524 0.05021 0.01089
Br11 0.00058 0.00029 0.00061
Br12 0.00150 -0.00067 -0.00131
Br13 -0.00265 -0.00458 -0.00578
Br14 0.00043 -0.00093 -0.00022
Br15 -0.00059 0.00075 -0.00031
Br16 0.00002 0.00148 0.00116
I1 -0.00096 0.00023 0.00075
I2 0.00378 -0.00590 0.00323
I3 0.00785 -0.00303 -0.00863
I4 0.00089 -0.00063 0.00002

Br10 moved by -0.00057 -0.00645 0.01353
Cu1 -0.00092 -0.00142 -0.00071
Cu2 0.01742 -0.00979 0.00738
Cr1 -0.00151 0.00077 0.00118
Cr2 -0.00467 0.00759 0.05120
Cr3 -0.00246 0.00071 -0.00061
Cr4 -0.00206 -0.00130 -0.00089
Zn1 -0.00083 -0.00115 0.00034
Zn2 0.00184 0.00034 -0.00143
Br1 -0.00019 -0.00043 0.00124
Br2 0.00113 -0.00175 0.00446
Br3 -0.00212 -0.00241 0.00704
Br4 0.00647 0.00200 0.01310
Br5 0.00084 -0.00497 0.00282
Br6 -0.00200 -0.00044 -0.00054
Br7 0.00078 0.00065 -0.00067
Br8 0.00140 0.00216 0.00221
Br9 -0.00094 -0.00020 -0.00058
Br10 -0.01747 0.00837 -0.08936
Br11 0.00063 0.00025 0.00074
Br12 0.00166 -0.00063 -0.00121
Br13 -0.00051 0.00147 0.00098
Br14 0.00059 -0.00043 -0.00036
Br15 -0.00061 0.00081 -0.00030
Br16 -0.00054 0.00136 0.00006
I1 0.00006 -0.00008 -0.00130
I2 0.00322 -0.00349 0.00223
I3 -0.00071 0.00241 0.00178
I4 0.00150 -0.00037 0.00122

Br10 moved by 0.00057 0.00645 -0.01353
Cu1 -0.00044 -0.00159 -0.00082
Cu2 -0.01793 0.01165 -0.01272
Cr1 0.00002 -0.00085 0.00063
Cr2 0.00663 -0.00763 -0.04793
Cr3 0.00028 0.00169 -0.00089
Cr4 0.00067 0.00151 -0.00038
Zn1 -0.00100 -0.00134 0.00212
Zn2 0.00162 0.00089 -0.00188
Br1 -0.00089 -0.00112 0.00248
Br2 -0.00292 0.00000 -0.00263
Br3 0.00123 0.00367 -0.00583
Br4 -0.00530 0.00333 -0.01212
Br5 -0.00212 0.00467 -0.00196
Br6 -0.00206 -0.00031 -0.00048
Br7 0.00017 0.00084 -0.00043
Br8 0.00004 -0.00224 -0.00302
Br9 -0.00081 -0.00082 -0.00079
Br10 0.01806 -0.01005 0.08633
Br11 0.00049 0.00014 0.00021
Br12 0.00115 -0.00050 -0.00114
Br13 -0.00173 -0.00164 0.00019
Br14 0.00018 -0.00095 -0.00013
Br15 -0.00056 0.00061 -0.00009
Br16 0.00155 -0.00094 0.00244
I1 -0.00094 0.00014 0.00027
I2 0.00140 0.00359 0.00103
I3 0.00269 -0.00163 -0.00167
I4 0.00054 -0.00114 -0.00078

Br11 moved by 0.01500 0.00006 0.00006
Cu1 -0.00049 -0.00073 -0.00068
Cu2 0.00103 0.00094 -0.00340
Cr1 -0.00022 0.00047 0.00283
Cr2 0.00129 -0.00028 0.00006
Cr3 0.01161 -0.00029 0.00116
Cr4 -0.00115 -0.00011 -0.00077
Zn1 0.04736 -0.03630 0.01882
Zn2 0.00154 0.00118 -0.00099
Br1 -0.00072 -0.00106 0.00197
Br2 -0.00075 -0.00087 0.00126
Br3 0.00021 0.00028 -0.00172
Br4 0.00158 -0.00117 0.00304
Br5 0.00245 -0.00004 0.01290
Br6 0.01110 -0.00184 -0.00247
Br7 0.00065 0.00054 -0.00050
Br8 0.00119 0.00049 -0.00055
Br9 -0.00147 0.00134 0.00156
Br10 -0.00025 -0.00031 -0.00004
Br11 -0.08302 0.04198 -0.02256
Br12 0.00476 -0.00413 -0.00667
Br13 -0.00120 -0.00006 0.00074
Br14 0.00065 -0.00079 -0.00034
Br15 -0.00167 0.00025 -0.00197
Br16 0.00103 0.00208 -0.00303
I1 0.00015 -0.00117 -0.00020
I2 0.00257 -0.00008 0.00119
I3 0.00104 0.00033 0.00010
I4 0.00075 -0.00064 0.00027

Br11 moved by -0.01500 -0.00006 -0.00006
Cu1 -0.00088 -0.00227 -0.00084
Cu2 -0.00080 0.00063 -0.00178
Cr1 -0.00126 -0.00056 -0.00103
Cr2 0.00079 -0.00065 0.00025
Cr3 -0.01385 0.00265 -0.00289
Cr4 -0.00022 0.00036 -0.00050
Zn1 -0.04674 0.03134 -0.01510
Zn2 0.00190 0.00007 -0.00235
Br1 -0.00039 -0.00052 0.00176
Br2 -0.00114 -0.00085 0.00043
Br3 -0.00100 0.00108 0.00266
Br4 -0.00023 0.00653 -0.00176
Br5 -0.00364 -0.00037 -0.01184
Br6 -0.01519 0.00098 0.00141
Br7 0.00031 0.00094 -0.00060
Br8 0.00027 -0.00065 -0.00039
Br9 -0.00031 -0.00239 -0.00296
Br10 -0.00017 -0.00025 -0.00017
Br11 0.08180 -0.03907 0.02227
Br12 -0.00205 0.00311 0.00447
Br13 -0.00105 -0.00009 0.00050
Br14 0.00013 -0.00060 -0.00015
Br15 0.00051 0.00116 0.00160
Br16 0.00005 -0.00170 0.00555
I1 -0.00103 0.00124 -0.00085
I2 0.00204 0.00025 0.00208
I3 0.00086 0.00049 0.00005
I4 0.00127 -0.00084 0.00019

Br11 moved by -0.00087 0.01497 -0.00004
Cu1 -0.00092 -0.00299 -0.00036
Cu2 -0.00034 0.00114 -0.00133
Cr1 -0.00039 -0.00059 0.00019
Cr2 0.00117 -0.00028 0.00048
Cr3 -0.00370 0.01474 0.00484
Cr4 -0.00033 0.00037 -0.00060
Zn1 -0.03590 0.02347 -0.00963
Zn2 0.00225 -0.00040 -0.00209
Br1 -0.00041 -0.00033 0.00167
Br2 -0.00110 -0.00071 0.00068
Br3 -0.00129 0.00063 0.00150
Br4 -0.00139 0.01268 -0.00490
Br5 -0.00204 -0.00194 -0.00403
Br6 -0.00414 0.00066 -0.00045
Br7 0.00030 0.00074 -0.00064
Br8 0.00104 0.00025 -0.00069
Br9 0.00086 0.00784 0.00625
Br10 -0.00024 -0.00038 -0.00010
Br11 0.04515 -0.06059 0.00688
Br12 -0.00154 0.00162 0.00240
Br13 -0.00111 -0.00014 0.00055
Br14 0.00034 -0.00001 0.00023
Br15 -0.00098 0.00027 0.00234
Br16 0.00237 0.00059 -0.00380
I1 -0.00181 0.00359 -0.00169
I2 0.00195 0.00022 0.00185
I3 0.00089 0.00049 0.00032
I4 0.00132 -0.00094 0.00015

Br11 moved by 0.00087 -0.01497 0.00004
Cu1 -0.00043 -0.00001 -0.00115
Cu2 0.00058 0.00042 -0.00386
Cr1 -0.00110 0.00051 0.00158
Cr2 0.00091 -0.00066 -0.00018
Cr3 0.00149 -0.01227 -0.00633
Cr4 -0.00103 -0.00012 -0.00067
Zn1 0.03590 -0.02661 0.01278
Zn2 0.00120 0.00165 -0.00123
Br1 -0.00070 -0.00126 0.00206
Br2 -0.00077 -0.00101 0.00103
Br3 0.00050 0.00074 -0.00053
Br4 0.00280 -0.00758 0.00629
Br5 0.00079 0.00156 0.00485
Br6 0.00009 -0.00137 -0.00054
Br7 0.00064 0.00074 -0.00047
Br8 0.00041 -0.00042 -0.00024
Br9 -0.00253 -0.00867 -0.00740
Br10 -0.00018 -0.00018 -0.00011
Br11 -0.04585 0.06140 -0.00692
Br12 0.00430 -0.00273 -0.00469
Br13 -0.00113 0.00000 0.00069
Br14 0.00042 -0.00139 -0.00074
Br15 -0.00018 0.00112 -0.00271
Br16 -0.00136 -0.00022 0.00634
I1 0.00086 -0.00337 0.00059
I2 0.00266 -0.00004 0.00142
I3 0.00101 0.00033 -0.00017
I4 0.00070 -0.00055 0.00031

Br11 moved by -0.00057 -0.00645 0.01353
Cu1 -0.00041 -0.00116 -0.00044
Cu2 -0.00008 0.00164 -0.00319
Cr1 -0.00055 -0.00056 -0.00026
Cr2 0.00091 0.00064 -0.00049
Cr3 -0.00099 0.00398 0.04694
Cr4 -0.00105 -0.00011 -0.00030
Zn1 0.03505 -0.02575 0.01646
Zn2 0.00323 -0.00023 -0.00068
Br1 -0.00061 -0.00062 0.00159
Br2 0.00004 -0.00136 0.00163
Br3 -0.00349 0.00095 0.00487
Br4 0.00236 -0.00284 0.00216
Br5 0.00448 0.00045 0.01099
Br6 -0.00398 -0.00053 -0.00004
Br7 0.00074 0.00070 -0.00053
Br8 0.00036 -0.00050 -0.00020
Br9 -0.00086 -0.00012 -0.00172
Br10 -0.00019 -0.00036 0.00010
Br11 -0.03414 0.02861 -0.08899
Br12 -0.00024 0.00023 -0.00202
Br13 -0.00122 -0.00018 0.00079
Br14 0.00047 -0.00033 -0.00012
Br15 -0.00187 0.00307 0.00192
Br16 -0.00262 -0.00317 0.00965
I1 0.00086 -0.00233 0.00015
I2 0.00183 -0.00001 0.00182
I3 0.00116 0.00052 -0.00043
I4 0.00080 -0.00063 0.00036

Br11 moved by 0.00057 0.00645 -0.01353
Cu1 -0.00095 -0.00185 -0.00108
Cu2 0.00032 -0.00007 -0.00199
Cr1 -0.00093 0.00047 0.00201
Cr2 0.00116 -0.00157 0.00079
Cr3 -0.00139 -0.00077 -0.04592
Cr4 -0.00032 0.00034 -0.00097
Zn1 -0.03569 0.02270 -0.01404
Zn2 0.00025 0.00147 -0.00262
Br1 -0.00049 -0.00096 0.00213
Br2 -0.00196 -0.00036 0.00004
Br3 0.00278 0.00038 -0.00402
Br4 -0.00099 0.00812 -0.00090
Br5 -0.00561 -0.00080 -0.00992
Br6 -0.00014 -0.00020 -0.00095
Br7 0.00020 0.00079 -0.00058
Br8 0.00110 0.00034 -0.00074
Br9 -0.00090 -0.00097 0.00028
Br10 -0.00024 -0.00020 -0.00031
Br11 0.03429 -0.02841 0.08722
Br12 0.00307 -0.00137 -0.00039
Br13 -0.00102 0.00003 0.00045
Br14 0.00030 -0.00104 -0.00036
Br15 0.00068 -0.00160 -0.00220
Br16 0.00353 0.00344 -0.00687
I1 -0.00178 0.00245 -0.00120
I2 0.00277 0.00019 0.00144
I3 0.00074 0.00030 0.00058
I4 0.00123 -0.00086 0.00011

Br12 moved by 0.01500 0.00006 0.00006
Cu1 0.00149 0.00248 -0.00183
Cu2 0.00015 0.00123 -0.00285
Cr1 0.00038 0.00076 0.00219
Cr2 0.00095 -0.00041 -0.00041
Cr3 0.05543 -0.01603 0.01219
Cr4 -0.00046 -0.00009 -0.00095
Zn1 -0.00177 -0.00058 0.00249
Zn2 0.00445 0.00489 0.00948
Br1 -0.00088 0.00043 0.00292
Br2 -0.00086 -0.00109 0.00093
Br3 -0.00006 0.00036 0.00032
Br4 0.00060 0.00254 0.00076
Br5 0.00851 -0.00036 -0.00062
Br6 -0.00152 0.00040 -0.00013
Br7 0.00049 0.00109 -0.00078
Br8 0.00091 -0.00014 0.00043
Br9 0.01011 0.00156 -0.00011
Br10 -0.00024 -0.00038 0.00013
Br11 0.00397 -0.00255 -0.00254
Br12 -0.08982 0.01146 -0.02379
Br13 -0.00112 -0.00008 0.00085
Br14 0.00020 -0.00059 -0.00019
Br15 0.00266 -0.00068 0.00541
Br16 0.00049 -0.00174 0.00191
I1 0.00043 0.00095 -0.00216
I2 0.00373 -0.00156 -0.00452
I3 0.00102 0.00035 -0.00012
I4 0.00076 -0.00223 0.00099

Br12 moved by -0.01500 -0.00006 -0.00006
Cu1 -0.00282 -0.00531 0.00027
Cu2 0.00011 0.00037 -0.00235
Cr1 -0.00187 -0.00085 -0.00038
Cr2 0.00112 -0.00050 0.00073
Cr3 -0.05395 0.01676 -0.01273
Cr4 -0.00092 0.00033 -0.00032
Zn1 -0.00005 -0.00192 0.00000
Zn2 -0.00111 -0.00372 -0.01294
Br1 -0.00026 -0.00207 0.00079
Br2 -0.00101 -0.00064 0.00078
Br3 -0.00074 0.00100 0.00065
Br4 0.00075 0.00279 0.00052
Br5 -0.00983 -0.00021 0.00159
Br6 -0.00254 -0.00115 -0.00088
Br7 0.00046 0.00039 -0.00033
Br8 0.00053 -0.00004 -0.00138
Br9 -0.01154 -0.00251 -0.00124
Br10 -0.00018 -0.00019 -0.00034
Br11 -0.00281 0.00288 0.00343
Br12 0.08884 -0.01082 0.02064
Br13 -0.00113 -0.00006 0.00039
Br14 0.00057 -0.00080 -0.00030
Br15 -0.00385 0.00209 -0.00578
Br16 0.00050 0.00215 0.00057
I1 -0.00132 -0.00089 0.00110
I2 0.00090 0.00174 0.00779
I3 0.00088 0.00047 0.00026
I4 0.00129 0.00071 -0.00052

Br12 moved by -0.00087 0.01497 -0.00004
Cu1 -0.00101 -0.00074 -0.00086
Cu2 0.00052 -0.00094 -0.00169
Cr1 -0.00099 -0.00047 -0.00041
Cr2 0.00111 -0.00047 0.00021
Cr3 -0.01783 0.01762 -0.00432
Cr4 -0.00053 0.00040 0.00000
Zn1 0.00004 -0.00257 0.00059
Zn2 0.00171 0.00955 0.01485
Br1 0.00291 0.00883 0.00588
Br2 -0.00100 -0.00086 0.00074
Br3 -0.00060 0.00075 0.00053
Br4 0.00100 0.00339 0.00049
Br5 -0.00105 0.00177 -0.00047
Br6 -0.00145 0.00286 0.00353
Br7 0.00036 0.00078 -0.00042
Br8 0.00054 -0.00009 -0.00064
Br9 0.00622 -0.00101 0.00007
Br10 -0.00023 -0.00017 -0.00014
Br11 -0.00322 0.00231 0.00231
Br12 0.01752 -0.05425 -0.01788
Br13 -0.00117 -0.00024 0.00040
Br14 0.00045 -0.00068 -0.00035
Br15 -0.00093 -0.00094 -0.00100
Br16 -0.00531 0.00685 -0.00187
I1 0.00079 0.00173 -0.00343
I2 0.00163 0.00079 0.00553
I3 0.00141 0.00041 0.00026
I4 -0.00087 0.00542 -0.00191

Br12 moved by 0.00087 -0.01497 0.00004
Cu1 -0.00017 -0.00205 -0.00072
Cu2 -0.00031 0.00247 -0.00350
Cr1 -0.00050 0.00038 0.00222
Cr2 0.00096 -0.00044 0.00009
Cr3 0.01632 -0.01542 0.00293
Cr4 -0.00084 -0.00016 -0.00126
Zn1 -0.00189 0.00005 0.00187
Zn2 0.00181 -0.00829 -0.01757
Br1 -0.00394 -0.01022 -0.00203
Br2 -0.00087 -0.00086 0.00098
Br3 -0.00021 0.00061 0.00043
Br4 0.00035 0.00196 0.00079
Br5 -0.00020 -0.00214 0.00138
Br6 -0.00265 -0.00369 -0.00466
Br7 0.00060 0.00071 -0.00069
Br8 0.00090 -0.00009 -0.00029
Br9 -0.00797 -0.00003 -0.00144
Br10 -0.00017 -0.00039 -0.00007
Br11 0.00440 -0.00193 -0.00138
Br12 -0.01574 0.05301 0.01499
Br13 -0.00108 0.00010 0.00083
Br14 0.00032 -0.00071 -0.00013
Br15 -0.00032 0.00240 0.00055
Br16 0.00655 -0.00668 0.00447
I1 -0.00166 -0.00166 0.00234
I2 0.00299 -0.00063 -0.00230
I3 0.00049 0.00041 -0.00012
I4 0.00281 -0.00670 0.00230

Br12 moved by -0.00057 -0.00645 0.01353
Cu1 0.00085 0.00126 -0.00073
Cu2 -0.00041 0.00074 -0.00271
Cr1 -0.00162 -0.00001 -0.00153
Cr2 0.00097 -0.00081 0.00012
Cr3 0.01608 -0.00933 0.01602
Cr4 -0.00121 0.00047 -0.00149
Zn1 -0.00086 -0.00113 0.00206
Zn2 0.00364 0.01291 0.02755
Br1 -0.00026 -0.00032 0.00106
Br2 -0.00099 -0.00089 0.00070
Br3 -0.00040 0.00094 0.00065
Br4 0.00054 0.00247 0.00059
Br5 -0.00200 -0.00186 -0.00049
Br6 -0.00170 0.00110 0.00177
Br7 0.00084 0.00037 -0.00024
Br8 0.00121 -0.00017 0.00036
Br9 -0.00604 -0.00064 -0.00171
Br10 -0.00024 -0.00020 -0.00008
Br11 -0.00304 0.00235 0.00023
Br12 -0.02007 0.00512 -0.06975
Br13 -0.00108 0.00015 0.00073
Br14 0.00040 -0.00096 -0.00022
Br15 0.01042 -0.00217 0.00982
Br16 0.00438 -0.00404 0.00275
I1 -0.00245 -0.00292 0.00388
I2 -0.00032 0.00232 0.00868
I3 0.00094 0.00045 -0.00012
I4 0.00242 -0.00518 0.00209

Br12 moved by 0.00057 0.00645 -0.01353
Cu1 -0.00216 -0.00421 -0.00078
Cu2 0.00065 0.00082 -0.00250
Cr1 0.00014 -0.00008 0.00334
Cr2 0.00109 -0.00011 0.00019
Cr3 -0.01799 0.01172 -0.01762
Cr4 -0.00016 -0.00023 0.00024
Zn1 -0.00098 -0.00138 0.00039
Zn2 -0.00002 -0.01066 -0.02959
Br1 -0.00088 -0.00132 0.00267
Br2 -0.00088 -0.00084 0.00101
Br3 -0.00040 0.00042 0.00032
Br4 0.00082 0.00287 0.00069
Br5 0.00074 0.00146 0.00138
Br6 -0.00236 -0.00185 -0.00278
Br7 0.00012 0.00111 -0.00087
Br8 0.00020 0.00000 -0.00134
Br9 0.00425 -0.00040 0.00035
Br10 -0.00018 -0.00036 -0.00012
Br11 0.00417 -0.00199 0.00072
Br12 0.02220 -0.00727 0.06613
Br13 -0.00116 -0.00029 0.00050
Br14 0.00037 -0.00042 -0.00027
Br15 -0.01134 0.00355 -0.00996
Br16 -0.00327 0.00432 -0.00025
I1 0.00165 0.00308 -0.00509
I2 0.00486 -0.00210 -0.00536
I3 0.00096 0.00038 0.00027
I4 -0.00043 0.00378 -0.00166

Br13 moved by 0.01500 0.00006 0.00006
Cu1 -0.00018 -0.00175 -0.00120
Cu2 0.00021 0.00079 -0.00291
Cr1 0.00096 -0.00082 0.00068
Cr2 0.02346 0.01882 -0.00766
Cr3 -0.00090 0.00134 -0.00059
Cr4 0.00921 -0.00071 -0.00692
Zn1 -0.00085 -0.00120 0.00158
Zn2 0.00136 0.00045 -0.00149
Br1 -0.00050 -0.00071 0.00203
Br2 -0.00190 -0.00305 0.00150
Br3 -0.00098 0.00379 -0.00020
Br4 0.00074 0.00267 0.00064
Br5 -0.00040 -0.00038 0.00107
Br6 -0.00213 -0.00036 -0.00045
Br7 0.00119 -0.00092 -0.00338
Br8 0.00202 0.00253 -0.00613
Br9 -0.00078 -0.00064 -0.00062
Br10 -0.00022 0.00134 0.00135
Br11 0.00048 0.00019 0.00036
Br12 0.00141 -0.00061 -0.00116
Br13 -0.04691 -0.02561 0.01449
Br14 0.00028 0.00173 0.00143
Br15 0.00007 0.00117 -0.00054
Br16 0.00075 0.00006 0.00058
I1 0.00020 0.00072 0.00437
I2 0.00237 -0.00042 0.00187
I3 0.01113 0.00255 0.00089
I4 -0.00011 -0.00099 0.00043

Br13 moved by -0.01500 -0.00006 -0.00006
Cu1 -0.00116 -0.00125 -0.00032
Cu2 0.00004 0.00077 -0.00229
Cr1 -0.00244 0.00075 0.00112
Cr2 -0.02179 -0.02069 0.00816
Cr3 -0.00129 0.00107 -0.00092
Cr4 -0.01047 0.00089 0.00543
Zn1 -0.00098 -0.00132 0.00089
Zn2 0.00210 0.00079 -0.00183
Br1 -0.00061 -0.00088 0.00169
Br2 0.00007 0.00131 0.00022
Br3 0.00018 -0.00246 0.00118
Br4 0.00062 0.00266 0.00064
Br5 -0.00086 -0.00001 -0.00019
Br6 -0.00194 -0.00039 -0.00056
Br7 -0.00028 0.00246 0.00232
Br8 -0.00056 -0.00274 0.00524
Br9 -0.00097 -0.00040 -0.00074
Br10 -0.00020 -0.00190 -0.00157
Br11 0.00063 0.00019 0.00059
Br12 0.00140 -0.00052 -0.00120
Br13 0.04500 0.02667 -0.01341
Br14 0.00047 -0.00309 -0.00190
Br15 -0.00120 0.00026 0.00014
Br16 0.00031 0.00033 0.00190
I1 -0.00107 -0.00067 -0.00533
I2 0.00224 0.00058 0.00140
I3 -0.00937 -0.00192 -0.00073
I4 0.00214 -0.00049 0.00005

Br13 moved by -0.00087 0.01497 -0.00004
Cu1 -0.00121 -0.00131 -0.00119
Cu2 -0.00019 0.00080 -0.00319
Cr1 -0.00023 -0.00271 0.00148
Cr2 0.01873 0.03706 -0.00976
Cr3 -0.00120 0.00153 -0.00042
Cr4 -0.00108 0.01169 0.01097
Zn1 -0.00098 -0.00157 0.00141
Zn2 0.00189 0.00093 -0.00186
Br1 -0.00007 -0.00111 0.00254
Br2 0.00017 0.00525 -0.00076
Br3 0.00123 0.00436 -0.00075
Br4 0.00080 0.00281 0.00077
Br5 -0.00063 -0.00012 0.00033
Br6 -0.00203 -0.00032 -0.00055
Br7 -0.00127 0.00374 0.00157
Br8 0.00343 0.00101 -0.00508
Br9 -0.00069 -0.00069 -0.00062
Br10 0.00253 0.00429 0.00386
Br11 0.00058 0.00013 0.00034
Br12 0.00139 -0.00074 -0.00102
Br13 -0.02343 -0.07304 -0.00180
Br14 0.00102 0.00416 0.00254
Br15 0.00023 0.00107 -0.00055
Br16 0.00042 0.00021 0.00166
I1 -0.00095 -0.00004 -0.00157
I2 0.00124 0.00366 0.00076
I3 -0.00003 0.00072 0.00022
I4 0.00034 -0.00177 0.00070

Br13 moved by 0.00087 -0.01497 0.00004
Cu1 -0.00015 -0.00170 -0.00032
Cu2 0.00043 0.00077 -0.00200
Cr1 -0.00124 0.00264 0.00032
Cr2 -0.01831 -0.04040 0.01067
Cr3 -0.00098 0.00089 -0.00108
Cr4 -0.00030 -0.01130 -0.01196
Zn1 -0.00085 -0.00095 0.00106
Zn2 0.00158 0.00032 -0.00146
Br1 -0.00104 -0.00047 0.00119
Br2 -0.00205 -0.00720 0.00254
Br3 -0.00210 -0.00308 0.00175
Br4 0.00056 0.00252 0.00052
Br5 -0.00061 -0.00027 0.00057
Br6 -0.00203 -0.00043 -0.00046
Br7 0.00218 -0.00223 -0.00262
Br8 -0.00199 -0.00116 0.00410
Br9 -0.00106 -0.00034 -0.00075
Br10 -0.00303 -0.00498 -0.00416
Br11 0.00054 0.00026 0.00062
Br12 0.00142 -0.00040 -0.00134
Br13 0.02296 0.07519 0.00208
Br14 -0.00021 -0.00542 -0.00291
Br15 -0.00137 0.00036 0.00015
Br16 0.00062 0.00018 0.00084
I1 0.00007 0.00009 0.00048
I2 0.00332 -0.00333 0.00246
I3 0.00197 0.00016 -0.00008
I4 0.00169 0.00027 -0.00018

Br13 moved by -0.00057 -0.00645 0.01353
Cu1 -0.00088 -0.00126 -0.00121
Cu2 -0.00034 0.00063 -0.00299
Cr1 -0.00140 0.00044 0.00106
Cr2 -0.01720 -0.03171 0.01974
Cr3 -0.00150 0.00166 -0.00078
Cr4 -0.00564 0.00571 0.04784
Zn1 -0.00086 -0.00174 0.00092
Zn2 0.00207 0.00139 -0.00209
Br1 -0.00007 -0.00131 0.00267
Br2 -0.00156 -0.00398 0.00154
Br3 -0.00101 -0.00100 -0.00031
Br4 0.00073 0.00289 0.00049
Br5 0.00041 -0.00033 0.00154
Br6 -0.00195 -0.00038 -0.00065
Br7 0.00005 0.00096 -0.00106
Br8 -0.00569 -0.00505 0.01095
Br9 -0.00083 -0.00076 -0.00058
Br10 0.00275 0.00372 0.00156
Br11 0.00066 0.00017 0.00068
Br12 0.00161 -0.00067 -0.00121
Br13 0.02530 0.03241 -0.08468
Br14 0.00075 -0.00199 -0.00216
Br15 -0.00112 0.00023 0.00025
Br16 -0.00040 0.00029 0.00216
I1 0.00085 0.00070 0.00397
I2 0.00282 -0.00249 0.00225
I3 0.00193 0.00083 -0.00022
I4 0.00052 0.00065 0.00032

Br13 moved by 0.00057 0.00645 -0.01353
Cu1 -0.00047 -0.00174 -0.00030
Cu2 0.00058 0.00095 -0.00221
Cr1 -0.00009 -0.00053 0.00073
Cr2 0.01848 0.02968 -0.01933
Cr3 -0.00067 0.00074 -0.00072
Cr4 0.00403 -0.00457 -0.04716
Zn1 -0.00098 -0.00077 0.00156
Zn2 0.00139 -0.00015 -0.00122
Br1 -0.00105 -0.00027 0.00105
Br2 -0.00029 0.00219 0.00017
Br3 0.00018 0.00231 0.00127
Br4 0.00062 0.00244 0.00079
Br5 -0.00171 -0.00005 -0.00071
Br6 -0.00210 -0.00037 -0.00037
Br7 0.00092 0.00049 -0.00008
Br8 0.00689 0.00473 -0.01149
Br9 -0.00092 -0.00027 -0.00079
Br10 -0.00317 -0.00427 -0.00175
Br11 0.00045 0.00022 0.00026
Br12 0.00119 -0.00046 -0.00115
Br13 -0.02636 -0.03223 0.08351
Br14 0.00002 0.00058 0.00164
Br15 -0.00002 0.00120 -0.00065
Br16 0.00149 0.00010 0.00030
I1 -0.00168 -0.00063 -0.00492
I2 0.00176 0.00274 0.00101
I3 -0.00001 0.00003 0.00035
I4 0.00151 -0.00210 0.00023

Br14 moved by 0.01500 0.00006 0.00006
Cu1 -0.00061 -0.00146 -0.00101
Cu2 0.00006 0.00078 -0.00300
Cr1 0.05009 -0.01861 0.00741
Cr2 0.00265 0.00040 -0.00060
Cr3 -0.00079 0.00162 -0.00008
Cr4 0.02521 0.02118 -0.00625
Zn1 -0.00197 -0.00163 0.00110
Zn2 0.00260 0.00038 -0.00089
Br1 -0.00060 -0.00077 0.00195
Br2 -0.00303 -0.00075 0.00074
Br3 0.00114 -0.00175 0.00095
Br4 0.00075 0.00270 0.00100
Br5 -0.00036 -0.00024 0.00056
Br6 0.00113 -0.00288 -0.00321
Br7 0.01273 0.00321 -0.00109
Br8 0.00009 0.00161 -0.00046
Br9 -0.00069 -0.00030 -0.00073
Br10 -0.00013 -0.00032 0.00011
Br11 0.00082 0.00017 0.00057
Br12 0.00122 -0.00051 -0.00114
Br13 -0.00119 0.00058 0.00131
Br14 -0.09602 0.00287 -0.00137
Br15 -0.00024 0.00006 -0.00296
Br16 0.00054 0.00001 0.00130
I1 -0.00004 -0.00522 0.00192
I2 0.00435 -0.00142 0.00494
I3 0.00061 0.00008 0.00043
I4 0.00170 0.00023 -0.00150

Br14 moved by -0.01500 -0.00006 -0.00006
Cu1 -0.00074 -0.00155 -0.00051
Cu2 0.00018 0.00080 -0.00219
Cr1 -0.05444 0.02035 -0.00615
Cr2 -0.00060 -0.00135 0.00091
Cr3 -0.00139 0.00080 -0.00142
Cr4 -0.02701 -0.02185 0.00522
Zn1 0.00012 -0.00089 0.00137
Zn2 0.00087 0.00087 -0.00242
Br1 -0.00051 -0.00082 0.00177
Br2 0.00120 -0.00101 0.00098
Br3 -0.00199 0.00321 -0.00002
Br4 0.00061 0.00263 0.00029
Br5 -0.00089 -0.00015 0.00033
Br6 -0.00520 0.00219 0.00224
Br7 -0.01218 -0.00182 -0.00001
Br8 0.00136 -0.00182 -0.00046
Br9 -0.00106 -0.00073 -0.00064
Br10 -0.00029 -0.00024 -0.00032
Br11 0.00030 0.00022 0.00037
Br12 0.00159 -0.00062 -0.00121
Br13 -0.00102 -0.00069 -0.00007
Br14 0.10045 -0.00519 0.00119
Br15 -0.00092 0.00134 0.00255
Br16 0.00051 0.00038 0.00119
I1 -0.00084 0.00527 -0.00295
I2 0.00024 0.00162 -0.00172
I3 0.00129 0.00075 -0.00028
I4 0.00034 -0.00171 0.00195

Br14 moved by -0.00087 0.01497 -0.00004
Cu1 -0.00026 -0.00187 0.00004
Cu2 0.00013 0.00096 -0.00251
Cr1 -0.02296 0.02291 -0.00357
Cr2 0.00132 -0.00391 -0.00027
Cr3 -0.00095 0.00091 -0.00088
Cr4 0.01524 0.03322 -0.00754
Zn1 0.00017 -0.00031 0.00063
Zn2 0.00098 0.00016 -0.00034
Br1 -0.00053 -0.00042 0.00127
Br2 -0.00483 0.00513 -0.00086
Br3 -0.00300 0.00229 0.00001
Br4 0.00045 0.00233 0.00077
Br5 -0.00091 -0.00030 0.00053
Br6 -0.00696 0.00180 0.00265
Br7 0.00302 -0.00001 -0.00036
Br8 0.00356 0.00360 -0.00028
Br9 -0.00099 -0.00013 -0.00089
Br10 -0.00024 -0.00004 0.00029
Br11 0.00044 0.00089 0.00120
Br12 0.00153 -0.00055 -0.00147
Br13 0.00123 0.00477 0.00160
Br14 0.01180 -0.08066 0.01361
Br15 -0.00093 0.00089 0.00033
Br16 0.00053 -0.00001 0.00126
I1 -0.00266 0.00701 -0.00338
I2 0.00186 0.00013 0.00049
I3 0.00090 0.00074 -0.00047
I4 0.00205 0.00047 -0.00185

Br14 moved by 0.00087 -0.01497 0.00004
Cu1 -0.00110 -0.00113 -0.00155
Cu2 0.00011 0.00061 -0.00268
Cr1 0.02025 -0.02230 0.00513
Cr2 0.00077 0.00298 0.00057
Cr3 -0.00123 0.00151 -0.00064
Cr4 -0.01812 -0.03539 0.00697
Zn1 -0.00199 -0.00219 0.00184
Zn2 0.00247 0.00110 -0.00297
Br1 -0.00058 -0.00117 0.00245
Br2 0.00283 -0.00664 0.00250
Br3 0.00211 -0.00088 0.00094
Br4 0.00090 0.00300 0.00051
Br5 -0.00035 -0.00009 0.00036
Br6 0.00282 -0.00253 -0.00361
Br7 -0.00196 0.00149 -0.00074
Br8 -0.00217 -0.00383 -0.00064
Br9 -0.00076 -0.00091 -0.00048
Br10 -0.00018 -0.00052 -0.00050
Br11 0.00068 -0.00048 -0.00022
Br12 0.00129 -0.00058 -0.00089
Br13 -0.00354 -0.00501 -0.00039
Br14 -0.00811 0.08107 -0.01464
Br15 -0.00023 0.00053 -0.00069
Br16 0.00052 0.00041 0.00124
I1 0.00183 -0.00721 0.00243
I2 0.00279 0.00002 0.00280
I3 0.00100 0.00008 0.00061
I4 -0.00004 -0.00192 0.00230

Br14 moved by -0.00057 -0.00645 0.01353
Cu1 -0.00115 -0.00116 -0.00140
Cu2 0.00011 0.00067 -0.00260
Cr1 0.01054 -0.01157 0.01263
Cr2 0.00035 0.00151 0.00113
Cr3 -0.00151 0.00127 -0.00101
Cr4 -0.01354 -0.02142 0.01337
Zn1 -0.00105 -0.00138 0.00156
Zn2 0.00237 0.00109 -0.00247
Br1 -0.00060 -0.00095 0.00210
Br2 0.00174 -0.00489 0.00174
Br3 0.00140 -0.00063 -0.00057
Br4 0.00082 0.00287 0.00050
Br5 -0.00062 -0.00018 0.00047
Br6 -0.00460 0.00168 0.00010
Br7 -0.00188 0.00095 -0.00158
Br8 -0.00109 -0.00298 -0.00189
Br9 -0.00078 -0.00086 -0.00051
Br10 -0.00013 -0.00040 -0.00041
Br11 0.00050 0.00033 0.00048
Br12 0.00142 -0.00067 -0.00108
Br13 -0.00064 0.00034 -0.00048
Br14 0.00181 0.04702 -0.03873
Br15 -0.00159 0.00132 0.00280
Br16 0.00052 0.00033 0.00109
I1 0.00126 -0.00514 0.00107
I2 0.00778 -0.00188 0.00710
I3 0.00102 0.00020 0.00043
I4 -0.00246 -0.00546 0.00618

Br14 moved by 0.00057 0.00645 -0.01353
Cu1 -0.00021 -0.00185 -0.00011
Cu2 0.00013 0.00090 -0.00259
Cr1 -0.01224 0.01164 -0.01083
Cr2 0.00174 -0.00244 -0.00082
Cr3 -0.00067 0.00114 -0.00049
Cr4 0.01151 0.02054 -0.01442
Zn1 -0.00078 -0.00113 0.00092
Zn2 0.00109 0.00017 -0.00087
Br1 -0.00051 -0.00064 0.00163
Br2 -0.00368 0.00327 -0.00004
Br3 -0.00224 0.00202 0.00154
Br4 0.00054 0.00246 0.00079
Br5 -0.00064 -0.00021 0.00042
Br6 0.00055 -0.00240 -0.00109
Br7 0.00290 0.00052 0.00046
Br8 0.00251 0.00279 0.00094
Br9 -0.00097 -0.00018 -0.00085
Br10 -0.00029 -0.00016 0.00020
Br11 0.00061 0.00005 0.00045
Br12 0.00140 -0.00046 -0.00128
Br13 -0.00158 -0.00045 0.00170
Br14 0.00006 -0.04729 0.03807
Br15 0.00047 0.00007 -0.00326
Br16 0.00054 0.00006 0.00141
I1 -0.00211 0.00506 -0.00209
I2 -0.00335 0.00209 -0.00399
I3 0.00088 0.00062 -0.00029
I4 0.00433 0.00381 -0.00549

Br15 moved by 0.01500 0.00006 0.00006
Cu1 -0.00001 -0.00135 -0.00126
Cu2 0.00019 0.00157 -0.00252
Cr1 -0.00009 0.00052 0.00226
Cr2 0.00045 -0.00080 0.00004
Cr3 0.01135 -0.00011 0.00021
Cr4 -0.00039 0.00019 -0.00074
Zn1 -0.00117 -0.00073 0.00186
Zn2 0.04430 -0.03343 0.01563
Br1 0.00027 -0.00418 0.00373
Br2 -0.00074 -0.00110 0.00092
Br3 -0.00019 0.00037 0.00015
Br4 0.00055 0.00240 0.00073
Br5 0.00251 -0.00322 -0.00443
Br6 -0.00177 -0.00048 -0.00101
Br7 0.00051 0.00074 -0.00024
Br8 0.00064 -0.00006 -0.00036
Br9 -0.00002 0.00118 -0.00446
Br10 -0.00024 -0.00027 -0.00013
Br11 -0.00054 -0.00027 -0.00119
Br12 0.00461 -0.00064 0.01093
Br13 -0.00050 0.00076 0.00044
Br14 0.00071 -0.00102 -0.00150
Br15 -0.08151 0.04039 -0.02345
Br16 -0.00015 0.00204 0.00352
I1 -0.00045 -0.00005 -0.00050
I2 0.01911 0.00009 0.00041
I3 0.00165 -0.00182 0.00079
I4 0.00094 -0.00070 0.00016

Br15 moved by -0.01500 -0.00006 -0.00006
Cu1 -0.00134 -0.00165 -0.00027
Cu2 0.00006 0.00001 -0.00268
Cr1 -0.00139 -0.00060 -0.00048
Cr2 0.00162 -0.00012 0.00027
Cr3 -0.01347 0.00257 -0.00153
Cr4 -0.00099 0.00006 -0.00052
Zn1 -0.00063 -0.00179 0.00062
Zn2 -0.04292 0.03709 -0.02014
Br1 -0.00136 0.00257 -0.00001
Br2 -0.00113 -0.00062 0.00078
Br3 -0.00062 0.00100 0.00083
Br4 0.00081 0.00294 0.00055
Br5 -0.00367 0.00273 0.00518
Br6 -0.00229 -0.00027 0.00000
Br7 0.00045 0.00074 -0.00086
Br8 0.00080 -0.00012 -0.00057
Br9 -0.00175 -0.00220 0.00306
Br10 -0.00018 -0.00029 -0.00008
Br11 0.00164 0.00066 0.00213
Br12 -0.00184 -0.00046 -0.01345
Br13 -0.00177 -0.00092 0.00081
Br14 0.00004 -0.00036 0.00104
Br15 0.08218 -0.04153 0.02429
Br16 0.00122 -0.00162 -0.00098
I1 -0.00043 0.00010 -0.00054
I2 -0.01433 0.00026 0.00289
I3 0.00023 0.00263 -0.00064
I4 0.00108 -0.00079 0.00031

Br15 moved by -0.00087 0.01497 -0.00004
Cu1 -0.00113 -0.00126 0.00049
Cu2 -0.00011 -0.00076 -0.00210
Cr1 -0.00043 -0.00066 0.00024
Cr2 0.00161 0.00000 0.00003
Cr3 -0.00346 0.01418 0.00379
Cr4 -0.00057 0.00031 -0.00036
Zn1 -0.00030 -0.00225 0.00082
Zn2 -0.03759 0.02980 -0.01546
Br1 -0.00222 0.01034 -0.00363
Br2 -0.00123 -0.00077 0.00074
Br3 -0.00068 0.00111 0.00078
Br4 0.00079 0.00318 0.00041
Br5 -0.00312 0.00166 0.00344
Br6 -0.00238 -0.00023 -0.00007
Br7 0.00035 0.00087 -0.00067
Br8 0.00076 -0.00019 -0.00056
Br9 0.00091 -0.00037 -0.00504
Br10 -0.00009 -0.00031 -0.00001
Br11 0.00016 -0.00022 0.00291
Br12 -0.00016 -0.00233 -0.00595
Br13 -0.00071 0.00026 0.00029
Br14 -0.00028 -0.00053 0.00056
Br15 0.04633 -0.06804 0.01179
Br16 0.00194 0.00898 0.00827
I1 -0.00043 0.00008 -0.00034
I2 0.00218 0.00177 0.00120
I3 -0.00128 0.00628 -0.00212
I4 0.00114 -0.00089 0.00056

Br15 moved by 0.00087 -0.01497 0.00004
Cu1 -0.00023 -0.00173 -0.00201
Cu2 0.00034 0.00232 -0.00310
Cr1 -0.00104 0.00057 0.00157
Cr2 0.00044 -0.00093 0.00028
Cr3 0.00130 -0.01181 -0.00530
Cr4 -0.00081 -0.00006 -0.00090
Zn1 -0.00152 -0.00027 0.00166
Zn2 0.03901 -0.02768 0.01130
Br1 0.00107 -0.01166 0.00725
Br2 -0.00063 -0.00097 0.00097
Br3 -0.00012 0.00026 0.00020
Br4 0.00057 0.00216 0.00087
Br5 0.00191 -0.00206 -0.00261
Br6 -0.00168 -0.00052 -0.00095
Br7 0.00061 0.00061 -0.00044
Br8 0.00068 0.00001 -0.00037
Br9 -0.00262 -0.00065 0.00363
Br10 -0.00034 -0.00025 -0.00021
Br11 0.00094 0.00062 -0.00197
Br12 0.00297 0.00118 0.00366
Br13 -0.00155 -0.00041 0.00095
Br14 0.00103 -0.00086 -0.00103
Br15 -0.04549 0.06886 -0.01108
Br16 -0.00096 -0.00882 -0.00601
I1 -0.00045 -0.00002 -0.00070
I2 0.00242 -0.00163 0.00205
I3 0.00328 -0.00570 0.00237
I4 0.00088 -0.00059 -0.00009

Br15 moved by -0.00057 -0.00645 0.01353
Cu1 -0.00084 -0.00062 -0.00139
Cu2 0.00045 0.00106 -0.00211
Cr1 -0.00054 -0.00056 -0.00014
Cr2 0.00039 -0.00065 0.00040
Cr3 -0.00146 0.00221 0.04252
Cr4 -0.00082 0.00107 -0.00125
Zn1 0.00071 -0.00219 0.00215
Zn2 0.03763 -0.02686 0.01538
Br1 0.00098 -0.00653 0.00319
Br2 -0.00043 -0.00101 0.00094
Br3 -0.00061 0.00070 0.00071
Br4 0.00062 0.00286 0.00035
Br5 -0.00225 0.00064 -0.00037
Br6 -0.00248 -0.00023 0.00006
Br7 0.00146 0.00026 0.00024
Br8 0.00062 -0.00011 -0.00020
Br9 -0.00369 -0.00331 0.00615
Br10 -0.00045 -0.00017 -0.00022
Br11 -0.00083 0.00257 0.00251
Br12 0.00681 -0.00020 0.00993
Br13 -0.00166 -0.00061 0.00106
Br14 -0.00189 -0.00040 0.00262
Br15 -0.03581 0.03644 -0.08512
Br16 0.00066 0.00092 0.00032
I1 -0.00026 0.00012 -0.00102
I2 -0.00038 -0.00059 0.00158
I3 0.00313 -0.00406 0.00149
I4 0.00091 -0.00074 0.00025

Br15 moved by 0.00057 0.00645 -0.01353
Cu1 -0.00052 -0.00238 -0.00015
Cu2 -0.00021 0.00052 -0.00308
Cr1 -0.00095 0.00048 0.00197
Cr2 0.00166 -0.00026 -0.00009
Cr3 -0.00047 -0.00053 -0.04653
Cr4 -0.00056 -0.00083 -0.00001
Zn1 -0.00256 -0.00031 0.00031
Zn2 -0.03551 0.02884 -0.01871
Br1 -0.00211 0.00501 0.00056
Br2 -0.00143 -0.00073 0.00078
Br3 -0.00020 0.00065 0.00026
Br4 0.00073 0.00247 0.00094
Br5 0.00099 -0.00101 0.00133
Br6 -0.00158 -0.00052 -0.00108
Br7 -0.00047 0.00122 -0.00132
Br8 0.00082 -0.00007 -0.00073
Br9 0.00205 0.00237 -0.00775
Br10 0.00002 -0.00039 0.00000
Br11 0.00197 -0.00223 -0.00166
Br12 -0.00413 -0.00096 -0.01249
Br13 -0.00060 0.00045 0.00019
Br14 0.00258 -0.00095 -0.00302
Br15 0.03573 -0.03501 0.08749
Br16 0.00040 -0.00048 0.00225
I1 -0.00062 -0.00006 -0.00002
I2 0.00502 0.00073 0.00168
I3 -0.00117 0.00477 -0.00132
I4 0.00111 -0.00075 0.00021

Br16 moved by 0.01500 0.00006 0.00006
Cu1 0.00039 -0.00123 -0.00121
Cu2 0.04244 -0.01874 0.01017
Cr1 -0.00049 -0.00044 0.00031
Cr2 0.00058 -0.00074 0.00052
Cr3 0.02502 0.02514 -0.00523
Cr4 -0.00019 0.00038 -0.00025
Zn1 -0.00077 -0.00158 0.00169
Zn2 0.00143 0.00098 -0.00129
Br1 -0.00069 -0.00079 0.00266
Br2 -0.00079 -0.00100 0.00093
Br3 -0.00036 0.00072 0.00053
Br4 0.00744 -0.00312 -0.00655
Br5 0.01006 0.00790 -0.00130
Br6 -0.00165 0.00001 0.00070
Br7 0.00040 0.00095 -0.00070
Br8 0.00074 0.00000 -0.00041
Br9 -0.00224 0.00048 -0.00103
Br10 -0.00149 0.00009 -0.00110
Br11 0.00102 0.00206 -0.00200
Br12 0.00141 -0.00646 0.00022
Br13 -0.00090 -0.00016 -0.00045
Br14 0.00040 -0.00068 -0.00025
Br15 -0.00127 0.00217 0.00062
Br16 -0.08530 -0.00569 -0.00709
I1 -0.00033 -0.00008 -0.00072
I2 0.00226 -0.00004 0.00179
I3 0.00233 0.00013 0.00859
I4 0.00055 -0.00025 0.00088

Br16 moved by -0.01500 -0.00006 -0.00006
Cu1 -0.00176 -0.00179 -0.00030
Cu2 -0.03966 0.01869 -0.01438
Cr1 -0.00099 0.00037 0.00149
Cr2 0.00152 -0.00019 -0.00022
Cr3 -0.02702 -0.02204 0.00361
Cr4 -0.00120 -0.00015 -0.00102
Zn1 -0.00100 -0.00092 0.00075
Zn2 0.00202 0.00026 -0.00204
Br1 -0.00041 -0.00075 0.00106
Br2 -0.00109 -0.00072 0.00078
Br3 -0.00045 0.00064 0.00044
Br4 -0.00599 0.00831 0.00769
Br5 -0.01100 -0.00805 0.00217
Br6 -0.00242 -0.00077 -0.00175
Br7 0.00056 0.00053 -0.00040
Br8 0.00069 -0.00018 -0.00052
Br9 0.00049 -0.00148 -0.00035
Br10 0.00109 -0.00070 0.00095
Br11 0.00006 -0.00168 0.00293
Br12 0.00140 0.00539 -0.00259
Br13 -0.00135 0.00002 0.00171
Br14 0.00037 -0.00070 -0.00024
Br15 0.00008 -0.00079 -0.00102
Br16 0.08325 0.00690 0.00888
I1 -0.00054 0.00014 -0.00034
I2 0.00235 0.00021 0.00147
I3 -0.00049 0.00069 -0.00834
I4 0.00149 -0.00123 -0.00042

Br16 moved by -0.00087 0.01497 -0.00004
Cu1 0.00027 -0.00303 -0.00052
Cu2 -0.01636 0.01474 -0.00912
Cr1 -0.00083 -0.00008 0.00122
Cr2 0.00154 -0.00137 0.00085
Cr3 0.01665 0.04532 -0.00787
Cr4 -0.00056 0.00072 -0.00076
Zn1 -0.00148 0.00060 0.00124
Zn2 0.00212 -0.00216 -0.00156
Br1 0.00078 0.00784 -0.00011
Br2 -0.00135 -0.00025 0.00070
Br3 -0.00012 0.00105 0.00025
Br4 -0.00606 0.00656 0.00646
Br5 0.00109 -0.00100 0.00048
Br6 -0.00205 -0.00049 -0.00121
Br7 0.00055 0.00053 -0.00048
Br8 0.00071 -0.00018 -0.00077
Br9 0.00030 0.00485 -0.00245
Br10 0.00005 -0.00156 0.00066
Br11 0.00244 0.00058 -0.00274
Br12 -0.00059 0.00656 -0.00284
Br13 -0.00126 -0.00006 0.00077
Br14 0.00020 -0.00092 -0.00021
Br15 0.00127 0.00972 0.00499
Br16 -0.00194 -0.08859 0.01414
I1 -0.00012 -0.00020 -0.00043
I2 0.00214 0.00028 0.00133
I3 0.00005 0.00001 -0.00341
I4 0.00256 0.00054 0.00141

Br16 moved by 0.00087 -0.01497 0.00004
Cu1 -0.00162 0.00001 -0.00098
Cu2 0.01758 -0.01352 0.00423
Cr1 -0.00065 0.00000 0.00057
Cr2 0.00054 0.00044 -0.00055
Cr3 -0.01732 -0.03990 0.00566
Cr4 -0.00083 -0.00048 -0.00051
Zn1 -0.00036 -0.00310 0.00123
Zn2 0.00136 0.00342 -0.00175
Br1 -0.00189 -0.00970 0.00389
Br2 -0.00052 -0.00147 0.00101
Br3 -0.00068 0.00032 0.00072
Br4 0.00752 -0.00125 -0.00525
Br5 -0.00239 0.00053 0.00042
Br6 -0.00200 -0.00026 0.00020
Br7 0.00041 0.00095 -0.00063
Br8 0.00073 0.00000 -0.00016
Br9 -0.00198 -0.00574 0.00103
Br10 -0.00042 0.00100 -0.00082
Br11 -0.00132 -0.00024 0.00367
Br12 0.00334 -0.00745 0.00040
Br13 -0.00098 -0.00009 0.00045
Br14 0.00057 -0.00047 -0.00027
Br15 -0.00234 -0.00811 -0.00521
Br16 0.00030 0.08619 -0.01120
I1 -0.00075 0.00026 -0.00062
I2 0.00246 -0.00010 0.00194
I3 0.00180 0.00084 0.00354
I4 -0.00056 -0.00208 -0.00099

Br16 moved by -0.00057 -0.00645 0.01353
Cu1 -0.00145 -0.00022 -0.00082
Cu2 0.01476 -0.00954 0.00746
Cr1 -0.00060 0.00003 0.00063
Cr2 0.00047 0.00025 0.00045
Cr3 -0.01208 -0.02286 0.01231
Cr4 -0.00102 -0.00025 -0.00073
Zn1 -0.00013 -0.00298 0.00127
Zn2 0.00181 0.00267 -0.00118
Br1 -0.00139 -0.00671 0.00306
Br2 -0.00018 -0.00165 0.00095
Br3 -0.00067 0.00036 0.00066
Br4 -0.00120 0.00464 -0.00081
Br5 -0.00160 0.00048 -0.00024
Br6 -0.00168 -0.00035 0.00074
Br7 0.00050 0.00081 -0.00063
Br8 0.00066 0.00002 -0.00012
Br9 -0.00169 -0.00474 -0.00060
Br10 -0.00006 0.00031 -0.00150
Br11 -0.00408 -0.00479 0.00768
Br12 0.00286 -0.00596 -0.00040
Br13 -0.00169 0.00028 0.00171
Br14 0.00051 -0.00059 -0.00041
Br15 0.00066 0.00331 -0.00019
Br16 -0.00140 0.04856 -0.04021
I1 -0.00025 -0.00002 -0.00129
I2 0.00239 -0.00008 0.00182
I3 0.00556 -0.00067 0.01002
I4 0.00099 -0.00029 0.00037

Br16 moved by 0.00057 0.00645 -0.01353
Cu1 0.00010 -0.00279 -0.00068
Cu2 -0.01394 0.01086 -0.01258
Cr1 -0.00088 -0.00011 0.00115
Cr2 0.00161 -0.00117 -0.00013
Cr3 0.01044 0.02652 -0.01397
Cr4 -0.00037 0.00049 -0.00054
Zn1 -0.00169 0.00046 0.00119
Zn2 0.00166 -0.00141 -0.00214
Br1 0.00028 0.00501 0.00068
Br2 -0.00167 -0.00009 0.00076
Br3 -0.00014 0.00099 0.00032
Br4 0.00252 0.00072 0.00210
Br5 0.00030 -0.00093 0.00116
Br6 -0.00241 -0.00039 -0.00181
Br7 0.00046 0.00067 -0.00048
Br8 0.00078 -0.00019 -0.00080
Br9 -0.00003 0.00377 -0.00076
Br10 -0.00031 -0.00088 0.00130
Br11 0.00536 0.00538 -0.00700
Br12 -0.00007 0.00496 -0.00198
Br13 -0.00058 -0.00040 -0.00042
Br14 0.00026 -0.00080 -0.00008
Br15 -0.00185 -0.00195 -0.00020
Br16 0.00111 -0.04933 0.04282
I1 -0.00062 0.00007 0.00022
I2 0.00222 0.00026 0.00144
I3 -0.00354 0.00148 -0.00968
I4 0.00104 -0.00118 0.00012

I1 moved by 0.01500 0.00006 0.00006
Cu1 0.00281 -0.00263 -0.00618
Cu2 0.00065 0.00052 -0.00397
Cr1 -0.00004 0.00032 0.00092
Cr2 0.00231 -0.00076 -0.00023
Cr3 -0.00116 0.00023 -0.00103
Cr4 0.04041 -0.01544 0.00745
Zn1 -0.00140 -0.00199 0.00154
Zn2 0.00178 0.00090 -0.00180
Br1 -0.00122 -0.00102 0.00204
Br2 -0.00111 -0.00032 0.00115
Br3 -0.00073 0.00063 0.00055
Br4 0.00112 0.00439 0.00127
Br5 -0.00059 0.00037 0.00065
Br6 -0.00203 -0.00019 -0.00075
Br7 0.00264 0.00064 -0.00033
Br8 0.01070 -0.00016 0.00086
Br9 0.00116 -0.00148 0.00474
Br10 -0.00082 0.00020 0.00066
Br11 0.00114 -0.00110 0.00134
Br12 0.00228 0.00070 -0.00280
Br13 -0.00046 -0.00055 0.00184
Br14 0.00081 -0.00291 0.00058
Br15 -0.00059 0.00072 0.00001
Br16 0.00063 0.00052 0.00161
I1 -0.07058 0.02495 -0.00730
I2 0.00217 0.00001 0.00145
I3 0.00013 0.00066 0.00012
I4 0.00999 -0.00721 -0.00439

I1 moved by -0.01500 -0.00006 -0.00006
Cu1 -0.00408 -0.00039 0.00460
Cu2 -0.00042 0.00104 -0.00123
Cr1 -0.00146 -0.00044 0.00087
Cr2 -0.00025 -0.00019 0.00050
Cr3 -0.00102 0.00217 -0.00047
Cr4 -0.04427 0.01697 -0.00948
Zn1 -0.00043 -0.00053 0.00093
Zn2 0.00170 0.00039 -0.00151
Br1 0.00009 -0.00056 0.00177
Br2 -0.00075 -0.00139 0.00055
Br3 -0.00007 0.00074 0.00042
Br4 0.00022 0.00094 0.00001
Br5 -0.00066 -0.00076 0.00024
Br6 -0.00203 -0.00055 -0.00026
Br7 -0.00171 0.00098 -0.00081
Br8 -0.00938 -0.00011 -0.00182
Br9 -0.00295 0.00045 -0.00610
Br10 0.00039 -0.00076 -0.00085
Br11 -0.00004 0.00149 -0.00039
Br12 0.00053 -0.00184 0.00044
Br13 -0.00177 0.00040 -0.00061
Br14 0.00002 0.00150 -0.00106
Br15 -0.00057 0.00069 -0.00039
Br16 0.00042 -0.00012 0.00089
I1 0.07237 -0.02629 0.00696
I2 0.00243 0.00016 0.00182
I3 0.00177 0.00018 0.00007
I4 -0.00807 0.00584 0.00494

I1 moved by -0.00087 0.01497 -0.00004
Cu1 -0.00204 0.00307 0.00793
Cu2 0.00018 0.00099 -0.00218
Cr1 0.00027 0.00032 0.00066
Cr2 0.00079 -0.00095 0.00004
Cr3 -0.00048 0.00137 -0.00136
Cr4 -0.02056 0.01714 -0.00657
Zn1 -0.00076 -0.00067 0.00113
Zn2 0.00164 0.00074 -0.00112
Br1 -0.00078 -0.00144 0.00185
Br2 -0.00051 0.00051 0.00151
Br3 -0.00072 0.00099 0.00037
Br4 0.00223 0.00518 0.00255
Br5 -0.00068 -0.00028 0.00045
Br6 -0.00208 -0.00066 -0.00043
Br7 0.00020 0.00135 -0.00121
Br8 0.00236 0.00030 0.00035
Br9 -0.00165 -0.00074 -0.00301
Br10 -0.00008 -0.00050 -0.00036
Br11 -0.00066 0.00360 -0.00062
Br12 0.00228 0.00111 -0.00354
Br13 -0.00048 -0.00007 0.00129
Br14 -0.00497 0.00637 -0.00298
Br15 -0.00066 0.00075 -0.00008
Br16 0.00041 -0.00006 0.00106
I1 0.02983 -0.04270 -0.00242
I2 0.00248 0.00005 0.00160
I3 0.00107 0.00110 0.00083
I4 -0.00666 0.00314 0.00427

I1 moved by 0.00087 -0.01497 0.00004
Cu1 0.00070 -0.00621 -0.00946
Cu2 0.00006 0.00058 -0.00299
Cr1 -0.00174 -0.00039 0.00111
Cr2 0.00127 0.00004 0.00026
Cr3 -0.00171 0.00105 -0.00013
Cr4 0.01859 -0.01683 0.00512
Zn1 -0.00106 -0.00184 0.00135
Zn2 0.00182 0.00053 -0.00220
Br1 -0.00034 -0.00013 0.00192
Br2 -0.00138 -0.00228 0.00017
Br3 -0.00010 0.00038 0.00060
Br4 -0.00085 0.00018 -0.00123
Br5 -0.00058 -0.00010 0.00044
Br6 -0.00198 -0.00009 -0.00058
Br7 0.00073 0.00017 0.00008
Br8 -0.00088 -0.00047 -0.00128
Br9 -0.00013 -0.00028 0.00162
Br10 -0.00034 -0.00006 0.00015
Br11 0.00183 -0.00337 0.00163
Br12 0.00052 -0.00224 0.00120
Br13 -0.00175 -0.00008 -0.00004
Br14 0.00560 -0.00750 0.00237
Br15 -0.00050 0.00066 -0.00030
Br16 0.00064 0.00046 0.00143
I1 -0.02999 0.04261 0.00154
I2 0.00213 0.00012 0.00167
I3 0.00083 -0.00029 -0.00069
I4 0.00860 -0.00463 -0.00375

I1 moved by -0.00057 -0.00645 0.01353
Cu1 -0.00512 0.00465 0.02984
Cu2 -0.00050 0.00143 -0.00123
Cr1 -0.00198 0.00014 0.00092
Cr2 -0.00054 0.00088 -0.00074
Cr3 -0.00162 0.00110 -0.00004
Cr4 0.01308 -0.01081 0.00830
Zn1 -0.00065 -0.00128 0.00147
Zn2 0.00155 -0.00013 -0.00179
Br1 -0.00002 -0.00090 -0.00028
Br2 -0.00024 -0.00131 0.00110
Br3 0.00006 0.00013 0.00067
Br4 0.00112 0.00415 0.00184
Br5 -0.00073 -0.00028 0.00034
Br6 -0.00205 -0.00031 -0.00046
Br7 -0.00051 0.00056 -0.00104
Br8 -0.00026 -0.00018 -0.00108
Br9 0.00703 -0.00459 0.00818
Br10 0.00118 -0.00127 -0.00127
Br11 0.00136 -0.00227 0.00111
Br12 -0.00053 -0.00411 0.00315
Br13 0.00286 -0.00071 0.00449
Br14 0.00480 -0.00596 0.00132
Br15 -0.00052 0.00084 -0.00067
Br16 0.00040 0.00036 0.00058
I1 -0.01463 0.01409 -0.06365
I2 0.00225 0.00015 0.00165
I3 0.00139 0.00040 0.00337
I4 -0.00715 0.00521 0.00393

I1 moved by 0.00057 0.00645 -0.01353
Cu1 0.00351 -0.00699 -0.02927
Cu2 0.00076 0.00012 -0.00400
Cr1 0.00051 -0.00025 0.00089
Cr2 0.00266 -0.00182 0.00108
Cr3 -0.00058 0.00129 -0.00144
Cr4 -0.01479 0.01114 -0.00960
Zn1 -0.00117 -0.00125 0.00100
Zn2 0.00191 0.00140 -0.00153
Br1 -0.00109 -0.00066 0.00408
Br2 -0.00163 -0.00039 0.00061
Br3 -0.00087 0.00125 0.00029
Br4 0.00023 0.00119 -0.00058
Br5 -0.00053 -0.00010 0.00056
Br6 -0.00201 -0.00043 -0.00055
Br7 0.00139 0.00101 -0.00008
Br8 0.00172 -0.00001 0.00013
Br9 -0.00857 0.00345 -0.00935
Br10 -0.00164 0.00073 0.00108
Br11 -0.00023 0.00259 -0.00016
Br12 0.00328 0.00286 -0.00538
Br13 -0.00521 0.00055 -0.00340
Br14 -0.00410 0.00472 -0.00184
Br15 -0.00063 0.00056 0.00029
Br16 0.00066 0.00003 0.00192
I1 0.01437 -0.01474 0.06051
I2 0.00236 0.00002 0.00162
I3 0.00053 0.00041 -0.00335
I4 0.00919 -0.00668 -0.00353

I2 moved by 0.01500 0.00006 0.00006
Cu1 -0.00033 -0.00130 0.00020
Cu2 -0.00061 0.00013 -0.00265
Cr1 0.00949 0.00325 0.00836
Cr2 0.00077 0.00018 -0.00010
Cr3 -0.00060 0.00234 0.00181
Cr4 -0.00016 -0.00041 0.00003
Zn1 -0.00189 -0.00132 0.00206
Zn2 0.08169 0.00822 -0.02964
Br1 0.00481 0.00373 -0.00242
Br2 -0.00045 0.00118 0.00381
Br3 0.00384 -0.00478 -0.00540
Br4 0.00099 0.00316 0.00032
Br5 -0.00048 0.00049 0.00114
Br6 -0.00274 -0.00104 -0.00328
Br7 0.00145 0.00325 -0.00644
Br8 0.00070 -0.00002 -0.00042
Br9 -0.00021 -0.00036 0.00133
Br10 0.00038 -0.00169 0.00026
Br11 0.00082 -0.00014 -0.00019
Br12 0.00280 -0.00115 -0.00422
Br13 -0.00106 -0.00110 0.00071
Br14 0.00246 -0.00106 0.00592
Br15 0.01603 0.00145 -0.00210
Br16 0.00048 0.00004 0.00126
I1 -0.00057 0.00020 -0.00051
I2 -0.11965 -0.01271 0.02963
I3 0.00099 0.00029 0.00001
I4 0.00106 -0.00084 0.00053

I2 moved by -0.01500 -0.00006 -0.00006
Cu1 -0.00102 -0.00169 -0.00173
Cu2 0.00085 0.00144 -0.00255
Cr1 -0.01106 -0.00340 -0.00680
Cr2 0.00130 -0.00110 0.00041
Cr3 -0.00156 0.00004 -0.00332
Cr4 -0.00122 0.00065 -0.00129
Zn1 0.00007 -0.00120 0.00042
Zn2 -0.07371 -0.00649 0.02403
Br1 -0.00584 -0.00524 0.00609
Br2 -0.00142 -0.00285 -0.00210
Br3 -0.00471 0.00628 0.00648
Br4 0.00036 0.00218 0.00096
Br5 -0.00077 -0.00087 -0.00025
Br6 -0.00132 0.00030 0.00233
Br7 -0.00047 -0.00181 0.00537
Br8 0.00074 -0.00015 -0.00051
Br9 -0.00155 -0.00069 -0.00273
Br10 -0.00078 0.00111 -0.00046
Br11 0.00029 0.00053 0.00115
Br12 0.00000 0.00003 0.00188
Br13 -0.00119 0.00096 0.00052
Br14 -0.00161 -0.00038 -0.00629
Br15 -0.01741 -0.00026 0.00165
Br16 0.00057 0.00036 0.00123
I1 -0.00031 -0.00014 -0.00053
I2 0.11990 0.01252 -0.02401
I3 0.00091 0.00053 0.00014
I4 0.00096 -0.00065 -0.00007

I2 moved by -0.00087 0.01497 -0.00004
Cu1 -0.00080 -0.00086 -0.00028
Cu2 0.00029 0.00124 -0.00263
Cr1 0.00122 0.00909 0.01448
Cr2 0.00063 0.00029 0.00022
Cr3 -0.00003 0.00019 -0.00050
Cr4 -0.00102 0.00015 -0.00064
Zn1 -0.00043 -0.00118 0.00177
Zn2 0.00586 -0.00259 -0.00183
Br1 0.00332 0.00290 -0.00029
Br2 0.00117 0.00412 0.00589
Br3 -0.00393 0.00347 0.00490
Br4 0.00077 0.00268 0.00047
Br5 -0.00009 0.00383 0.00403
Br6 -0.00233 -0.00119 -0.00011
Br7 0.00252 0.00156 -0.00507
Br8 0.00068 -0.00019 -0.00051
Br9 -0.00030 -0.00083 -0.00106
Br10 -0.00230 0.00569 -0.00143
Br11 0.00038 0.00033 0.00045
Br12 -0.00031 0.00008 0.00164
Br13 -0.00162 0.00337 -0.00062
Br14 -0.00125 -0.00070 -0.00290
Br15 -0.00165 0.00236 0.00000
Br16 0.00040 0.00039 0.00114
I1 -0.00050 -0.00002 -0.00047
I2 -0.00289 -0.03360 -0.01708
I3 0.00125 0.00008 0.00009
I4 0.00099 -0.00067 0.00037

I2 moved by 0.00087 -0.01497 0.00004
Cu1 -0.00055 -0.00215 -0.00125
Cu2 -0.00005 0.00035 -0.00257
Cr1 -0.00273 -0.00932 -0.01266
Cr2 0.00147 -0.00119 0.00012
Cr3 -0.00218 0.00224 -0.00100
Cr4 -0.00035 0.00009 -0.00062
Zn1 -0.00139 -0.00135 0.00068
Zn2 -0.00290 0.00369 -0.00133
Br1 -0.00442 -0.00449 0.00402
Br2 -0.00295 -0.00571 -0.00405
Br3 0.00303 -0.00208 -0.00387
Br4 0.00059 0.00266 0.00082
Br5 -0.00119 -0.00432 -0.00325
Br6 -0.00174 0.00045 -0.00084
Br7 -0.00158 -0.00009 0.00398
Br8 0.00077 0.00001 -0.00043
Br9 -0.00144 -0.00021 -0.00028
Br10 0.00179 -0.00600 0.00114
Br11 0.00074 0.00005 0.00050
Br12 0.00314 -0.00121 -0.00401
Br13 -0.00060 -0.00368 0.00192
Br14 0.00202 -0.00067 0.00239
Br15 0.00046 -0.00094 -0.00038
Br16 0.00065 0.00000 0.00135
I1 -0.00038 0.00008 -0.00057
I2 0.00811 0.03384 0.02003
I3 0.00065 0.00075 0.00006
I4 0.00103 -0.00081 0.00009

I2 moved by -0.00057 -0.00645 0.01353
Cu1 -0.00021 -0.00152 -0.00128
Cu2 0.00031 0.00107 -0.00267
Cr1 0.00218 0.00760 0.04019
Cr2 0.00151 -0.00128 0.00058
Cr3 0.00024 0.00148 -0.00042
Cr4 -0.00040 0.00041 -0.00065
Zn1 0.00078 -0.00095 -0.00035
Zn2 -0.02770 0.00004 0.00910
Br1 -0.00597 -0.00518 0.00411
Br2 -0.00115 -0.00055 0.00016
Br3 -0.00231 0.00297 0.00227
Br4 0.00041 0.00261 0.00115
Br5 -0.00022 0.00233 0.00288
Br6 -0.00329 0.00057 0.00259
Br7 -0.00349 -0.00253 0.00955
Br8 0.00076 0.00000 -0.00052
Br9 0.00126 -0.00083 0.00292
Br10 0.00110 -0.00405 0.00038
Br11 0.00021 0.00033 0.00079
Br12 -0.00350 0.00239 0.00605
Br13 -0.00069 -0.00230 0.00143
Br14 0.00400 -0.00152 0.00584
Br15 -0.00232 -0.00048 -0.00047
Br16 0.00072 -0.00014 0.00136
I1 -0.00057 0.00000 -0.00055
I2 0.03649 -0.00046 -0.08434
I3 0.00070 0.00065 0.00007
I4 0.00114 -0.00067 -0.00015

I2 moved by 0.00057 0.00645 -0.01353
Cu1 -0.00116 -0.00149 -0.00024
Cu2 -0.00007 0.00051 -0.00252
Cr1 -0.00360 -0.00693 -0.03642
Cr2 0.00055 0.00034 -0.00026
Cr3 -0.00243 0.00090 -0.00111
Cr4 -0.00096 -0.00020 -0.00059
Zn1 -0.00259 -0.00156 0.00281
Zn2 0.03189 0.00108 -0.01237
Br1 0.00492 0.00366 -0.00038
Br2 -0.00073 -0.00121 0.00148
Br3 0.00150 -0.00158 -0.00132
Br4 0.00094 0.00272 0.00013
Br5 -0.00104 -0.00272 -0.00196
Br6 -0.00078 -0.00128 -0.00350
Br7 0.00428 0.00391 -0.01032
Br8 0.00069 -0.00018 -0.00041
Br9 -0.00310 -0.00021 -0.00440
Br10 -0.00155 0.00357 -0.00059
Br11 0.00090 0.00006 0.00017
Br12 0.00639 -0.00359 -0.00853
Br13 -0.00154 0.00210 -0.00019
Br14 -0.00311 0.00013 -0.00618
Br15 0.00111 0.00194 0.00008
Br16 0.00032 0.00054 0.00113
I1 -0.00031 0.00006 -0.00049
I2 -0.03258 0.00007 0.08528
I3 0.00120 0.00017 0.00008
I4 0.00088 -0.00082 0.00061

I3 moved by 0.01500 0.00006 0.00006
Cu1 -0.00028 -0.00192 -0.00214
Cu2 0.00552 -0.00149 -0.00945
Cr1 0.00010 0.00046 0.00084
Cr2 0.04867 -0.01919 0.00850
Cr3 -0.00104 0.00059 -0.00111
Cr4 0.00067 -0.00006 -0.00065
Zn1 -0.00071 -0.00047 0.00093
Zn2 0.00107 0.00009 -0.00147
Br1 -0.00009 0.00047 0.00250
Br2 0.00163 -0.00147 0.00135
Br3 0.00010 -0.00165 0.00136
Br4 -0.00047 0.00276 0.00206
Br5 0.00033 0.00078 -0.00121
Br6 -0.00224 -0.00046 -0.00056
Br7 0.00011 0.00135 -0.00031
Br8 0.00135 -0.00077 0.00071
Br9 -0.00064 -0.00058 -0.00025
Br10 0.00810 -0.00678 -0.00471
Br11 0.00064 0.00014 0.00069
Br12 0.00148 -0.00010 -0.00096
Br13 0.00919 -0.00042 0.00194
Br14 0.00004 -0.00077 -0.00021
Br15 0.00014 -0.00152 0.00115
Br16 0.00197 -0.00060 0.00602
I1 -0.00126 0.00010 -0.00006
I2 0.00234 0.00039 0.00150
I3 -0.07664 0.03105 -0.00723
I4 -0.00008 0.00009 0.00076

I3 moved by -0.01500 -0.00006 -0.00006
Cu1 -0.00107 -0.00107 0.00064
Cu2 -0.00537 0.00307 0.00425
Cr1 -0.00156 -0.00051 0.00095
Cr2 -0.04378 0.01681 -0.00749
Cr3 -0.00114 0.00183 -0.00040
Cr4 -0.00203 0.00034 -0.00059
Zn1 -0.00113 -0.00208 0.00154
Zn2 0.00238 0.00117 -0.00185
Br1 -0.00101 -0.00204 0.00124
Br2 -0.00345 -0.00041 0.00041
Br3 -0.00097 0.00303 -0.00040
Br4 0.00184 0.00257 -0.00085
Br5 -0.00158 -0.00115 0.00210
Br6 -0.00182 -0.00029 -0.00046
Br7 0.00084 0.00011 -0.00080
Br8 0.00004 0.00060 -0.00165
Br9 -0.00112 -0.00046 -0.00113
Br10 -0.00840 0.00609 0.00447
Br11 0.00047 0.00025 0.00027
Br12 0.00134 -0.00103 -0.00139
Br13 -0.01133 0.00038 -0.00070
Br14 0.00073 -0.00063 -0.00027
Br15 -0.00128 0.00293 -0.00154
Br16 -0.00088 0.00099 -0.00351
I1 0.00039 -0.00006 -0.00105
I2 0.00227 -0.00021 0.00176
I3 0.07554 -0.02864 0.00677
I4 0.00212 -0.00159 -0.00030

I3 moved by -0.00087 0.01497 -0.00004
Cu1 -0.00060 -0.00119 -0.00033
Cu2 -0.00258 0.00627 0.00595
Cr1 0.00018 0.00035 0.00074
Cr2 -0.02027 0.01762 -0.00490
Cr3 -0.00059 0.00115 -0.00147
Cr4 -0.00112 -0.00053 -0.00100
Zn1 -0.00103 -0.00129 0.00179
Zn2 0.00198 0.00113 -0.00180
Br1 0.00054 0.00223 0.00398
Br2 -0.00120 -0.00027 0.00008
Br3 -0.00596 0.00776 -0.00228
Br4 0.00076 0.00177 0.00026
Br5 0.00015 0.00118 -0.00141
Br6 -0.00184 -0.00043 -0.00062
Br7 0.00102 0.00207 0.00002
Br8 0.00150 -0.00003 0.00054
Br9 -0.00101 -0.00066 -0.00090
Br10 -0.00783 0.00311 0.00349
Br11 0.00046 0.00027 0.00062
Br12 0.00134 -0.00060 -0.00115
Br13 0.00048 0.00037 0.00128
Br14 0.00008 -0.00038 -0.00034
Br15 -0.00290 0.00681 -0.00251
Br16 0.00016 -0.00019 -0.00045
I1 -0.00015 0.00074 -0.00022
I2 0.00218 -0.00027 0.00173
I3 0.03495 -0.04588 -0.00107
I4 0.00130 -0.00111 -0.00002

I3 moved by 0.00087 -0.01497 0.00004
Cu1 -0.00076 -0.00182 -0.00121
Cu2 0.00282 -0.00457 -0.01118
Cr1 -0.00167 -0.00045 0.00108
Cr2 0.02300 -0.01865 0.00537
Cr3 -0.00159 0.00126 -0.00006
Cr4 -0.00026 0.00075 -0.00027
Zn1 -0.00080 -0.00124 0.00068
Zn2 0.00147 0.00013 -0.00153
Br1 -0.00167 -0.00386 -0.00030
Br2 -0.00063 -0.00150 0.00165
Br3 0.00530 -0.00668 0.00338
Br4 0.00060 0.00356 0.00098
Br5 -0.00140 -0.00158 0.00230
Br6 -0.00222 -0.00031 -0.00040
Br7 -0.00004 -0.00054 -0.00110
Br8 -0.00009 -0.00014 -0.00148
Br9 -0.00074 -0.00039 -0.00046
Br10 0.00750 -0.00365 -0.00376
Br11 0.00065 0.00012 0.00034
Br12 0.00147 -0.00054 -0.00120
Br13 -0.00277 -0.00050 -0.00004
Br14 0.00071 -0.00102 -0.00015
Br15 0.00165 -0.00517 0.00203
Br16 0.00092 0.00057 0.00298
I1 -0.00072 -0.00066 -0.00083
I2 0.00243 0.00044 0.00153
I3 -0.03384 0.04681 0.00116
I4 0.00072 -0.00038 0.00048

I3 moved by -0.00057 -0.00645 0.01353
Cu1 -0.00105 -0.00095 0.00066
Cu2 -0.00506 0.00589 0.02421
Cr1 -0.00194 0.00034 0.00086
Cr2 0.01566 -0.01172 0.00948
Cr3 -0.00174 -0.00017 0.00027
Cr4 -0.00255 0.00148 -0.00181
Zn1 -0.00119 -0.00212 0.00112
Zn2 0.00182 0.00034 -0.00134
Br1 -0.00017 0.00057 0.00260
Br2 -0.00118 -0.00180 0.00046
Br3 0.00433 -0.00518 0.00216
Br4 0.00148 0.00230 -0.00220
Br5 -0.00261 -0.00280 0.00434
Br6 -0.00208 -0.00026 -0.00046
Br7 0.00124 0.00019 -0.00026
Br8 0.00545 -0.00072 0.00413
Br9 -0.00121 0.00011 -0.00130
Br10 -0.00853 0.00591 0.00337
Br11 0.00061 0.00039 0.00000
Br12 0.00126 -0.00042 -0.00133
Br13 -0.00175 -0.00005 0.00010
Br14 0.00087 -0.00130 -0.00005
Br15 0.00098 -0.00366 0.00117
Br16 0.00810 -0.00222 0.01048
I1 -0.00051 0.00042 0.00307
I2 0.00230 0.00023 0.00159
I3 -0.01545 0.01727 -0.06048
I4 0.00293 -0.00207 -0.00085

I3 moved by 0.00057 0.00645 -0.01353
Cu1 -0.00031 -0.00203 -0.00214
Cu2 0.00570 -0.00498 -0.03136
Cr1 0.00045 -0.00041 0.00092
Cr2 -0.01329 0.01073 -0.00918
Cr3 -0.00044 0.00260 -0.00180
Cr4 0.00112 -0.00122 0.00050
Zn1 -0.00065 -0.00043 0.00137
Zn2 0.00163 0.00092 -0.00198
Br1 -0.00093 -0.00214 0.00113
Br2 -0.00065 0.00000 0.00126
Br3 -0.00506 0.00638 -0.00117
Br4 -0.00009 0.00300 0.00338
Br5 0.00142 0.00252 -0.00357
Br6 -0.00198 -0.00049 -0.00056
Br7 -0.00028 0.00126 -0.00085
Br8 -0.00387 0.00055 -0.00490
Br9 -0.00056 -0.00115 -0.00007
Br10 0.00811 -0.00649 -0.00350
Br11 0.00050 0.00001 0.00095
Br12 0.00156 -0.00071 -0.00103
Br13 -0.00050 -0.00008 0.00117
Br14 -0.00009 -0.00010 -0.00043
Br15 -0.00219 0.00519 -0.00158
Br16 -0.00725 0.00269 -0.00817
I1 -0.00039 -0.00035 -0.00398
I2 0.00231 -0.00006 0.00167
I3 0.01660 -0.01578 0.06265
I4 -0.00086 0.00056 0.00130

I4 moved by 0.01500 0.00006 0.00006
Cu1 0.04451 -0.02477 0.00954
Cu2 0.00094 0.00033 -0.00361
Cr1 -0.00070 -0.00008 0.00057
Cr2 0.00134 -0.00022 -0.00139
Cr3 -0.00068 0.00007 -0.00064
Cr4 0.00523 0.00054 -0.00519
Zn1 -0.00140 -0.00330 0.00210
Zn2 0.00157 0.00029 -0.00134
Br1 0.00152 -0.00074 0.01241
Br2 -0.00089 -0.00085 0.00088
Br3 -0.00036 0.00066 0.00054
Br4 0.01010 0.00332 -0.00025
Br5 -0.00088 0.00030 0.00051
Br6 -0.00126 -0.00213 0.00011
Br7 0.00285 -0.00023 0.00468
Br8 0.00063 0.00200 0.00326
Br9 -0.00191 0.00097 -0.00114
Br10 -0.00011 -0.00015 0.00051
Br11 0.00030 0.00048 0.00037
Br12 0.00113 -0.00241 -0.00050
Br13 -0.00224 -0.00083 -0.00036
Br14 0.00106 0.00040 -0.00346
Br15 -0.00066 0.00083 -0.00025
Br16 0.00004 0.00174 0.00194
I1 0.00868 -0.00715 -0.01264
I2 0.00236 0.00007 0.00177
I3 -0.00016 0.00064 0.00226
I4 -0.07102 0.03025 -0.01066

I4 moved by -0.01500 -0.00006 -0.00006
Cu1 -0.04328 0.02005 -0.01019
Cu2 -0.00072 0.00126 -0.00157
Cr1 -0.00079 -0.00001 0.00122
Cr2 0.00074 -0.00069 0.00170
Cr3 -0.00149 0.00237 -0.00086
Cr4 -0.00667 -0.00023 0.00413
Zn1 -0.00041 0.00082 0.00038
Zn2 0.00189 0.00096 -0.00197
Br1 -0.00264 -0.00082 -0.00856
Br2 -0.00098 -0.00088 0.00083
Br3 -0.00044 0.00070 0.00043
Br4 -0.00883 0.00215 0.00155
Br5 -0.00038 -0.00069 0.00038
Br6 -0.00279 0.00137 -0.00111
Br7 -0.00194 0.00176 -0.00589
Br8 0.00082 -0.00220 -0.00418
Br9 0.00019 -0.00209 -0.00020
Br10 -0.00030 -0.00041 -0.00070
Br11 0.00082 -0.00011 0.00058
Br12 0.00166 0.00129 -0.00186
Br13 -0.00001 0.00065 0.00153
Br14 -0.00030 -0.00175 0.00296
Br15 -0.00051 0.00058 -0.00013
Br16 0.00100 -0.00135 0.00055
I1 -0.00945 0.00708 0.01142
I2 0.00225 0.00010 0.00150
I3 0.00204 0.00018 -0.00205
I4 0.07053 -0.03011 0.01015

I4 moved by -0.00087 0.01497 -0.00004
Cu1 -0.02593 0.01472 -0.00689
Cu2 -0.00004 0.00063 -0.00248
Cr1 -0.00047 -0.00071 0.00030
Cr2 0.00137 -0.00019 -0.00017
Cr3 -0.00004 0.00283 -0.00091
Cr4 -0.00060 0.01051 0.01293
Zn1 -0.00177 -0.00099 0.00115
Zn2 0.00153 0.00119 -0.00174
Br1 -0.00081 -0.00196 -0.00170
Br2 -0.00094 -0.00084 0.00078
Br3 -0.00046 0.00086 0.00048
Br4 -0.00098 0.00465 0.00166
Br5 -0.00063 -0.00030 0.00055
Br6 -0.00322 0.00443 -0.00200
Br7 -0.00103 0.00142 -0.00333
Br8 0.00202 0.00389 0.00519
Br9 -0.00061 -0.00190 -0.00047
Br10 -0.00021 -0.00041 0.00023
Br11 0.00067 -0.00001 0.00052
Br12 -0.00004 0.00542 -0.00336
Br13 -0.00130 -0.00107 0.00168
Br14 0.00134 0.00049 -0.00459
Br15 -0.00053 0.00055 -0.00025
Br16 0.00104 0.00147 0.00238
I1 -0.00748 0.00396 0.00812
I2 0.00220 0.00015 0.00174
I3 0.00185 0.00008 -0.00161
I4 0.03507 -0.04888 -0.00819

I4 moved by 0.00087 -0.01497 0.00004
Cu1 0.02549 -0.01785 0.00564
Cu2 0.00028 0.00094 -0.00272
Cr1 -0.00101 0.00062 0.00147
Cr2 0.00068 -0.00074 0.00046
Cr3 -0.00215 -0.00043 -0.00059
Cr4 -0.00080 -0.01012 -0.01415
Zn1 -0.00010 -0.00153 0.00133
Zn2 0.00194 0.00006 -0.00155
Br1 -0.00034 0.00037 0.00537
Br2 -0.00093 -0.00089 0.00093
Br3 -0.00034 0.00049 0.00049
Br4 0.00227 0.00069 -0.00037
Br5 -0.00061 -0.00009 0.00034
Br6 -0.00089 -0.00498 0.00092
Br7 0.00198 0.00006 0.00221
Br8 -0.00065 -0.00418 -0.00625
Br9 -0.00109 0.00084 -0.00088
Br10 -0.00021 -0.00015 -0.00044
Br11 0.00044 0.00040 0.00042
Br12 0.00290 -0.00675 0.00107
Br13 -0.00093 0.00092 -0.00047
Br14 -0.00055 -0.00187 0.00407
Br15 -0.00063 0.00086 -0.00013
Br16 0.00003 -0.00103 0.00016
I1 0.00667 -0.00389 -0.00922
I2 0.00240 0.00002 0.00153
I3 0.00004 0.00075 0.00178
I4 -0.03387 0.04750 0.00859

I4 moved by -0.00057 -0.00645 0.01353
Cu1 0.01613 -0.01176 0.00458
Cu2 0.00012 0.00139 -0.00264
Cr1 -0.00116 -0.00043 0.00189
Cr2 0.00053 -0.00105 0.00062
Cr3 -0.00216 0.00031 -0.00066
Cr4 -0.00498 0.00663 0.04265
Zn1 -0.00018 -0.00122 0.00092
Zn2 0.00144 -0.00092 -0.00180
Br1 0.00648 -0.00105 0.01538
Br2 -0.00079 -0.00065 0.00074
Br3 -0.00033 0.00107 0.00033
Br4 0.00100 0.00217 0.00009
Br5 -0.00040 -0.00028 0.00052
Br6 -0.00140 -0.00336 0.00023
Br7 0.00267 0.00027 0.00311
Br8 0.00101 0.00092 -0.00006
Br9 -0.00156 0.00057 -0.00148
Br10 -0.00039 -0.00004 0.00080
Br11 0.00056 0.00019 0.00055
Br12 0.00275 -0.00496 0.00076
Br13 -0.00081 0.00076 0.00040
Br14 -0.00159 -0.00316 0.00653
Br15 -0.00067 0.00106 0.00000
Br16 0.00091 0.00067 0.00141
I1 -0.00223 0.00219 0.00170
I2 0.00261 0.00020 0.00127
I3 0.00112 0.00033 -0.00049
I4 -0.01869 0.01016 -0.07736

I4 moved by 0.00057 0.00645 -0.01353
Cu1 -0.01701 0.00859 -0.00617
Cu2 0.00013 0.00020 -0.00256
Cr1 -0.00032 0.00036 -0.00013
Cr2 0.00156 0.00017 -0.00030
Cr3 -0.00001 0.00211 -0.00085
Cr4 0.00368 -0.00706 -0.04625
Zn1 -0.00167 -0.00129 0.00156
Zn2 0.00202 0.00210 -0.00150
Br1 -0.00740 -0.00051 -0.01140
Br2 -0.00108 -0.00108 0.00097
Br3 -0.00047 0.00029 0.00065
Br4 0.00034 0.00314 0.00121
Br5 -0.00085 -0.00012 0.00037
Br6 -0.00268 0.00268 -0.00125
Br7 -0.00180 0.00125 -0.00432
Br8 0.00041 -0.00109 -0.00081
Br9 -0.00016 -0.00165 0.00014
Br10 -0.00006 -0.00052 -0.00099
Br11 0.00055 0.00019 0.00040
Br12 0.00009 0.00376 -0.00310
Br13 -0.00144 -0.00100 0.00071
Br14 0.00245 0.00189 -0.00727
Br15 -0.00050 0.00036 -0.00038
Br16 0.00013 -0.00030 0.00108
I1 0.00129 -0.00210 -0.00267
I2 0.00200 -0.00002 0.00199
I3 0.00079 0.00048 0.00063
I4 0.02001 -0.01084 0.08026
```

### The stretched cell

Its vectors, as rows in Å, are:

```
 7.6266   0.0382   0.0407
-0.5796  10.0803  -0.0342
-0.4503  -5.0742  10.6585
```

It returned this stress in GPa, positive in tension:

```
 0.1854   0.0006   0.0006
 0.0006   0.1909  -0.0001
 0.0006  -0.0001   0.1845
```

So its pressure is -0.1875 GPa from the relaxed cell's 0.0006, at a volume +1.20% from it. The largest force left on an atom is 2.7 meV/Å. Its displaced cells returned these forces in eV/Å, with the shifts in Å:

```
at rest
Cu1 -0.00062 -0.00147 -0.00074
Cu2 0.00010 0.00073 -0.00261
Cr1 -0.00073 -0.00004 0.00090
Cr2 0.00107 -0.00048 0.00019
Cr3 -0.00109 0.00121 -0.00075
Cr4 -0.00072 0.00013 -0.00069
Zn1 -0.00098 -0.00132 0.00125
Zn2 0.00185 0.00068 -0.00170
Br1 -0.00049 -0.00069 0.00190
Br2 -0.00080 -0.00085 0.00084
Br3 -0.00052 0.00068 0.00049
Br4 0.00061 0.00257 0.00061
Br5 -0.00049 -0.00025 0.00058
Br6 -0.00185 -0.00032 -0.00043
Br7 0.00035 0.00073 -0.00053
Br8 0.00067 -0.00008 -0.00034
Br9 -0.00080 -0.00050 -0.00061
Br10 -0.00025 -0.00032 -0.00022
Br11 0.00052 0.00021 0.00032
Br12 0.00128 -0.00050 -0.00130
Br13 -0.00106 -0.00007 0.00050
Br14 0.00050 -0.00070 -0.00025
Br15 -0.00061 0.00064 -0.00004
Br16 0.00045 0.00018 0.00119
I1 -0.00034 0.00000 -0.00055
I2 0.00212 0.00003 0.00157
I3 0.00082 0.00046 0.00010
I4 0.00103 -0.00069 0.00033

Cu1 moved by 0.01500 0.00008 0.00008
Cu1 -0.08689 0.04036 -0.01254
Cu2 -0.00086 0.00071 -0.00051
Cr1 -0.00101 -0.00049 0.00118
Cr2 0.00080 -0.00030 0.00066
Cr3 -0.00848 -0.00314 0.00063
Cr4 -0.00157 0.00152 0.00360
Zn1 0.00048 0.00166 -0.00024
Zn2 0.00160 0.00203 -0.00526
Br1 0.00372 -0.00213 -0.00124
Br2 -0.00075 -0.00075 0.00075
Br3 -0.00050 0.00064 0.00051
Br4 0.00092 0.00093 0.00048
Br5 -0.00032 -0.00016 -0.00004
Br6 -0.00258 -0.00024 -0.00024
Br7 -0.00010 0.00124 -0.00107
Br8 0.00055 -0.00045 -0.00062
Br9 0.04019 -0.01786 0.00858
Br10 -0.00015 -0.00033 -0.00050
Br11 0.00070 0.00003 0.00054
Br12 0.00337 -0.00119 0.00038
Br13 -0.00057 -0.00060 0.00002
Br14 0.00056 -0.00027 -0.00057
Br15 0.00010 0.00023 -0.00041
Br16 0.00151 0.00122 0.00086
I1 0.00318 -0.00095 -0.00536
I2 0.00243 -0.00004 0.00201
I3 0.00119 0.00057 -0.00020
I4 0.04247 -0.02225 0.00860

Cu1 moved by -0.01500 -0.00008 -0.00008
Cu1 0.08598 -0.04330 0.01114
Cu2 0.00104 0.00073 -0.00471
Cr1 -0.00045 0.00041 0.00062
Cr2 0.00136 -0.00067 -0.00025
Cr3 0.00630 0.00561 -0.00214
Cr4 0.00010 -0.00123 -0.00499
Zn1 -0.00244 -0.00424 0.00273
Zn2 0.00214 -0.00059 0.00184
Br1 -0.00473 0.00077 0.00512
Br2 -0.00086 -0.00094 0.00093
Br3 -0.00053 0.00072 0.00047
Br4 0.00032 0.00423 0.00076
Br5 -0.00066 -0.00036 0.00119
Br6 -0.00113 -0.00040 -0.00061
Br7 0.00078 0.00024 0.00000
Br8 0.00079 0.00029 -0.00006
Br9 -0.03947 0.01508 -0.00908
Br10 -0.00038 -0.00030 0.00004
Br11 0.00033 0.00038 0.00009
Br12 -0.00083 0.00014 -0.00300
Br13 -0.00155 0.00045 0.00096
Br14 0.00045 -0.00113 0.00008
Br15 -0.00132 0.00105 0.00033
Br16 -0.00060 -0.00090 0.00154
I1 -0.00394 0.00096 0.00436
I2 0.00180 0.00010 0.00112
I3 0.00043 0.00036 0.00042
I4 -0.04291 0.02250 -0.00889

Cu1 moved by -0.00086 0.01498 -0.00005
Cu1 0.04626 -0.04680 -0.00138
Cu2 0.00005 0.00309 -0.00051
Cr1 -0.00083 -0.00031 0.00062
Cr2 0.00104 -0.00036 0.00057
Cr3 -0.00529 0.00855 -0.00308
Cr4 0.00021 -0.00096 -0.00309
Zn1 -0.00073 0.00473 0.00022
Zn2 0.00160 -0.00459 -0.00785
Br1 -0.00089 0.00796 0.00885
Br2 -0.00049 -0.00062 0.00076
Br3 -0.00058 0.00088 0.00041
Br4 0.00063 -0.00251 0.00014
Br5 0.00000 -0.00219 -0.00012
Br6 -0.00253 -0.00044 0.00002
Br7 0.00038 0.00030 -0.00022
Br8 0.00076 -0.00007 -0.00062
Br9 -0.02197 0.01439 -0.00625
Br10 -0.00052 -0.00044 -0.00019
Br11 0.00129 -0.00117 0.00001
Br12 0.00463 -0.00002 0.00229
Br13 -0.00133 0.00015 0.00089
Br14 0.00054 -0.00109 -0.00003
Br15 -0.00053 0.00095 0.00108
Br16 0.00066 -0.00138 0.00193
I1 -0.00163 0.00490 0.00821
I2 0.00233 0.00067 0.00185
I3 0.00043 0.00069 0.00068
I4 -0.02350 0.01567 -0.00519

Cu1 moved by 0.00086 -0.01498 0.00005
Cu1 -0.04767 0.04411 -0.00043
Cu2 0.00013 -0.00164 -0.00466
Cr1 -0.00063 0.00023 0.00117
Cr2 0.00111 -0.00060 -0.00017
Cr3 0.00323 -0.00608 0.00160
Cr4 -0.00165 0.00122 0.00173
Zn1 -0.00123 -0.00728 0.00227
Zn2 0.00212 0.00607 0.00447
Br1 -0.00019 -0.00929 -0.00476
Br2 -0.00111 -0.00107 0.00092
Br3 -0.00046 0.00048 0.00057
Br4 0.00062 0.00760 0.00109
Br5 -0.00098 0.00166 0.00127
Br6 -0.00118 -0.00020 -0.00086
Br7 0.00030 0.00118 -0.00085
Br8 0.00058 -0.00009 -0.00006
Br9 0.02159 -0.01594 0.00534
Br10 0.00000 -0.00019 -0.00027
Br11 -0.00025 0.00158 0.00062
Br12 -0.00223 -0.00114 -0.00492
Br13 -0.00078 -0.00029 0.00009
Br14 0.00047 -0.00030 -0.00047
Br15 -0.00070 0.00032 -0.00117
Br16 0.00023 0.00170 0.00046
I1 0.00094 -0.00474 -0.00931
I2 0.00190 -0.00061 0.00128
I3 0.00120 0.00023 -0.00047
I4 0.02463 -0.01693 0.00554

Cu1 moved by -0.00057 -0.00644 0.01353
Cu1 -0.02553 0.01420 -0.07580
Cu2 0.00183 0.00162 -0.00430
Cr1 -0.00017 -0.00097 0.00160
Cr2 0.00148 0.00020 0.00091
Cr3 0.00235 -0.00350 0.00003
Cr4 0.00275 -0.00142 0.00215
Zn1 -0.00123 -0.00501 0.00171
Zn2 -0.00128 -0.00399 0.00475
Br1 -0.00258 0.00533 0.02813
Br2 -0.00060 -0.00081 0.00068
Br3 -0.00085 0.00060 0.00055
Br4 0.00040 0.00545 0.00053
Br5 -0.00088 0.00113 0.00105
Br6 -0.00151 -0.00017 -0.00065
Br7 -0.00025 0.00195 -0.00054
Br8 0.00034 -0.00053 -0.00084
Br9 0.01499 -0.01105 0.00734
Br10 -0.00042 -0.00051 -0.00033
Br11 0.00024 0.00118 0.00095
Br12 -0.00127 -0.00079 -0.00296
Br13 -0.00138 -0.00058 -0.00036
Br14 0.00026 0.00018 -0.00064
Br15 -0.00118 0.00164 -0.00062
Br16 -0.00011 0.00094 0.00089
I1 -0.00517 0.00533 0.02819
I2 0.00290 0.00023 0.00104
I3 -0.00020 0.00061 0.00117
I4 0.01707 -0.01127 0.00538

Cu1 moved by 0.00057 0.00644 -0.01353
Cu1 0.02446 -0.01703 0.07488
Cu2 -0.00165 -0.00017 -0.00092
Cr1 -0.00129 0.00090 0.00020
Cr2 0.00068 -0.00116 -0.00051
Cr3 -0.00447 0.00598 -0.00156
Cr4 -0.00423 0.00169 -0.00358
Zn1 -0.00074 0.00240 0.00079
Zn2 0.00496 0.00535 -0.00810
Br1 0.00130 -0.00599 -0.02271
Br2 -0.00101 -0.00088 0.00100
Br3 -0.00018 0.00075 0.00043
Br4 0.00083 -0.00033 0.00071
Br5 -0.00011 -0.00165 0.00010
Br6 -0.00219 -0.00046 -0.00020
Br7 0.00094 -0.00049 -0.00053
Br8 0.00101 0.00037 0.00015
Br9 -0.01602 0.00975 -0.00858
Br10 -0.00010 -0.00012 -0.00012
Br11 0.00079 -0.00076 -0.00031
Br12 0.00375 -0.00033 0.00032
Br13 -0.00075 0.00044 0.00134
Br14 0.00076 -0.00158 0.00015
Br15 -0.00004 -0.00035 0.00054
Br16 0.00101 -0.00062 0.00150
I1 0.00461 -0.00588 -0.03136
I2 0.00134 -0.00016 0.00209
I3 0.00182 0.00032 -0.00096
I4 -0.01548 0.01000 -0.00475

Cu2 moved by 0.01500 0.00008 0.00008
Cu1 -0.00156 -0.00153 0.00112
Cu2 -0.09372 0.04347 -0.01745
Cr1 -0.00089 -0.00058 0.00137
Cr2 -0.00056 0.00213 0.00805
Cr3 -0.00884 -0.00456 0.00091
Cr4 -0.00113 0.00031 0.00005
Zn1 -0.00148 -0.00018 -0.00238
Zn2 0.00369 0.00340 -0.00295
Br1 -0.00079 -0.00194 0.00121
Br2 -0.00072 -0.00072 0.00031
Br3 -0.00045 0.00115 0.00003
Br4 0.00573 0.00064 -0.00360
Br5 0.00263 -0.00027 0.00222
Br6 -0.00182 -0.00036 -0.00032
Br7 0.00034 0.00090 -0.00061
Br8 0.00131 -0.00061 -0.00082
Br9 0.00032 0.00062 -0.00098
Br10 0.04613 -0.02552 0.01006
Br11 0.00146 -0.00020 -0.00009
Br12 0.00130 -0.00002 -0.00168
Br13 -0.00100 -0.00039 -0.00016
Br14 0.00042 -0.00069 -0.00027
Br15 -0.00055 0.00048 0.00025
Br16 0.04041 -0.01322 0.01133
I1 0.00020 0.00008 -0.00116
I2 0.00139 0.00016 0.00184
I3 0.00639 -0.00173 -0.00657
I4 0.00180 -0.00081 0.00031

Cu2 moved by -0.01500 -0.00008 -0.00008
Cu1 0.00033 -0.00140 -0.00258
Cu2 0.09362 -0.04184 0.01205
Cr1 -0.00058 0.00052 0.00044
Cr2 0.00274 -0.00314 -0.00770
Cr3 0.00666 0.00692 -0.00239
Cr4 -0.00033 -0.00004 -0.00145
Zn1 -0.00052 -0.00252 0.00490
Zn2 -0.00001 -0.00208 -0.00045
Br1 -0.00020 0.00054 0.00258
Br2 -0.00087 -0.00099 0.00137
Br3 -0.00058 0.00021 0.00095
Br4 -0.00448 0.00446 0.00469
Br5 -0.00360 -0.00014 -0.00107
Br6 -0.00188 -0.00027 -0.00054
Br7 0.00039 0.00055 -0.00046
Br8 0.00003 0.00047 0.00015
Br9 -0.00192 -0.00160 -0.00025
Br10 -0.04387 0.02305 -0.00921
Br11 -0.00044 0.00063 0.00072
Br12 0.00125 -0.00096 -0.00093
Br13 -0.00110 0.00027 0.00116
Br14 0.00059 -0.00071 -0.00023
Br15 -0.00068 0.00081 -0.00032
Br16 -0.04207 0.01531 -0.00988
I1 -0.00085 -0.00009 0.00003
I2 0.00286 -0.00008 0.00130
I3 -0.00474 0.00268 0.00679
I4 0.00027 -0.00058 0.00034

Cu2 moved by -0.00086 0.01498 -0.00005
Cu1 -0.00060 0.00090 0.00126
Cu2 0.04824 -0.04839 0.00001
Cr1 -0.00094 -0.00033 0.00046
Cr2 0.00273 -0.00238 -0.00434
Cr3 -0.00563 0.00837 -0.00303
Cr4 -0.00083 0.00045 -0.00049
Zn1 -0.00140 -0.00761 -0.00506
Zn2 0.00229 0.00704 -0.00234
Br1 -0.00044 -0.00531 0.00059
Br2 -0.00101 -0.00109 0.00120
Br3 -0.00048 0.00037 0.00078
Br4 -0.00012 0.01228 0.00694
Br5 0.00369 0.00139 0.00408
Br6 -0.00154 0.00045 0.00031
Br7 0.00081 0.00089 -0.00073
Br8 0.00034 0.00008 0.00015
Br9 -0.00070 -0.00233 0.00005
Br10 -0.02517 0.01780 -0.00545
Br11 0.00059 0.00065 0.00149
Br12 0.00178 -0.00213 -0.00209
Br13 -0.00105 -0.00002 0.00040
Br14 0.00050 -0.00052 -0.00028
Br15 0.00020 -0.00078 -0.00045
Br16 -0.02098 0.01440 -0.00541
I1 -0.00059 0.00015 0.00013
I2 0.00157 0.00043 0.00200
I3 -0.00178 0.00607 0.00899
I4 0.00055 -0.00085 0.00085

Cu2 moved by 0.00086 -0.01498 0.00005
Cu1 -0.00063 -0.00384 -0.00276
Cu2 -0.04819 0.04972 -0.00493
Cr1 -0.00053 0.00026 0.00135
Cr2 -0.00059 0.00140 0.00467
Cr3 0.00334 -0.00600 0.00152
Cr4 -0.00063 -0.00019 -0.00091
Zn1 -0.00060 0.00486 0.00755
Zn2 0.00140 -0.00575 -0.00106
Br1 -0.00059 0.00397 0.00322
Br2 -0.00057 -0.00062 0.00048
Br3 -0.00056 0.00098 0.00020
Br4 0.00146 -0.00721 -0.00607
Br5 -0.00448 -0.00162 -0.00295
Br6 -0.00216 -0.00107 -0.00117
Br7 -0.00009 0.00058 -0.00034
Br8 0.00101 -0.00022 -0.00082
Br9 -0.00090 0.00136 -0.00128
Br10 0.02575 -0.01862 0.00545
Br11 0.00045 -0.00022 -0.00084
Br12 0.00077 0.00116 -0.00052
Br13 -0.00106 -0.00011 0.00061
Br14 0.00051 -0.00088 -0.00022
Br15 -0.00142 0.00207 0.00038
Br16 0.02083 -0.01368 0.00749
I1 -0.00007 -0.00016 -0.00125
I2 0.00269 -0.00034 0.00113
I3 0.00336 -0.00528 -0.00872
I4 0.00152 -0.00054 -0.00019

Cu2 moved by -0.00057 -0.00644 0.01353
Cu1 0.00132 -0.00050 -0.00238
Cu2 -0.02772 0.02028 -0.08224
Cr1 -0.00017 -0.00101 0.00202
Cr2 0.00518 -0.00195 0.00583
Cr3 0.00263 -0.00375 -0.00004
Cr4 -0.00043 0.00080 0.00021
Zn1 -0.00376 -0.00595 0.00851
Zn2 0.00157 -0.00326 -0.00168
Br1 -0.00076 0.00186 0.00230
Br2 -0.00140 0.00047 0.00074
Br3 -0.00077 0.00165 0.00005
Br4 -0.00177 0.00717 0.02112
Br5 -0.00383 -0.00111 -0.00078
Br6 -0.00101 -0.00021 -0.00176
Br7 0.00061 0.00081 -0.00083
Br8 0.00054 -0.00063 -0.00126
Br9 -0.00118 0.00044 -0.00084
Br10 0.01891 -0.01273 0.00938
Br11 -0.00035 0.00115 -0.00026
Br12 0.00080 0.00097 -0.00069
Br13 -0.00137 -0.00065 -0.00010
Br14 0.00015 -0.00073 -0.00023
Br15 -0.00090 0.00172 0.00085
Br16 0.01752 -0.01015 0.01136
I1 -0.00138 0.00015 0.00043
I2 0.00233 -0.00018 0.00128
I3 -0.00511 0.00593 0.02899
I4 0.00035 -0.00060 0.00003

Cu2 moved by 0.00057 0.00644 -0.01353
Cu1 -0.00255 -0.00243 0.00092
Cu2 0.02767 -0.01895 0.07643
Cr1 -0.00129 0.00095 -0.00021
Cr2 -0.00299 0.00096 -0.00544
Cr3 -0.00487 0.00610 -0.00143
Cr4 -0.00103 -0.00053 -0.00160
Zn1 0.00181 0.00330 -0.00608
Zn2 0.00213 0.00462 -0.00173
Br1 -0.00023 -0.00322 0.00147
Br2 -0.00018 -0.00217 0.00096
Br3 -0.00027 -0.00028 0.00092
Br4 0.00329 -0.00268 -0.02136
Br5 0.00296 0.00081 0.00195
Br6 -0.00269 -0.00042 0.00090
Br7 0.00010 0.00064 -0.00023
Br8 0.00082 0.00048 0.00060
Br9 -0.00043 -0.00141 -0.00040
Br10 -0.01864 0.01184 -0.00963
Br11 0.00138 -0.00073 0.00091
Br12 0.00175 -0.00194 -0.00192
Br13 -0.00074 0.00052 0.00110
Br14 0.00086 -0.00068 -0.00026
Br15 -0.00033 -0.00044 -0.00092
Br16 -0.01731 0.01080 -0.00902
I1 0.00073 -0.00016 -0.00157
I2 0.00191 0.00025 0.00185
I3 0.00643 -0.00442 -0.02680
I4 0.00171 -0.00079 0.00062

Cr1 moved by 0.01500 0.00008 0.00008
Cu1 -0.00090 -0.00159 -0.00019
Cu2 -0.00006 0.00051 -0.00210
Cr1 -0.16610 0.00268 -0.00545
Cr2 -0.01152 -0.00751 0.00197
Cr3 -0.00255 0.00085 -0.00147
Cr4 -0.01266 -0.00679 0.00102
Zn1 -0.00209 -0.00271 -0.00194
Zn2 0.00028 -0.00050 -0.00459
Br1 -0.00038 -0.00048 0.00194
Br2 0.02974 0.02048 -0.00417
Br3 0.04956 -0.01633 0.00663
Br4 0.00069 0.00274 0.00077
Br5 0.00037 -0.00018 -0.00018
Br6 0.01017 0.00220 0.00372
Br7 0.02961 0.02025 -0.00499
Br8 0.00234 0.00050 -0.00059
Br9 -0.00032 -0.00062 -0.00031
Br10 0.00004 0.00004 -0.00086
Br11 0.00096 0.00058 0.00071
Br12 0.00239 -0.00066 -0.00226
Br13 0.00068 0.00055 0.00016
Br14 0.05363 -0.01969 0.00607
Br15 -0.00006 0.00097 0.00036
Br16 0.00065 0.00012 0.00129
I1 0.00036 0.00100 -0.00138
I2 0.01247 0.00259 0.00651
I3 0.00164 0.00139 -0.00070
I4 0.00107 -0.00040 0.00002

Cr1 moved by -0.01500 -0.00008 -0.00008
Cu1 -0.00034 -0.00135 -0.00129
Cu2 0.00026 0.00095 -0.00311
Cr1 0.16462 -0.00276 0.00732
Cr2 0.01365 0.00654 -0.00158
Cr3 0.00037 0.00156 -0.00003
Cr4 0.01122 0.00705 -0.00239
Zn1 0.00015 0.00006 0.00447
Zn2 0.00344 0.00188 0.00114
Br1 -0.00062 -0.00090 0.00187
Br2 -0.03077 -0.02117 0.00558
Br3 -0.05353 0.01958 -0.00629
Br4 0.00053 0.00240 0.00045
Br5 -0.00137 -0.00030 0.00135
Br6 -0.01394 -0.00289 -0.00481
Br7 -0.02946 -0.01979 0.00417
Br8 -0.00100 -0.00067 -0.00010
Br9 -0.00127 -0.00039 -0.00091
Br10 -0.00053 -0.00068 0.00042
Br11 0.00008 -0.00015 -0.00009
Br12 0.00017 -0.00034 -0.00034
Br13 -0.00278 -0.00066 0.00084
Br14 -0.04968 0.01636 -0.00603
Br15 -0.00117 0.00032 -0.00043
Br16 0.00024 0.00024 0.00109
I1 -0.00105 -0.00101 0.00028
I2 -0.00821 -0.00246 -0.00309
I3 0.00000 -0.00047 0.00089
I4 0.00098 -0.00097 0.00062

Cr1 moved by -0.00086 0.01498 -0.00005
Cu1 -0.00105 -0.00177 -0.00197
Cu2 -0.00044 0.00042 -0.00390
Cr1 0.01222 -0.16728 0.00655
Cr2 -0.00466 0.01629 -0.00367
Cr3 -0.00177 0.00332 0.00058
Cr4 -0.00580 0.01679 -0.00359
Zn1 -0.00506 -0.00270 0.00206
Zn2 -0.00120 0.00029 -0.00114
Br1 0.00039 0.00039 0.00292
Br2 0.02172 0.03868 -0.00627
Br3 -0.02333 0.02343 -0.00386
Br4 0.00140 0.00393 0.00133
Br5 0.00050 -0.00031 0.00070
Br6 0.00108 0.01104 0.01088
Br7 0.02023 0.03630 -0.00638
Br8 -0.00021 -0.00294 -0.00123
Br9 -0.00135 -0.00069 -0.00062
Br10 0.00027 -0.00126 0.00029
Br11 0.00099 -0.00032 -0.00050
Br12 0.00201 -0.00093 -0.00138
Br13 -0.00197 -0.00286 -0.00029
Br14 -0.02087 0.02116 -0.00396
Br15 -0.00012 0.00005 -0.00087
Br16 0.00012 0.00005 0.00129
I1 0.00007 0.00028 -0.00014
I2 0.00452 0.00920 0.01284
I3 0.00133 0.00080 0.00071
I4 0.00099 -0.00137 -0.00038

Cr1 moved by 0.00086 -0.01498 0.00005
Cu1 -0.00020 -0.00118 0.00049
Cu2 0.00063 0.00105 -0.00131
Cr1 -0.01375 0.16721 -0.00473
Cr2 0.00675 -0.01707 0.00399
Cr3 -0.00041 -0.00090 -0.00208
Cr4 0.00442 -0.01672 0.00228
Zn1 0.00312 0.00010 0.00045
Zn2 0.00489 0.00105 -0.00228
Br1 -0.00138 -0.00176 0.00090
Br2 -0.02169 -0.03787 0.00724
Br3 0.02104 -0.02143 0.00458
Br4 -0.00017 0.00120 -0.00012
Br5 -0.00150 -0.00019 0.00046
Br6 -0.00481 -0.01176 -0.01165
Br7 -0.02111 -0.03732 0.00597
Br8 0.00156 0.00276 0.00054
Br9 -0.00024 -0.00031 -0.00061
Br10 -0.00076 0.00061 -0.00073
Br11 0.00004 0.00075 0.00112
Br12 0.00056 -0.00008 -0.00123
Br13 -0.00014 0.00276 0.00129
Br14 0.02314 -0.02323 0.00369
Br15 -0.00111 0.00123 0.00080
Br16 0.00077 0.00030 0.00110
I1 -0.00072 -0.00031 -0.00095
I2 -0.00027 -0.00903 -0.00970
I3 0.00028 0.00013 -0.00052
I4 0.00106 -0.00001 0.00103

Cr1 moved by -0.00057 -0.00644 0.01353
Cu1 -0.00017 -0.00158 0.00035
Cu2 0.00075 0.00051 -0.00113
Cr1 -0.00097 0.07595 -0.13305
Cr2 0.00632 -0.01136 0.00215
Cr3 -0.00157 0.00151 0.00077
Cr4 0.00413 -0.01037 0.00071
Zn1 -0.01044 -0.00233 0.00874
Zn2 -0.00503 0.00020 0.00370
Br1 0.00059 0.00021 -0.00003
Br2 -0.01667 -0.02393 0.01456
Br3 0.01106 -0.01085 0.01212
Br4 0.00169 0.00350 -0.00144
Br5 0.00036 -0.00139 -0.00262
Br6 0.00354 0.00751 0.03693
Br7 -0.01598 -0.02342 0.01326
Br8 0.00069 0.00163 0.00055
Br9 -0.00117 -0.00027 -0.00081
Br10 -0.00111 0.00004 -0.00018
Br11 0.00206 -0.00014 -0.00072
Br12 0.00215 -0.00144 -0.00410
Br13 -0.00097 0.00164 0.00125
Br14 0.01297 -0.01278 0.01133
Br15 0.00041 0.00035 -0.00098
Br16 0.00010 0.00047 0.00098
I1 -0.00054 -0.00040 -0.00075
I2 0.00658 0.00756 0.03727
I3 0.00049 0.00012 -0.00023
I4 0.00073 -0.00094 0.00138

Cr1 moved by 0.00057 0.00644 -0.01353
Cu1 -0.00107 -0.00138 -0.00183
Cu2 -0.00056 0.00096 -0.00408
Cr1 -0.00043 -0.07616 0.13460
Cr2 -0.00421 0.01050 -0.00173
Cr3 -0.00061 0.00091 -0.00226
Cr4 -0.00555 0.01055 -0.00211
Zn1 0.00848 -0.00029 -0.00617
Zn2 0.00870 0.00116 -0.00715
Br1 -0.00158 -0.00159 0.00385
Br2 0.01579 0.02339 -0.01306
Br3 -0.01236 0.01234 -0.01111
Br4 -0.00046 0.00164 0.00265
Br5 -0.00136 0.00091 0.00380
Br6 -0.00728 -0.00737 -0.03548
Br7 0.01599 0.02375 -0.01415
Br8 0.00066 -0.00180 -0.00124
Br9 -0.00044 -0.00074 -0.00042
Br10 0.00063 -0.00070 -0.00027
Br11 -0.00102 0.00056 0.00134
Br12 0.00042 0.00042 0.00147
Br13 -0.00115 -0.00175 -0.00025
Br14 -0.01173 0.01127 -0.01187
Br15 -0.00164 0.00094 0.00092
Br16 0.00079 -0.00012 0.00140
I1 -0.00013 0.00038 -0.00035
I2 -0.00235 -0.00818 -0.03619
I3 0.00114 0.00081 0.00042
I4 0.00131 -0.00044 -0.00072

Cr2 moved by 0.01500 0.00008 0.00008
Cu1 -0.00090 -0.00152 -0.00032
Cu2 -0.00153 0.00228 0.00259
Cr1 -0.01332 -0.00640 0.00312
Cr2 -0.14846 -0.00229 -0.00095
Cr3 -0.00170 0.00052 0.00005
Cr4 -0.00255 0.00151 0.00690
Zn1 -0.00167 -0.00160 0.00145
Zn2 0.00327 0.00035 -0.00255
Br1 -0.00069 -0.00074 0.00209
Br2 0.04356 -0.01404 0.00641
Br3 0.02536 0.01771 -0.00384
Br4 0.00125 0.00231 0.00066
Br5 -0.00019 0.00007 0.00000
Br6 -0.00080 -0.00039 -0.00076
Br7 0.00232 0.00096 -0.00087
Br8 0.01235 -0.00013 -0.00425
Br9 -0.00046 -0.00022 -0.00101
Br10 0.01121 -0.00198 -0.00624
Br11 0.00074 0.00035 0.00025
Br12 0.00116 -0.00042 -0.00135
Br13 0.02194 0.02012 -0.00888
Br14 0.00213 -0.00038 -0.00075
Br15 -0.00120 0.00115 -0.00048
Br16 -0.00003 0.00068 0.00072
I1 0.00082 -0.00012 -0.00212
I2 0.00187 -0.00036 0.00186
I3 0.04422 -0.01710 0.00830
I4 0.00132 -0.00033 -0.00002

Cr2 moved by -0.01500 -0.00008 -0.00008
Cu1 -0.00034 -0.00143 -0.00116
Cu2 0.00173 -0.00082 -0.00786
Cr1 0.01186 0.00634 -0.00132
Cr2 0.15107 0.00134 0.00156
Cr3 -0.00049 0.00191 -0.00154
Cr4 0.00111 -0.00122 -0.00829
Zn1 -0.00030 -0.00102 0.00105
Zn2 0.00042 0.00101 -0.00085
Br1 -0.00030 -0.00062 0.00174
Br2 -0.04267 0.01071 -0.00421
Br3 -0.02687 -0.01715 0.00505
Br4 -0.00003 0.00283 0.00058
Br5 -0.00080 -0.00058 0.00116
Br6 -0.00290 -0.00024 -0.00010
Br7 -0.00163 0.00049 -0.00019
Br8 -0.01096 -0.00015 0.00328
Br9 -0.00114 -0.00079 -0.00022
Br10 -0.01175 0.00141 0.00618
Br11 0.00030 0.00008 0.00038
Br12 0.00140 -0.00059 -0.00126
Br13 -0.02359 -0.01921 0.00967
Br14 -0.00112 -0.00102 0.00026
Br15 -0.00002 0.00013 0.00040
Br16 0.00092 -0.00032 0.00164
I1 -0.00149 0.00011 0.00100
I2 0.00238 0.00043 0.00129
I3 -0.04552 0.01943 -0.00890
I4 0.00074 -0.00105 0.00069

Cr2 moved by -0.00086 0.01498 -0.00005
Cu1 -0.00043 -0.00134 0.00006
Cu2 0.00282 -0.00110 -0.00527
Cr1 -0.00706 0.01651 -0.00384
Cr2 0.00820 -0.15419 -0.00329
Cr3 -0.00087 0.00110 -0.00190
Cr4 0.00054 0.01192 0.00964
Zn1 -0.00017 -0.00069 -0.00105
Zn2 0.00057 0.00098 -0.00023
Br1 -0.00046 -0.00034 0.00040
Br2 -0.01846 0.01529 -0.00224
Br3 0.01835 0.03274 -0.00470
Br4 -0.00049 0.00206 0.00071
Br5 -0.00073 -0.00018 0.00105
Br6 -0.00219 -0.00065 0.00070
Br7 0.00093 -0.00250 0.00034
Br8 -0.00125 0.01278 0.01072
Br9 -0.00078 -0.00012 -0.00079
Br10 -0.00297 0.01438 0.01489
Br11 0.00065 0.00042 0.00162
Br12 0.00136 -0.00052 -0.00169
Br13 0.01788 0.03909 -0.01308
Br14 0.00136 -0.00414 0.00042
Br15 -0.00085 0.00102 -0.00009
Br16 0.00017 -0.00077 0.00153
I1 -0.00061 -0.00054 0.00061
I2 0.00279 0.00078 0.00097
I3 -0.01957 0.01847 -0.00529
I4 0.00127 -0.00047 -0.00018

Cr2 moved by 0.00086 -0.01498 0.00005
Cu1 -0.00081 -0.00161 -0.00153
Cu2 -0.00262 0.00254 0.00002
Cr1 0.00564 -0.01677 0.00573
Cr2 -0.00685 0.15366 0.00282
Cr3 -0.00132 0.00133 0.00041
Cr4 -0.00190 -0.01155 -0.01093
Zn1 -0.00180 -0.00195 0.00355
Zn2 0.00312 0.00038 -0.00317
Br1 -0.00052 -0.00102 0.00342
Br2 0.01795 -0.01764 0.00416
Br3 -0.02084 -0.03381 0.00643
Br4 0.00171 0.00309 0.00051
Br5 -0.00025 -0.00032 0.00012
Br6 -0.00152 0.00003 -0.00156
Br7 -0.00023 0.00395 -0.00140
Br8 0.00258 -0.01285 -0.01110
Br9 -0.00082 -0.00088 -0.00044
Br10 0.00249 -0.01487 -0.01525
Br11 0.00039 0.00000 -0.00100
Br12 0.00120 -0.00049 -0.00092
Br13 -0.01830 -0.03677 0.01355
Br14 -0.00034 0.00273 -0.00091
Br15 -0.00038 0.00026 0.00001
Br16 0.00071 0.00112 0.00085
I1 -0.00007 0.00054 -0.00173
I2 0.00145 -0.00071 0.00216
I3 0.02055 -0.01746 0.00537
I4 0.00079 -0.00091 0.00086

Cr2 moved by -0.00057 -0.00644 0.01353
Cu1 -0.00028 -0.00116 -0.00021
Cu2 0.00611 -0.00223 0.00236
Cr1 0.00441 -0.01020 0.00321
Cr2 0.00697 0.06265 -0.14760
Cr3 -0.00049 0.00004 0.00004
Cr4 0.00588 0.00468 -0.01021
Zn1 -0.00213 -0.00307 0.00400
Zn2 0.00265 0.00164 -0.00286
Br1 -0.00109 -0.00183 0.00278
Br2 0.01042 -0.01031 0.01091
Br3 -0.01600 -0.02161 0.01363
Br4 0.00090 0.00348 -0.00068
Br5 -0.00085 0.00046 -0.00035
Br6 -0.00126 0.00033 -0.00113
Br7 -0.00040 0.00190 -0.00087
Br8 -0.00517 0.00452 0.04869
Br9 -0.00033 -0.00064 -0.00069
Br10 -0.00700 0.00725 0.04693
Br11 0.00036 0.00041 -0.00077
Br12 0.00074 -0.00043 -0.00119
Br13 -0.01695 -0.02644 0.02131
Br14 -0.00064 0.00032 0.00022
Br15 -0.00058 0.00036 0.00019
Br16 0.00085 0.00130 0.00164
I1 -0.00054 0.00009 -0.00190
I2 0.00163 -0.00023 0.00225
I3 0.01327 -0.01010 0.00949
I4 -0.00045 -0.00117 0.00081

Cr2 moved by 0.00057 0.00644 -0.01353
Cu1 -0.00096 -0.00178 -0.00126
Cu2 -0.00595 0.00369 -0.00764
Cr1 -0.00587 0.01004 -0.00143
Cr2 -0.00476 -0.06328 0.14892
Cr3 -0.00170 0.00240 -0.00154
Cr4 -0.00733 -0.00441 0.00884
Zn1 0.00015 0.00042 -0.00150
Zn2 0.00104 -0.00028 -0.00055
Br1 0.00011 0.00046 0.00104
Br2 -0.01172 0.00842 -0.00926
Br3 0.01427 0.02172 -0.01240
Br4 0.00030 0.00166 0.00186
Br5 -0.00013 -0.00095 0.00152
Br6 -0.00244 -0.00095 0.00028
Br7 0.00111 -0.00045 -0.00018
Br8 0.00629 -0.00370 -0.04724
Br9 -0.00127 -0.00037 -0.00053
Br10 0.00663 -0.00871 -0.05044
Br11 0.00067 0.00002 0.00141
Br12 0.00182 -0.00058 -0.00143
Br13 0.01557 0.02733 -0.02048
Br14 0.00166 -0.00172 -0.00072
Br15 -0.00064 0.00093 -0.00027
Br16 0.00004 -0.00094 0.00074
I1 -0.00013 -0.00010 0.00079
I2 0.00261 0.00031 0.00088
I3 -0.01186 0.01105 -0.00925
I4 0.00250 -0.00021 -0.00014

Cr3 moved by 0.01500 0.00008 0.00008
Cu1 -0.00802 -0.00613 0.00049
Cu2 -0.00765 -0.00419 -0.00113
Cr1 -0.00219 -0.00079 -0.00004
Cr2 0.00046 -0.00030 0.00092
Cr3 -0.17428 0.01014 -0.00194
Cr4 -0.00129 0.00039 0.00002
Zn1 0.00114 -0.00845 -0.01090
Zn2 0.00390 -0.00646 -0.01325
Br1 0.00027 0.00044 0.00148
Br2 -0.00040 -0.00118 0.00101
Br3 -0.00018 0.00083 0.00001
Br4 0.00170 0.00396 0.00032
Br5 0.05227 -0.01259 0.01368
Br6 -0.00233 0.00035 0.00144
Br7 0.00077 0.00051 -0.00031
Br8 0.00080 -0.00014 -0.00063
Br9 0.02557 0.01778 -0.00355
Br10 0.00031 0.00058 -0.00117
Br11 0.01335 -0.00147 0.00096
Br12 0.05367 -0.01264 0.01256
Br13 -0.00088 -0.00016 0.00006
Br14 0.00078 -0.00054 -0.00058
Br15 0.01195 -0.00094 -0.00027
Br16 0.02587 0.01799 -0.00133
I1 -0.00039 0.00060 -0.00078
I2 0.00250 0.00110 0.00355
I3 0.00086 0.00098 -0.00033
I4 0.00144 0.00030 -0.00028

Cr3 moved by -0.01500 -0.00008 -0.00008
Cu1 0.00675 0.00319 -0.00197
Cu2 0.00786 0.00563 -0.00407
Cr1 0.00073 0.00071 0.00184
Cr2 0.00168 -0.00067 -0.00054
Cr3 0.17215 -0.00791 0.00049
Cr4 -0.00014 -0.00013 -0.00139
Zn1 -0.00312 0.00576 0.01335
Zn2 -0.00019 0.00788 0.00990
Br1 -0.00125 -0.00183 0.00231
Br2 -0.00120 -0.00052 0.00067
Br3 -0.00085 0.00053 0.00097
Br4 -0.00048 0.00120 0.00093
Br5 -0.04953 0.01051 -0.01166
Br6 -0.00139 -0.00097 -0.00228
Br7 -0.00007 0.00096 -0.00075
Br8 0.00054 -0.00002 -0.00006
Br9 -0.02689 -0.01816 0.00219
Br10 -0.00080 -0.00122 0.00073
Br11 -0.01235 0.00196 -0.00011
Br12 -0.05496 0.01333 -0.01611
Br13 -0.00123 0.00003 0.00094
Br14 0.00022 -0.00086 0.00009
Br15 -0.01315 0.00217 0.00001
Br16 -0.02519 -0.01822 0.00384
I1 -0.00028 -0.00061 -0.00030
I2 0.00176 -0.00104 -0.00042
I3 0.00077 -0.00006 0.00049
I4 0.00062 -0.00169 0.00093

Cr3 moved by -0.00086 0.01498 -0.00005
Cu1 -0.00459 0.00589 -0.00288
Cu2 -0.00521 0.00785 -0.00512
Cr1 -0.00102 0.00210 0.00226
Cr2 0.00042 -0.00065 -0.00126
Cr3 0.01862 -0.16182 0.00033
Cr4 -0.00135 -0.00012 -0.00161
Zn1 -0.00619 0.00416 0.00765
Zn2 -0.00332 0.00638 0.00473
Br1 -0.00093 -0.00350 0.00133
Br2 -0.00063 -0.00135 0.00096
Br3 0.00007 0.00020 0.00036
Br4 0.00026 0.00016 0.00065
Br5 -0.01736 0.01491 -0.00427
Br6 -0.00102 -0.00116 -0.00186
Br7 0.00055 0.00039 -0.00042
Br8 0.00069 0.00026 0.00052
Br9 0.02017 0.04294 -0.00718
Br10 -0.00005 0.00003 -0.00038
Br11 -0.00170 0.01373 0.00906
Br12 -0.01766 0.01543 -0.00681
Br13 -0.00093 0.00030 0.00123
Br14 0.00090 -0.00100 -0.00026
Br15 -0.00265 0.01362 0.00746
Br16 0.02088 0.04108 -0.00393
I1 -0.00122 0.00005 -0.00054
I2 0.00315 -0.00096 0.00124
I3 0.00016 0.00037 -0.00129
I4 -0.00001 0.00072 0.00007

Cr3 moved by 0.00086 -0.01498 0.00005
Cu1 0.00336 -0.00878 0.00140
Cu2 0.00542 -0.00643 -0.00009
Cr1 -0.00044 -0.00217 -0.00045
Cr2 0.00173 -0.00032 0.00165
Cr3 -0.02077 0.16426 -0.00179
Cr4 -0.00009 0.00039 0.00024
Zn1 0.00427 -0.00679 -0.00520
Zn2 0.00697 -0.00502 -0.00808
Br1 -0.00005 0.00209 0.00247
Br2 -0.00097 -0.00034 0.00071
Br3 -0.00110 0.00116 0.00062
Br4 0.00098 0.00501 0.00055
Br5 0.01700 -0.01549 0.00555
Br6 -0.00268 0.00053 0.00101
Br7 0.00016 0.00107 -0.00064
Br8 0.00066 -0.00042 -0.00119
Br9 -0.02019 -0.04078 0.00516
Br10 -0.00044 -0.00067 -0.00004
Br11 0.00272 -0.01329 -0.00846
Br12 0.01955 -0.01631 0.00405
Br13 -0.00118 -0.00043 -0.00024
Br14 0.00010 -0.00041 -0.00023
Br15 0.00144 -0.01236 -0.00752
Br16 -0.02160 -0.04393 0.00711
I1 0.00058 -0.00006 -0.00055
I2 0.00109 0.00103 0.00188
I3 0.00144 0.00056 0.00151
I4 0.00205 -0.00209 0.00058

Cr3 moved by -0.00057 -0.00644 0.01353
Cu1 0.00282 -0.00636 -0.00001
Cu2 0.00437 -0.00400 -0.00180
Cr1 -0.00118 0.00027 0.00242
Cr2 0.00211 -0.00143 0.00111
Cr3 0.00100 0.07119 -0.13897
Cr4 0.00023 -0.00034 -0.00026
Zn1 -0.01083 0.00432 -0.00816
Zn2 -0.00726 0.00643 -0.01132
Br1 -0.00059 -0.00140 0.00434
Br2 -0.00159 -0.00034 0.00072
Br3 -0.00002 0.00109 0.00023
Br4 0.00080 0.00190 0.00262
Br5 0.01383 -0.00820 0.01754
Br6 -0.00022 -0.00040 -0.00011
Br7 -0.00031 0.00107 -0.00063
Br8 0.00081 -0.00002 -0.00071
Br9 -0.01461 -0.02516 0.01274
Br10 -0.00034 -0.00063 -0.00002
Br11 0.00271 -0.00053 0.04304
Br12 0.01667 -0.00882 0.01615
Br13 -0.00098 0.00006 0.00028
Br14 0.00085 -0.00064 -0.00044
Br15 0.00038 -0.00008 0.04353
Br16 -0.01465 -0.02642 0.01388
I1 -0.00018 -0.00060 -0.00016
I2 0.00387 0.00068 0.00215
I3 0.00078 -0.00014 0.00140
I4 0.00154 -0.00152 0.00046

Cr3 moved by 0.00057 0.00644 -0.01353
Cu1 -0.00405 0.00344 -0.00145
Cu2 -0.00417 0.00545 -0.00342
Cr1 -0.00028 -0.00034 -0.00062
Cr2 0.00003 0.00045 -0.00073
Cr3 -0.00312 -0.06871 0.13746
Cr4 -0.00167 0.00061 -0.00111
Zn1 0.00885 -0.00697 0.01071
Zn2 0.01098 -0.00506 0.00787
Br1 -0.00038 -0.00001 -0.00053
Br2 -0.00001 -0.00135 0.00096
Br3 -0.00101 0.00026 0.00075
Br4 0.00042 0.00327 -0.00142
Br5 -0.01458 0.00771 -0.01640
Br6 -0.00348 -0.00022 -0.00074
Br7 0.00102 0.00039 -0.00043
Br8 0.00054 -0.00014 0.00002
Br9 0.01360 0.02542 -0.01414
Br10 -0.00016 -0.00001 -0.00041
Br11 -0.00146 0.00019 -0.04495
Br12 -0.01436 0.00783 -0.01873
Br13 -0.00113 -0.00019 0.00072
Br14 0.00014 -0.00076 -0.00006
Br15 -0.00190 0.00207 -0.04106
Br16 0.01494 0.02549 -0.01131
I1 -0.00048 0.00059 -0.00095
I2 0.00038 -0.00062 0.00097
I3 0.00084 0.00106 -0.00119
I4 0.00051 0.00014 0.00019

Cr4 moved by 0.01500 0.00008 0.00008
Cu1 -0.00144 -0.00060 0.00354
Cu2 -0.00030 0.00061 -0.00234
Cr1 -0.01268 -0.00578 0.00299
Cr2 -0.00075 0.00077 0.00801
Cr3 -0.00166 0.00054 -0.00004
Cr4 -0.13837 -0.00573 -0.00283
Zn1 0.00022 -0.00169 0.00003
Zn2 0.00129 0.00052 -0.00152
Br1 0.00011 -0.00093 0.00229
Br2 0.00107 -0.00084 0.00051
Br3 0.00108 0.00081 -0.00007
Br4 0.00033 0.00252 0.00132
Br5 -0.00055 -0.00021 0.00054
Br6 -0.00154 -0.00042 -0.00031
Br7 0.04113 -0.01112 0.00425
Br8 0.02272 0.01901 -0.00857
Br9 -0.00161 0.00027 -0.00166
Br10 -0.00012 0.00000 -0.00154
Br11 0.00004 0.00052 0.00008
Br12 0.00149 -0.00031 -0.00182
Br13 0.00876 0.00033 -0.00392
Br14 0.02667 0.01774 -0.00437
Br15 -0.00036 0.00077 -0.00011
Br16 0.00090 0.00037 0.00095
I1 0.04179 -0.01693 0.00832
I2 0.00267 -0.00026 0.00169
I3 0.00205 0.00016 -0.00176
I4 0.00704 -0.00012 -0.00365

Cr4 moved by -0.01500 -0.00008 -0.00008
Cu1 0.00022 -0.00236 -0.00498
Cu2 0.00050 0.00085 -0.00287
Cr1 0.01121 0.00569 -0.00118
Cr2 0.00291 -0.00174 -0.00761
Cr3 -0.00052 0.00188 -0.00146
Cr4 0.13680 0.00575 0.00107
Zn1 -0.00219 -0.00093 0.00247
Zn2 0.00241 0.00084 -0.00188
Br1 -0.00110 -0.00043 0.00153
Br2 -0.00267 -0.00083 0.00117
Br3 -0.00211 0.00054 0.00105
Br4 0.00089 0.00261 -0.00010
Br5 -0.00044 -0.00028 0.00061
Br6 -0.00217 -0.00021 -0.00055
Br7 -0.04284 0.01420 -0.00572
Br8 -0.02182 -0.02016 0.00808
Br9 0.00001 -0.00129 0.00045
Br10 -0.00039 -0.00064 0.00108
Br11 0.00098 -0.00009 0.00056
Br12 0.00106 -0.00069 -0.00080
Br13 -0.01092 -0.00038 0.00513
Br14 -0.02521 -0.01832 0.00367
Br15 -0.00087 0.00052 0.00003
Br16 0.00000 -0.00002 0.00144
I1 -0.03993 0.01574 -0.00860
I2 0.00157 0.00033 0.00145
I3 -0.00042 0.00076 0.00197
I4 -0.00497 -0.00132 0.00401

Cr4 moved by -0.00086 0.01498 -0.00005
Cu1 0.00081 -0.00253 -0.00311
Cu2 0.00029 0.00107 -0.00172
Cr1 -0.00704 0.01674 -0.00335
Cr2 0.00237 0.01121 0.01045
Cr3 -0.00079 0.00100 -0.00142
Cr4 0.00256 -0.14615 -0.00115
Zn1 -0.00197 -0.00086 0.00288
Zn2 0.00289 0.00088 -0.00365
Br1 -0.00178 -0.00125 0.00166
Br2 -0.00019 -0.00410 0.00146
Br3 0.00029 -0.00292 0.00095
Br4 0.00077 0.00278 -0.00075
Br5 -0.00050 -0.00011 0.00033
Br6 -0.00107 -0.00076 -0.00140
Br7 -0.01764 0.01679 -0.00383
Br8 0.01713 0.03667 -0.01239
Br9 -0.00094 -0.00152 0.00000
Br10 -0.00023 -0.00051 -0.00180
Br11 0.00036 0.00039 0.00015
Br12 0.00104 -0.00024 -0.00076
Br13 -0.00242 0.01119 0.01121
Br14 0.02082 0.03469 -0.00575
Br15 -0.00060 0.00084 0.00110
Br16 0.00065 0.00074 0.00111
I1 -0.01800 0.01664 -0.00581
I2 0.00157 0.00002 0.00195
I3 0.00064 -0.00021 0.00121
I4 0.00101 0.00951 0.01244

Cr4 moved by 0.00086 -0.01498 0.00005
Cu1 -0.00204 -0.00041 0.00168
Cu2 -0.00008 0.00039 -0.00349
Cr1 0.00554 -0.01662 0.00508
Cr2 -0.00029 -0.01227 -0.01014
Cr3 -0.00138 0.00141 -0.00008
Cr4 -0.00317 0.14590 0.00057
Zn1 0.00000 -0.00176 -0.00039
Zn2 0.00080 0.00049 0.00026
Br1 0.00079 -0.00013 0.00215
Br2 -0.00141 0.00242 0.00022
Br3 -0.00135 0.00429 0.00002
Br4 0.00045 0.00234 0.00196
Br5 -0.00050 -0.00039 0.00083
Br6 -0.00262 0.00013 0.00055
Br7 0.01726 -0.01464 0.00258
Br8 -0.01743 -0.03928 0.01222
Br9 -0.00065 0.00051 -0.00122
Br10 -0.00028 -0.00014 0.00132
Br11 0.00067 0.00003 0.00048
Br12 0.00152 -0.00076 -0.00187
Br13 0.00032 -0.01142 -0.01053
Br14 -0.01835 -0.03360 0.00456
Br15 -0.00063 0.00045 -0.00117
Br16 0.00025 -0.00038 0.00127
I1 0.01786 -0.01673 0.00486
I2 0.00269 0.00005 0.00119
I3 0.00100 0.00112 -0.00101
I4 0.00105 -0.01101 -0.01191

Cr4 moved by -0.00057 -0.00644 0.01353
Cu1 0.00271 -0.00302 0.00216
Cu2 0.00071 0.00082 -0.00195
Cr1 0.00427 -0.00937 0.00285
Cr2 0.00745 0.00405 -0.00935
Cr3 -0.00054 0.00053 -0.00043
Cr4 0.00554 0.06191 -0.13733
Zn1 -0.00051 -0.00067 -0.00002
Zn2 0.00058 -0.00092 0.00064
Br1 -0.00002 0.00009 0.00031
Br2 -0.00144 0.00025 0.00067
Br3 -0.00165 0.00169 0.00114
Br4 -0.00026 0.00189 0.00152
Br5 -0.00092 -0.00032 0.00060
Br6 -0.00229 -0.00014 0.00067
Br7 0.01105 -0.00873 0.00888
Br8 -0.01482 -0.02700 0.01969
Br9 -0.00068 0.00055 -0.00023
Br10 -0.00167 -0.00086 -0.00003
Br11 0.00049 0.00015 0.00073
Br12 0.00110 -0.00006 -0.00213
Br13 -0.00684 0.00449 0.04599
Br14 -0.01435 -0.02271 0.01252
Br15 -0.00072 0.00080 -0.00104
Br16 0.00064 -0.00010 0.00110
I1 0.01212 -0.01078 0.00806
I2 0.00294 0.00011 0.00138
I3 0.00082 0.00044 -0.00147
I4 -0.00370 0.00689 0.04507

Cr4 moved by 0.00057 0.00644 -0.01353
Cu1 -0.00391 0.00007 -0.00357
Cu2 -0.00051 0.00064 -0.00325
Cr1 -0.00573 0.00937 -0.00102
Cr2 -0.00529 -0.00501 0.00974
Cr3 -0.00163 0.00187 -0.00107
Cr4 -0.00725 -0.06169 0.13539
Zn1 -0.00146 -0.00196 0.00251
Zn2 0.00312 0.00229 -0.00403
Br1 -0.00095 -0.00146 0.00351
Br2 -0.00016 -0.00193 0.00100
Br3 0.00061 -0.00033 -0.00016
Br4 0.00149 0.00323 -0.00032
Br5 -0.00007 -0.00017 0.00056
Br6 -0.00140 -0.00050 -0.00153
Br7 -0.01061 0.01038 -0.00988
Br8 0.01546 0.02584 -0.02020
Br9 -0.00091 -0.00155 -0.00098
Br10 0.00117 0.00022 -0.00042
Br11 0.00054 0.00027 -0.00009
Br12 0.00146 -0.00094 -0.00049
Br13 0.00499 -0.00558 -0.04698
Br14 0.01603 0.02254 -0.01323
Br15 -0.00051 0.00049 0.00096
Br16 0.00025 0.00045 0.00128
I1 -0.01250 0.01069 -0.00914
I2 0.00131 -0.00004 0.00175
I3 0.00082 0.00048 0.00167
I4 0.00568 -0.00766 -0.04198

Zn1 moved by 0.01500 0.00008 0.00008
Cu1 0.00085 -0.00111 -0.00079
Cu2 -0.00036 0.00023 -0.00594
Cr1 -0.00177 -0.00425 -0.01161
Cr2 0.00039 0.00028 -0.00072
Cr3 0.00104 -0.00386 -0.01400
Cr4 0.00048 -0.00077 -0.00055
Zn1 -0.13033 0.00141 0.02405
Zn2 0.00354 0.00062 -0.00241
Br1 -0.00085 -0.00110 0.00213
Br2 -0.00080 -0.00208 0.00209
Br3 0.00022 0.00025 0.00098
Br4 0.00541 0.02389 -0.00218
Br5 0.00264 0.00007 0.00315
Br6 0.07405 0.01432 -0.02555
Br7 -0.00002 0.00196 -0.00052
Br8 0.00030 -0.00007 -0.00003
Br9 -0.00094 -0.00002 -0.00026
Br10 0.00003 -0.00037 -0.00012
Br11 0.04573 -0.03030 0.02467
Br12 0.00038 0.00041 -0.00079
Br13 -0.00099 -0.00013 0.00052
Br14 -0.00052 0.00033 0.00001
Br15 -0.00092 0.00128 0.00211
Br16 0.00060 -0.00041 0.00180
I1 -0.00080 0.00008 -0.00025
I2 0.00113 0.00044 0.00367
I3 0.00102 0.00038 -0.00018
I4 0.00051 -0.00151 0.00072

Zn1 moved by -0.01500 -0.00008 -0.00008
Cu1 -0.00208 -0.00183 -0.00068
Cu2 0.00058 0.00123 0.00072
Cr1 0.00034 0.00416 0.01338
Cr2 0.00175 -0.00125 0.00111
Cr3 -0.00321 0.00635 0.01255
Cr4 -0.00192 0.00103 -0.00083
Zn1 0.12583 -0.00711 -0.01736
Zn2 0.00015 0.00074 -0.00100
Br1 -0.00014 -0.00028 0.00167
Br2 -0.00080 0.00039 -0.00042
Br3 -0.00125 0.00111 0.00000
Br4 -0.00387 -0.01866 0.00340
Br5 -0.00370 -0.00073 -0.00231
Br6 -0.07307 -0.01412 0.02207
Br7 0.00072 -0.00050 -0.00054
Br8 0.00105 -0.00009 -0.00065
Br9 -0.00066 -0.00100 -0.00097
Br10 -0.00053 -0.00026 -0.00032
Br11 -0.04714 0.03301 -0.02526
Br12 0.00217 -0.00142 -0.00182
Br13 -0.00113 0.00000 0.00048
Br14 0.00154 -0.00174 -0.00051
Br15 -0.00030 0.00000 -0.00218
Br16 0.00026 0.00076 0.00058
I1 0.00012 -0.00009 -0.00085
I2 0.00312 -0.00038 -0.00055
I3 0.00062 0.00054 0.00038
I4 0.00154 0.00013 -0.00006

Zn1 moved by -0.00086 0.01498 -0.00005
Cu1 0.00223 0.00469 -0.00177
Cu2 0.00137 -0.00539 -0.01042
Cr1 -0.00203 -0.00126 -0.00030
Cr2 0.00082 0.00009 -0.00141
Cr3 -0.00836 0.00658 0.00843
Cr4 -0.00116 0.00061 0.00021
Zn1 0.01293 -0.09858 0.01513
Zn2 0.00186 0.00351 -0.00116
Br1 -0.00174 -0.00289 0.00290
Br2 -0.00018 -0.00115 0.00056
Br3 -0.00088 0.00023 0.00072
Br4 0.01570 0.06345 -0.00766
Br5 0.00398 0.00848 0.01650
Br6 0.00609 -0.00027 -0.00146
Br7 0.00134 0.00110 -0.00062
Br8 0.00042 -0.00011 0.00030
Br9 -0.00034 -0.00348 0.00030
Br10 0.00025 -0.00005 0.00005
Br11 -0.03546 0.02425 -0.01799
Br12 0.00203 -0.00184 -0.00178
Br13 -0.00099 -0.00036 -0.00015
Br14 0.00020 0.00017 0.00002
Br15 -0.00003 -0.00038 -0.00163
Br16 0.00011 0.00206 0.00010
I1 -0.00098 0.00047 -0.00041
I2 0.00212 0.00007 0.00182
I3 0.00153 0.00055 -0.00058
I4 -0.00082 -0.00054 0.00034

Zn1 moved by 0.00086 -0.01498 0.00005
Cu1 -0.00345 -0.00762 0.00030
Cu2 -0.00119 0.00690 0.00525
Cr1 0.00057 0.00123 0.00211
Cr2 0.00131 -0.00106 0.00180
Cr3 0.00614 -0.00416 -0.00988
Cr4 -0.00026 -0.00035 -0.00159
Zn1 -0.01093 0.10003 -0.01424
Zn2 0.00183 -0.00215 -0.00224
Br1 0.00075 0.00151 0.00090
Br2 -0.00142 -0.00054 0.00111
Br3 -0.00015 0.00113 0.00026
Br4 -0.01615 -0.06287 0.01028
Br5 -0.00492 -0.00899 -0.01495
Br6 -0.01047 -0.00053 0.00093
Br7 -0.00065 0.00036 -0.00044
Br8 0.00092 -0.00004 -0.00098
Br9 -0.00125 0.00247 -0.00152
Br10 -0.00075 -0.00058 -0.00052
Br11 0.03487 -0.02322 0.01802
Br12 0.00052 0.00084 -0.00083
Br13 -0.00112 0.00023 0.00115
Br14 0.00080 -0.00158 -0.00051
Br15 -0.00120 0.00167 0.00157
Br16 0.00079 -0.00172 0.00228
I1 0.00030 -0.00048 -0.00068
I2 0.00212 0.00000 0.00133
I3 0.00010 0.00037 0.00079
I4 0.00287 -0.00084 0.00032

Zn1 moved by -0.00057 -0.00644 0.01353
Cu1 -0.00326 -0.00513 -0.00036
Cu2 -0.00372 -0.00249 0.00535
Cr1 -0.00300 0.00134 0.00981
Cr2 0.00141 -0.00282 0.00272
Cr3 -0.00901 0.00436 -0.01129
Cr4 -0.00169 0.00140 -0.00172
Zn1 0.02103 0.05572 -0.07325
Zn2 0.00096 -0.00022 -0.00186
Br1 0.00014 0.00028 0.00137
Br2 -0.00154 0.00003 0.00065
Br3 0.00044 0.00215 0.00011
Br4 -0.01114 -0.04344 0.00948
Br5 0.00815 0.01125 0.02925
Br6 -0.03540 -0.00511 0.01204
Br7 0.00128 -0.00036 -0.00036
Br8 0.00099 -0.00010 -0.00105
Br9 -0.00065 0.00084 -0.00063
Br10 -0.00050 0.00001 -0.00103
Br11 0.02680 -0.01628 0.01804
Br12 0.00217 -0.00047 -0.00050
Br13 -0.00079 0.00023 0.00057
Br14 0.00059 -0.00172 -0.00033
Br15 -0.00025 0.00070 0.00128
Br16 0.00102 -0.00058 0.00171
I1 0.00020 -0.00029 -0.00040
I2 0.00295 0.00052 0.00001
I3 0.00024 0.00090 0.00043
I4 0.00260 -0.00072 -0.00001

Zn1 moved by 0.00057 0.00644 -0.01353
Cu1 0.00203 0.00220 -0.00111
Cu2 0.00387 0.00390 -0.01051
Cr1 0.00161 -0.00142 -0.00799
Cr2 0.00075 0.00188 -0.00233
Cr3 0.00685 -0.00195 0.00978
Cr4 0.00027 -0.00113 0.00035
Zn1 -0.02264 -0.05731 0.07441
Zn2 0.00274 0.00159 -0.00155
Br1 -0.00113 -0.00166 0.00244
Br2 -0.00005 -0.00172 0.00102
Br3 -0.00151 -0.00080 0.00087
Br4 0.01167 0.04643 -0.00820
Br5 -0.00897 -0.01083 -0.02685
Br6 0.03273 0.00436 -0.01296
Br7 -0.00059 0.00182 -0.00070
Br8 0.00035 -0.00006 0.00036
Br9 -0.00095 -0.00186 -0.00059
Br10 0.00001 -0.00065 0.00058
Br11 -0.02665 0.01710 -0.01734
Br12 0.00038 -0.00054 -0.00212
Br13 -0.00133 -0.00037 0.00043
Br14 0.00042 0.00031 -0.00016
Br15 -0.00098 0.00059 -0.00135
Br16 -0.00014 0.00092 0.00067
I1 -0.00088 0.00029 -0.00070
I2 0.00129 -0.00046 0.00311
I3 0.00139 0.00002 -0.00022
I4 -0.00054 -0.00066 0.00066

Zn2 moved by 0.01500 0.00008 0.00008
Cu1 -0.00090 -0.00182 -0.00436
Cu2 0.00194 0.00131 -0.00258
Cr1 -0.00228 -0.00320 -0.00823
Cr2 0.00249 -0.00166 0.00059
Cr3 0.00094 -0.00384 -0.01320
Cr4 -0.00128 0.00113 -0.00163
Zn1 0.00071 -0.00119 0.00039
Zn2 -0.12428 0.00793 0.01235
Br1 0.00625 0.02482 0.00017
Br2 -0.00116 0.00063 0.00068
Br3 -0.00174 0.00196 0.00088
Br4 0.00029 0.00207 0.00084
Br5 -0.00125 0.00052 0.00103
Br6 -0.00278 0.00035 0.00303
Br7 0.00034 -0.00075 0.00084
Br8 0.00074 -0.00015 -0.00031
Br9 -0.00075 -0.00100 -0.00005
Br10 -0.00087 -0.00044 -0.00021
Br11 0.00029 0.00079 0.00227
Br12 0.00433 -0.00020 0.00119
Br13 -0.00141 0.00008 0.00095
Br14 0.00136 -0.00142 0.00017
Br15 0.04415 -0.03462 0.02553
Br16 0.00012 0.00065 0.00141
I1 -0.00032 -0.00006 -0.00073
I2 0.07397 0.00837 -0.02115
I3 0.00019 0.00064 0.00025
I4 0.00091 -0.00090 -0.00011

Zn2 moved by -0.01500 -0.00008 -0.00008
Cu1 -0.00037 -0.00113 0.00288
Cu2 -0.00176 0.00014 -0.00263
Cr1 0.00080 0.00315 0.01008
Cr2 -0.00035 0.00070 -0.00019
Cr3 -0.00313 0.00619 0.01167
Cr4 -0.00016 -0.00087 0.00026
Zn1 -0.00267 -0.00144 0.00211
Zn2 0.13063 -0.00416 -0.01943
Br1 -0.00755 -0.02604 0.00360
Br2 -0.00044 -0.00232 0.00100
Br3 0.00070 -0.00059 0.00010
Br4 0.00094 0.00307 0.00038
Br5 0.00027 -0.00101 0.00013
Br6 -0.00093 -0.00098 -0.00388
Br7 0.00037 0.00221 -0.00191
Br8 0.00061 0.00000 -0.00038
Br9 -0.00081 0.00000 -0.00117
Br10 0.00038 -0.00021 -0.00023
Br11 0.00074 -0.00036 -0.00164
Br12 -0.00172 -0.00063 -0.00347
Br13 -0.00070 -0.00021 0.00004
Br14 -0.00035 0.00002 -0.00066
Br15 -0.04329 0.03366 -0.02442
Br16 0.00077 -0.00028 0.00097
I1 -0.00035 0.00005 -0.00037
I2 -0.07418 -0.00876 0.02647
I3 0.00145 0.00028 -0.00006
I4 0.00114 -0.00048 0.00077

Zn2 moved by -0.00086 0.01498 -0.00005
Cu1 0.00079 -0.00674 -0.00819
Cu2 0.00270 0.00724 -0.00374
Cr1 -0.00182 -0.00032 0.00062
Cr2 0.00065 -0.00013 0.00136
Cr3 -0.00838 0.00680 0.00856
Cr4 -0.00083 0.00026 -0.00234
Zn1 -0.00116 0.00150 0.00164
Zn2 0.01335 -0.10385 0.00854
Br1 0.02143 0.06523 -0.00287
Br2 0.00002 -0.00057 0.00081
Br3 -0.00089 0.00146 0.00087
Br4 -0.00034 0.00031 0.00157
Br5 0.00029 -0.00156 0.00022
Br6 -0.00184 -0.00060 -0.00046
Br7 0.00092 0.00041 -0.00095
Br8 0.00076 -0.00013 -0.00076
Br9 -0.00109 0.00158 -0.00154
Br10 -0.00103 -0.00078 -0.00075
Br11 0.00113 -0.00084 -0.00120
Br12 0.00529 0.00897 0.01560
Br13 -0.00121 0.00023 0.00150
Br14 0.00021 -0.00116 0.00001
Br15 -0.03601 0.02706 -0.01973
Br16 0.00080 -0.00257 0.00214
I1 -0.00016 0.00018 -0.00117
I2 0.00534 -0.00263 0.00138
I3 0.00036 0.00085 -0.00008
I4 0.00075 -0.00018 -0.00103

Zn2 moved by 0.00086 -0.01498 0.00005
Cu1 -0.00202 0.00375 0.00667
Cu2 -0.00252 -0.00579 -0.00148
Cr1 0.00035 0.00022 0.00119
Cr2 0.00148 -0.00083 -0.00097
Cr3 0.00624 -0.00438 -0.01009
Cr4 -0.00059 0.00000 0.00097
Zn1 -0.00081 -0.00413 0.00086
Zn2 -0.01411 0.10148 -0.01087
Br1 -0.02042 -0.06205 0.00567
Br2 -0.00160 -0.00112 0.00087
Br3 -0.00015 -0.00010 0.00011
Br4 0.00156 0.00483 -0.00035
Br5 -0.00127 0.00106 0.00094
Br6 -0.00186 -0.00003 -0.00040
Br7 -0.00021 0.00106 -0.00011
Br8 0.00059 -0.00003 0.00007
Br9 -0.00051 -0.00256 0.00032
Br10 0.00054 0.00014 0.00031
Br11 -0.00009 0.00126 0.00183
Br12 -0.00279 -0.00998 -0.01866
Br13 -0.00090 -0.00036 -0.00050
Br14 0.00079 -0.00024 -0.00050
Br15 0.03660 -0.02658 0.02041
Br16 0.00009 0.00294 0.00024
I1 -0.00052 -0.00019 0.00006
I2 -0.00046 0.00275 0.00147
I3 0.00128 0.00006 0.00028
I4 0.00132 -0.00120 0.00170

Zn2 moved by -0.00057 -0.00644 0.01353
Cu1 -0.00438 -0.00490 0.00622
Cu2 -0.00227 -0.00276 -0.00245
Cr1 -0.00281 0.00067 0.00709
Cr2 0.00038 0.00072 -0.00091
Cr3 -0.00850 0.00428 -0.01154
Cr4 -0.00047 -0.00175 0.00159
Zn1 -0.00166 -0.00209 0.00117
Zn2 0.01805 0.05359 -0.06651
Br1 -0.01350 -0.04048 0.00667
Br2 -0.00044 -0.00169 0.00113
Br3 -0.00026 -0.00033 0.00026
Br4 0.00094 0.00347 0.00031
Br5 0.00027 -0.00034 0.00136
Br6 -0.00121 -0.00054 -0.00307
Br7 -0.00032 0.00173 -0.00062
Br8 0.00088 0.00004 -0.00047
Br9 -0.00030 -0.00130 -0.00015
Br10 0.00089 -0.00021 0.00022
Br11 0.00092 0.00027 0.00165
Br12 0.00905 0.01004 0.02568
Br13 -0.00081 -0.00037 -0.00049
Br14 0.00128 0.00078 -0.00064
Br15 0.02813 -0.01919 0.01940
Br16 0.00069 0.00146 0.00132
I1 -0.00053 0.00038 -0.00024
I2 -0.02666 -0.00072 0.01178
I3 0.00121 0.00017 0.00046
I4 0.00143 -0.00093 0.00079

Zn2 moved by 0.00057 0.00644 -0.01353
Cu1 0.00318 0.00200 -0.00774
Cu2 0.00245 0.00420 -0.00276
Cr1 0.00129 -0.00073 -0.00529
Cr2 0.00174 -0.00169 0.00129
Cr3 0.00629 -0.00186 0.01006
Cr4 -0.00098 0.00199 -0.00296
Zn1 -0.00032 -0.00055 0.00134
Zn2 -0.01529 -0.05265 0.06418
Br1 0.01315 0.04075 -0.00268
Br2 -0.00115 -0.00001 0.00055
Br3 -0.00077 0.00170 0.00072
Br4 0.00029 0.00168 0.00090
Br5 -0.00125 -0.00015 -0.00019
Br6 -0.00249 -0.00008 0.00222
Br7 0.00102 -0.00027 -0.00043
Br8 0.00048 -0.00019 -0.00021
Br9 -0.00129 0.00030 -0.00107
Br10 -0.00139 -0.00043 -0.00066
Br11 0.00011 0.00015 -0.00103
Br12 -0.00665 -0.01193 -0.02945
Br13 -0.00130 0.00025 0.00148
Br14 -0.00024 -0.00217 0.00014
Br15 -0.02831 0.01991 -0.01947
Br16 0.00020 -0.00109 0.00106
I1 -0.00015 -0.00039 -0.00087
I2 0.03031 0.00095 -0.00873
I3 0.00043 0.00075 -0.00026
I4 0.00063 -0.00045 -0.00014

Br1 moved by 0.01500 0.00008 0.00008
Cu1 0.00359 -0.00150 -0.00251
Cu2 -0.00022 0.00078 -0.00289
Cr1 -0.00062 0.00087 0.00253
Cr2 0.00088 -0.00047 -0.00047
Cr3 -0.00032 0.00079 -0.00103
Cr4 -0.00010 -0.00112 -0.00075
Zn1 -0.00133 -0.00260 0.00134
Zn2 0.00889 0.02212 -0.00604
Br1 -0.03367 -0.02709 0.00844
Br2 -0.00041 -0.00130 0.00011
Br3 -0.00035 0.00046 0.00063
Br4 0.00333 0.00629 -0.00265
Br5 -0.00049 0.00003 0.00062
Br6 -0.00147 -0.00015 -0.00109
Br7 0.00031 0.00101 -0.00109
Br8 0.00079 0.00012 -0.00038
Br9 0.00485 -0.00674 -0.00570
Br10 0.00439 0.00046 0.00074
Br11 0.00035 0.00033 0.00031
Br12 0.00090 0.00301 0.00064
Br13 -0.00101 0.00043 0.00124
Br14 0.00046 -0.00067 -0.00030
Br15 0.00016 -0.00101 0.00093
Br16 0.00036 0.00153 0.00088
I1 -0.00096 -0.00031 -0.00022
I2 0.00734 0.00406 -0.00223
I3 0.00127 0.00147 0.00100
I4 0.00308 -0.00080 0.00796

Br1 moved by -0.01500 -0.00008 -0.00008
Cu1 -0.00483 -0.00142 0.00110
Cu2 0.00038 0.00072 -0.00233
Cr1 -0.00084 -0.00095 -0.00073
Cr2 0.00126 -0.00049 0.00086
Cr3 -0.00186 0.00161 -0.00049
Cr4 -0.00132 0.00139 -0.00063
Zn1 -0.00064 -0.00005 0.00116
Zn2 -0.00498 -0.02111 0.00271
Br1 0.03243 0.02595 -0.00459
Br2 -0.00120 -0.00040 0.00158
Br3 -0.00069 0.00090 0.00036
Br4 -0.00206 -0.00109 0.00380
Br5 -0.00050 -0.00051 0.00054
Br6 -0.00223 -0.00048 0.00024
Br7 0.00039 0.00046 0.00003
Br8 0.00055 -0.00028 -0.00031
Br9 -0.00639 0.00562 0.00437
Br10 -0.00483 -0.00102 -0.00115
Br11 0.00068 0.00010 0.00034
Br12 0.00168 -0.00399 -0.00324
Br13 -0.00111 -0.00057 -0.00026
Br14 0.00055 -0.00072 -0.00020
Br15 -0.00143 0.00237 -0.00102
Br16 0.00053 -0.00116 0.00150
I1 0.00027 0.00030 -0.00090
I2 -0.00318 -0.00404 0.00543
I3 0.00037 -0.00054 -0.00079
I4 -0.00101 -0.00058 -0.00737

Br1 moved by -0.00086 0.01498 -0.00005
Cu1 -0.00239 0.00709 0.00943
Cu2 -0.00108 -0.00398 -0.00207
Cr1 -0.00055 0.00101 0.00235
Cr2 0.00102 -0.00014 -0.00088
Cr3 0.00000 -0.00153 -0.00276
Cr4 -0.00100 -0.00038 -0.00011
Zn1 -0.00137 -0.00347 0.00125
Zn2 0.02557 0.06221 -0.01390
Br1 -0.02369 -0.10515 0.00355
Br2 -0.00125 -0.00132 0.00141
Br3 -0.00047 0.00034 0.00050
Br4 0.00404 0.00639 -0.00290
Br5 -0.00068 0.00040 0.00061
Br6 -0.00135 -0.00010 -0.00080
Br7 0.00027 0.00119 -0.00094
Br8 0.00061 -0.00007 -0.00003
Br9 -0.00623 0.00372 0.00367
Br10 0.00159 0.00080 0.00069
Br11 0.00024 0.00065 0.00070
Br12 0.00234 0.00887 0.00363
Br13 -0.00096 -0.00041 -0.00027
Br14 0.00054 -0.00032 -0.00024
Br15 -0.00426 0.01135 -0.00150
Br16 0.00053 0.00872 -0.00106
I1 -0.00056 -0.00066 -0.00100
I2 0.00618 0.00361 -0.00104
I3 0.00190 0.00306 0.00267
I4 0.00099 -0.00188 -0.00095

Br1 moved by 0.00086 -0.01498 0.00005
Cu1 0.00117 -0.01002 -0.01113
Cu2 0.00131 0.00542 -0.00314
Cr1 -0.00092 -0.00107 -0.00052
Cr2 0.00111 -0.00082 0.00126
Cr3 -0.00223 0.00389 0.00127
Cr4 -0.00043 0.00062 -0.00127
Zn1 -0.00060 0.00083 0.00126
Zn2 -0.02398 -0.06545 0.01151
Br1 0.02451 0.10848 -0.00045
Br2 -0.00035 -0.00039 0.00027
Br3 -0.00057 0.00101 0.00048
Br4 -0.00277 -0.00124 0.00406
Br5 -0.00031 -0.00088 0.00054
Br6 -0.00235 -0.00053 -0.00007
Br7 0.00043 0.00028 -0.00012
Br8 0.00074 -0.00008 -0.00065
Br9 0.00472 -0.00470 -0.00498
Br10 -0.00206 -0.00143 -0.00112
Br11 0.00079 -0.00023 -0.00007
Br12 0.00015 -0.01006 -0.00636
Br13 -0.00116 0.00027 0.00127
Br14 0.00047 -0.00108 -0.00026
Br15 0.00313 -0.01031 0.00153
Br16 0.00035 -0.00803 0.00335
I1 -0.00011 0.00066 -0.00013
I2 -0.00195 -0.00356 0.00418
I3 -0.00023 -0.00208 -0.00240
I4 0.00113 0.00049 0.00171

Br1 moved by -0.00057 -0.00644 0.01353
Cu1 -0.00303 0.00062 0.02231
Cu2 0.00003 0.00154 -0.00300
Cr1 -0.00078 0.00038 -0.00132
Cr2 0.00127 -0.00198 0.00094
Cr3 -0.00199 0.00186 0.00231
Cr4 -0.00029 0.00022 -0.00262
Zn1 -0.00059 0.00059 0.00115
Zn2 -0.01110 -0.03284 0.00670
Br1 0.01834 0.04992 -0.04889
Br2 -0.00248 -0.00025 0.00260
Br3 -0.00004 0.00099 0.00058
Br4 -0.00383 -0.00241 0.00489
Br5 -0.00038 -0.00051 0.00044
Br6 -0.00240 -0.00050 0.00050
Br7 0.00077 -0.00032 0.00019
Br8 0.00074 0.00016 -0.00037
Br9 -0.00534 0.00405 -0.00124
Br10 -0.00186 -0.00008 -0.00083
Br11 0.00073 -0.00014 -0.00021
Br12 0.00172 -0.00113 -0.00269
Br13 -0.00093 0.00070 0.00194
Br14 0.00058 -0.00143 -0.00024
Br15 0.00281 -0.00888 -0.00037
Br16 0.00104 -0.00505 0.00246
I1 -0.00017 0.00034 -0.00233
I2 -0.00389 -0.00399 0.00408
I3 0.00084 0.00095 0.00037
I4 0.01023 -0.00280 0.01265

Br1 moved by 0.00057 0.00644 -0.01353
Cu1 0.00207 -0.00417 -0.02538
Cu2 0.00018 -0.00007 -0.00220
Cr1 -0.00068 -0.00044 0.00312
Cr2 0.00088 0.00101 -0.00053
Cr3 -0.00017 0.00054 -0.00379
Cr4 -0.00116 0.00004 0.00123
Zn1 -0.00137 -0.00324 0.00135
Zn2 0.01414 0.03259 -0.01023
Br1 -0.01880 -0.04918 0.05472
Br2 0.00083 -0.00143 -0.00086
Br3 -0.00098 0.00037 0.00041
Br4 0.00520 0.00767 -0.00380
Br5 -0.00061 0.00002 0.00072
Br6 -0.00130 -0.00013 -0.00136
Br7 -0.00006 0.00178 -0.00125
Br8 0.00060 -0.00031 -0.00032
Br9 0.00373 -0.00505 0.00007
Br10 0.00136 -0.00057 0.00039
Br11 0.00030 0.00057 0.00084
Br12 0.00084 0.00019 0.00011
Br13 -0.00118 -0.00083 -0.00095
Br14 0.00043 0.00003 -0.00026
Br15 -0.00398 0.01003 0.00028
Br16 -0.00016 0.00552 -0.00010
I1 -0.00050 -0.00037 0.00118
I2 0.00804 0.00402 -0.00094
I3 0.00078 -0.00004 -0.00019
I4 -0.00841 0.00144 -0.01226

Br2 moved by 0.01500 0.00008 0.00008
Cu1 -0.00057 -0.00115 -0.00035
Cu2 0.00018 0.00052 -0.00337
Cr1 0.02927 0.02307 -0.00449
Cr2 0.04300 -0.01539 0.00658
Cr3 -0.00068 0.00139 -0.00152
Cr4 0.00116 0.00084 -0.00097
Zn1 -0.00100 -0.00070 0.00073
Zn2 0.00149 0.00148 -0.00095
Br1 -0.00010 -0.00113 -0.00012
Br2 -0.08933 -0.01233 0.00114
Br3 0.01174 0.00411 0.00001
Br4 0.00052 0.00253 0.00104
Br5 -0.00048 -0.00036 0.00097
Br6 -0.00117 0.00124 -0.00281
Br7 -0.00112 0.00219 -0.00101
Br8 0.00190 -0.00224 -0.00184
Br9 -0.00079 -0.00058 -0.00054
Br10 0.00152 -0.00141 0.00139
Br11 0.00065 0.00008 0.00118
Br12 0.00136 -0.00058 -0.00139
Br13 -0.00216 0.00103 0.00028
Br14 -0.00162 -0.00451 0.00073
Br15 -0.00041 0.00037 0.00034
Br16 0.00060 -0.00025 0.00187
I1 -0.00053 0.00035 0.00030
I2 0.00256 0.00212 0.00238
I3 0.00294 -0.00001 -0.00004
I4 0.00107 -0.00070 0.00047

Br2 moved by -0.01500 -0.00008 -0.00008
Cu1 -0.00067 -0.00179 -0.00111
Cu2 0.00001 0.00095 -0.00184
Cr1 -0.03122 -0.02414 0.00655
Cr2 -0.04325 0.01597 -0.00671
Cr3 -0.00149 0.00102 0.00002
Cr4 -0.00257 -0.00057 -0.00040
Zn1 -0.00100 -0.00193 0.00179
Zn2 0.00222 -0.00011 -0.00245
Br1 -0.00089 -0.00025 0.00390
Br2 0.09100 0.01013 0.00081
Br3 -0.01320 -0.00286 0.00098
Br4 0.00071 0.00262 0.00017
Br5 -0.00051 -0.00013 0.00019
Br6 -0.00248 -0.00187 0.00195
Br7 0.00182 -0.00077 -0.00004
Br8 -0.00057 0.00210 0.00117
Br9 -0.00081 -0.00042 -0.00068
Br10 -0.00201 0.00078 -0.00186
Br11 0.00039 0.00034 -0.00053
Br12 0.00120 -0.00043 -0.00122
Br13 0.00008 -0.00121 0.00073
Br14 0.00263 0.00312 -0.00122
Br15 -0.00082 0.00091 -0.00042
Br16 0.00029 0.00060 0.00051
I1 -0.00015 -0.00036 -0.00140
I2 0.00170 -0.00205 0.00076
I3 -0.00137 0.00101 0.00018
I4 0.00099 -0.00069 0.00018

Br2 moved by -0.00086 0.01498 -0.00005
Cu1 -0.00053 -0.00126 -0.00061
Cu2 0.00022 0.00052 -0.00120
Cr1 0.01740 0.03688 -0.00503
Cr2 -0.01433 0.01651 -0.00372
Cr3 -0.00144 0.00068 -0.00040
Cr4 -0.00081 -0.00316 -0.00102
Zn1 -0.00222 -0.00172 0.00202
Zn2 0.00334 0.00099 -0.00244
Br1 -0.00096 -0.00115 0.00242
Br2 -0.00514 -0.07778 0.01390
Br3 0.00167 -0.00029 0.00040
Br4 0.00093 0.00293 -0.00024
Br5 -0.00018 -0.00001 0.00033
Br6 0.00034 0.00043 -0.00337
Br7 0.00197 0.00430 -0.00211
Br8 -0.00176 0.00350 0.00182
Br9 -0.00056 -0.00059 -0.00065
Br10 -0.00138 0.00023 -0.00103
Br11 0.00053 0.00037 -0.00019
Br12 0.00104 -0.00050 -0.00133
Br13 -0.00314 0.00614 -0.00014
Br14 0.00074 0.00510 -0.00191
Br15 -0.00087 0.00075 -0.00016
Br16 0.00028 0.00083 0.00053
I1 0.00007 0.00127 -0.00041
I2 0.00404 0.00491 0.00443
I3 -0.00027 0.00077 -0.00045
I4 0.00104 -0.00066 0.00057

Br2 moved by 0.00086 -0.01498 0.00005
Cu1 -0.00071 -0.00168 -0.00087
Cu2 -0.00003 0.00094 -0.00402
Cr1 -0.02044 -0.03936 0.00749
Cr2 0.01546 -0.01680 0.00390
Cr3 -0.00074 0.00175 -0.00109
Cr4 -0.00062 0.00345 -0.00035
Zn1 0.00026 -0.00090 0.00048
Zn2 0.00034 0.00037 -0.00096
Br1 -0.00003 -0.00022 0.00140
Br2 0.00634 0.07785 -0.01270
Br3 -0.00260 0.00167 0.00059
Br4 0.00030 0.00221 0.00147
Br5 -0.00081 -0.00048 0.00082
Br6 -0.00403 -0.00103 0.00251
Br7 -0.00134 -0.00294 0.00108
Br8 0.00304 -0.00363 -0.00247
Br9 -0.00104 -0.00042 -0.00058
Br10 0.00091 -0.00090 0.00059
Br11 0.00049 0.00006 0.00082
Br12 0.00152 -0.00051 -0.00128
Br13 0.00093 -0.00605 0.00108
Br14 0.00027 -0.00671 0.00148
Br15 -0.00035 0.00054 0.00008
Br16 0.00061 -0.00048 0.00185
I1 -0.00073 -0.00124 -0.00066
I2 0.00013 -0.00494 -0.00136
I3 0.00186 0.00017 0.00061
I4 0.00102 -0.00072 0.00008

Br2 moved by -0.00057 -0.00644 0.01353
Cu1 -0.00074 -0.00166 -0.00102
Cu2 -0.00044 0.00113 -0.00316
Cr1 -0.01552 -0.02479 0.01463
Cr2 0.00939 -0.00914 0.01043
Cr3 -0.00081 0.00155 -0.00090
Cr4 -0.00109 0.00206 -0.00045
Zn1 0.00069 -0.00137 0.00074
Zn2 0.00108 0.00046 -0.00117
Br1 -0.00098 0.00002 0.00371
Br2 0.00818 0.04575 -0.03591
Br3 -0.00253 0.00079 -0.00037
Br4 0.00016 0.00209 0.00131
Br5 -0.00080 -0.00032 0.00094
Br6 -0.00778 -0.00496 0.00671
Br7 -0.00055 -0.00192 -0.00069
Br8 -0.00132 0.00104 -0.00042
Br9 -0.00107 -0.00039 -0.00064
Br10 0.00459 -0.00289 0.00232
Br11 0.00075 0.00005 0.00104
Br12 0.00146 -0.00061 -0.00148
Br13 0.00042 -0.00416 0.00079
Br14 0.00042 -0.00453 0.00060
Br15 -0.00045 0.00052 0.00001
Br16 0.00057 -0.00023 0.00148
I1 -0.00025 -0.00002 -0.00017
I2 0.00387 0.00249 0.00198
I3 0.00172 -0.00020 -0.00038
I4 0.00104 -0.00077 0.00008

Br2 moved by 0.00057 0.00644 -0.01353
Cu1 -0.00050 -0.00128 -0.00046
Cu2 0.00064 0.00033 -0.00207
Cr1 0.01337 0.02357 -0.01266
Cr2 -0.00749 0.00838 -0.01010
Cr3 -0.00137 0.00087 -0.00059
Cr4 -0.00034 -0.00178 -0.00093
Zn1 -0.00264 -0.00127 0.00178
Zn2 0.00261 0.00089 -0.00225
Br1 0.00002 -0.00141 0.00003
Br2 -0.00860 -0.04638 0.03735
Br3 0.00157 0.00057 0.00134
Br4 0.00106 0.00304 -0.00009
Br5 -0.00019 -0.00016 0.00022
Br6 0.00387 0.00416 -0.00729
Br7 0.00121 0.00333 -0.00038
Br8 0.00269 -0.00121 -0.00026
Br9 -0.00053 -0.00061 -0.00058
Br10 -0.00524 0.00232 -0.00286
Br11 0.00030 0.00037 -0.00038
Br12 0.00110 -0.00040 -0.00113
Br13 -0.00257 0.00414 0.00021
Br14 0.00058 0.00304 -0.00109
Br15 -0.00078 0.00077 -0.00009
Br16 0.00031 0.00059 0.00090
I1 -0.00042 0.00000 -0.00094
I2 0.00041 -0.00239 0.00116
I3 -0.00009 0.00114 0.00057
I4 0.00101 -0.00061 0.00057

Br3 moved by 0.01500 0.00008 0.00008
Cu1 -0.00060 -0.00153 -0.00114
Cu2 0.00016 0.00078 -0.00286
Cr1 0.05223 -0.02009 0.00724
Cr2 0.02738 0.02121 -0.00554
Cr3 -0.00077 0.00181 0.00010
Cr4 0.00089 0.00104 -0.00144
Zn1 -0.00026 -0.00164 0.00222
Zn2 0.00065 0.00025 -0.00168
Br1 -0.00033 -0.00063 0.00246
Br2 0.01189 0.00205 0.00044
Br3 -0.10021 0.00567 0.00009
Br4 0.00061 0.00261 0.00060
Br5 -0.00067 -0.00026 0.00048
Br6 0.00007 -0.00168 0.00290
Br7 -0.00184 0.00096 -0.00055
Br8 0.00066 0.00071 0.00028
Br9 -0.00090 -0.00064 -0.00060
Br10 0.00023 0.00046 -0.00164
Br11 0.00103 -0.00055 -0.00302
Br12 0.00161 -0.00068 -0.00138
Br13 -0.00163 0.00158 0.00057
Br14 0.00187 -0.00326 0.00068
Br15 -0.00040 0.00039 -0.00032
Br16 0.00048 0.00044 0.00103
I1 -0.00065 -0.00033 -0.00020
I2 0.00613 -0.00296 -0.00167
I3 0.00132 -0.00496 0.00258
I4 0.00107 -0.00075 0.00037

Br3 moved by -0.01500 -0.00008 -0.00008
Cu1 -0.00064 -0.00141 -0.00033
Cu2 0.00003 0.00069 -0.00236
Cr1 -0.05087 0.01823 -0.00486
Cr2 -0.02482 -0.02126 0.00567
Cr3 -0.00142 0.00060 -0.00160
Cr4 -0.00230 -0.00075 0.00006
Zn1 -0.00172 -0.00099 0.00029
Zn2 0.00306 0.00112 -0.00173
Br1 -0.00066 -0.00075 0.00134
Br2 -0.01305 -0.00365 0.00123
Br3 0.09553 -0.00341 0.00054
Br4 0.00062 0.00253 0.00063
Br5 -0.00031 -0.00024 0.00067
Br6 -0.00377 0.00103 -0.00372
Br7 0.00249 0.00054 -0.00052
Br8 0.00066 -0.00089 -0.00096
Br9 -0.00069 -0.00036 -0.00063
Br10 -0.00074 -0.00111 0.00120
Br11 0.00000 0.00099 0.00369
Br12 0.00094 -0.00033 -0.00123
Br13 -0.00049 -0.00167 0.00042
Br14 -0.00082 0.00176 -0.00115
Br15 -0.00083 0.00090 0.00025
Br16 0.00041 -0.00009 0.00135
I1 -0.00002 0.00032 -0.00089
I2 -0.00187 0.00296 0.00476
I3 0.00032 0.00587 -0.00240
I4 0.00098 -0.00063 0.00028

Br3 moved by -0.00086 0.01498 -0.00005
Cu1 -0.00067 -0.00127 -0.00071
Cu2 0.00056 0.00046 -0.00164
Cr1 -0.02112 0.02212 -0.00276
Cr2 0.01760 0.03374 -0.00683
Cr3 -0.00096 0.00071 -0.00055
Cr4 -0.00066 -0.00352 -0.00123
Zn1 -0.00146 -0.00177 0.00259
Zn2 0.00318 0.00155 -0.00237
Br1 -0.00072 -0.00104 0.00204
Br2 0.00192 -0.00179 0.00076
Br3 0.00849 -0.07936 0.01474
Br4 0.00069 0.00286 0.00009
Br5 -0.00045 -0.00009 0.00043
Br6 -0.00278 -0.00033 -0.00200
Br7 -0.00326 0.00631 -0.00223
Br8 0.00336 0.00553 0.00120
Br9 -0.00068 -0.00066 -0.00055
Br10 0.00041 0.00073 -0.00295
Br11 0.00017 0.00019 0.00060
Br12 0.00094 -0.00044 -0.00100
Br13 0.00211 0.00375 0.00066
Br14 -0.00206 0.00078 -0.00116
Br15 -0.00096 0.00101 0.00020
Br16 0.00048 0.00055 0.00101
I1 -0.00039 0.00033 -0.00103
I2 -0.00326 0.00243 0.00495
I3 -0.00149 0.00769 -0.00311
I4 0.00100 -0.00050 0.00084

Br3 moved by 0.00086 -0.01498 0.00005
Cu1 -0.00058 -0.00168 -0.00077
Cu2 -0.00036 0.00101 -0.00358
Cr1 0.02086 -0.02288 0.00483
Cr2 -0.01400 -0.03236 0.00650
Cr3 -0.00122 0.00172 -0.00094
Cr4 -0.00079 0.00378 -0.00014
Zn1 -0.00050 -0.00087 -0.00008
Zn2 0.00050 -0.00019 -0.00104
Br1 -0.00026 -0.00033 0.00177
Br2 -0.00362 0.00010 0.00091
Br3 -0.01241 0.07893 -0.01321
Br4 0.00054 0.00228 0.00114
Br5 -0.00054 -0.00041 0.00073
Br6 -0.00097 -0.00027 0.00111
Br7 0.00408 -0.00506 0.00124
Br8 -0.00194 -0.00557 -0.00184
Br9 -0.00092 -0.00035 -0.00068
Br10 -0.00091 -0.00140 0.00251
Br11 0.00087 0.00023 0.00000
Br12 0.00162 -0.00058 -0.00162
Br13 -0.00417 -0.00382 0.00032
Br14 0.00316 -0.00223 0.00068
Br15 -0.00027 0.00026 -0.00029
Br16 0.00041 -0.00019 0.00137
I1 -0.00029 -0.00033 -0.00006
I2 0.00760 -0.00238 -0.00187
I3 0.00307 -0.00652 0.00320
I4 0.00105 -0.00088 -0.00019

Br3 moved by -0.00057 -0.00644 0.01353
Cu1 -0.00058 -0.00163 -0.00070
Cu2 -0.00052 0.00109 -0.00335
Cr1 0.01096 -0.01204 0.01237
Cr2 -0.01106 -0.02066 0.01364
Cr3 -0.00160 0.00125 -0.00124
Cr4 -0.00136 0.00205 0.00041
Zn1 -0.00038 -0.00088 0.00037
Zn2 0.00170 0.00070 -0.00146
Br1 -0.00029 -0.00053 0.00190
Br2 -0.00324 -0.00073 -0.00002
Br3 0.00049 0.04634 -0.03936
Br4 0.00054 0.00241 0.00087
Br5 -0.00045 -0.00052 0.00052
Br6 0.00404 -0.00250 0.00509
Br7 0.00306 -0.00316 0.00036
Br8 0.00120 0.00045 -0.00138
Br9 -0.00087 -0.00035 -0.00080
Br10 -0.00309 -0.00470 0.00538
Br11 -0.00109 0.00094 0.00443
Br12 0.00127 -0.00049 -0.00126
Br13 -0.00296 -0.00292 -0.00093
Br14 0.00203 -0.00160 -0.00113
Br15 -0.00076 0.00072 0.00014
Br16 0.00047 -0.00019 0.00135
I1 -0.00024 -0.00023 -0.00023
I2 -0.00086 0.00254 0.00330
I3 0.00252 -0.00459 0.00180
I4 0.00108 -0.00078 -0.00005

Br3 moved by 0.00057 0.00644 -0.01353
Cu1 -0.00066 -0.00132 -0.00077
Cu2 0.00072 0.00038 -0.00187
Cr1 -0.01218 0.01178 -0.01055
Cr2 0.01387 0.02085 -0.01348
Cr3 -0.00059 0.00118 -0.00027
Cr4 -0.00008 -0.00177 -0.00178
Zn1 -0.00158 -0.00176 0.00214
Zn2 0.00200 0.00067 -0.00195
Br1 -0.00071 -0.00084 0.00189
Br2 0.00157 -0.00096 0.00171
Br3 -0.00266 -0.04611 0.04049
Br4 0.00068 0.00273 0.00036
Br5 -0.00054 0.00003 0.00064
Br6 -0.00756 0.00184 -0.00578
Br7 -0.00229 0.00453 -0.00141
Br8 0.00013 -0.00065 0.00071
Br9 -0.00073 -0.00066 -0.00043
Br10 0.00274 0.00423 -0.00604
Br11 0.00205 -0.00049 -0.00368
Br12 0.00129 -0.00052 -0.00135
Br13 0.00087 0.00281 0.00195
Br14 -0.00098 0.00017 0.00063
Br15 -0.00047 0.00057 -0.00021
Br16 0.00042 0.00054 0.00103
I1 -0.00044 0.00023 -0.00087
I2 0.00509 -0.00250 -0.00017
I3 -0.00092 0.00565 -0.00163
I4 0.00097 -0.00061 0.00071

Br4 moved by 0.01500 0.00008 0.00008
Cu1 -0.00032 -0.00152 -0.00095
Cu2 0.00517 0.00031 -0.00525
Cr1 -0.00067 0.00077 0.00247
Cr2 0.00171 -0.00155 0.00004
Cr3 0.00000 0.00092 -0.00062
Cr4 -0.00099 0.00026 -0.00161
Zn1 0.00358 0.01520 -0.00357
Zn2 0.00153 -0.00029 -0.00182
Br1 0.00218 0.00284 -0.00126
Br2 -0.00089 -0.00054 0.00049
Br3 -0.00052 0.00075 0.00045
Br4 -0.03309 -0.01704 0.00947
Br5 -0.00162 0.00417 0.00304
Br6 0.00260 0.00307 -0.00442
Br7 0.00090 0.00033 -0.00175
Br8 0.00064 0.00017 -0.00001
Br9 -0.00067 0.00061 -0.00085
Br10 0.00064 -0.00019 0.00634
Br11 0.00145 -0.00191 0.00124
Br12 0.00120 -0.00020 -0.00131
Br13 -0.00100 0.00005 0.00059
Br14 0.00054 -0.00091 -0.00023
Br15 -0.00075 0.00073 -0.00006
Br16 0.00708 -0.00620 -0.00356
I1 0.00007 0.00139 0.00060
I2 0.00243 0.00013 0.00131
I3 -0.00027 0.00043 0.00077
I4 0.00908 -0.00177 0.00048

Br4 moved by -0.01500 -0.00008 -0.00008
Cu1 -0.00090 -0.00150 -0.00052
Cu2 -0.00500 0.00115 0.00002
Cr1 -0.00080 -0.00084 -0.00067
Cr2 0.00042 0.00058 0.00034
Cr3 -0.00219 0.00153 -0.00085
Cr4 -0.00045 -0.00001 0.00022
Zn1 -0.00577 -0.01769 0.00603
Zn2 0.00217 0.00167 -0.00158
Br1 -0.00322 -0.00427 0.00513
Br2 -0.00070 -0.00116 0.00119
Br3 -0.00051 0.00060 0.00054
Br4 0.03458 0.02222 -0.00835
Br5 0.00060 -0.00471 -0.00191
Br6 -0.00624 -0.00365 0.00351
Br7 -0.00019 0.00114 0.00066
Br8 0.00071 -0.00032 -0.00067
Br9 -0.00092 -0.00164 -0.00037
Br10 -0.00114 -0.00045 -0.00674
Br11 -0.00037 0.00227 -0.00059
Br12 0.00136 -0.00081 -0.00130
Br13 -0.00111 -0.00018 0.00041
Br14 0.00046 -0.00049 -0.00026
Br15 -0.00048 0.00055 -0.00002
Br16 -0.00629 0.00669 0.00606
I1 -0.00076 -0.00139 -0.00170
I2 0.00181 -0.00006 0.00183
I3 0.00191 0.00049 -0.00053
I4 -0.00696 0.00027 0.00014

Br4 moved by -0.00086 0.01498 -0.00005
Cu1 -0.00227 -0.00660 -0.00005
Cu2 -0.00221 0.01042 0.00757
Cr1 -0.00058 0.00129 0.00249
Cr2 0.00077 -0.00094 0.00096
Cr3 0.00027 -0.00110 -0.00257
Cr4 -0.00075 0.00034 -0.00127
Zn1 0.02069 0.06439 -0.01746
Zn2 0.00138 -0.00155 -0.00182
Br1 0.00303 0.00313 -0.00140
Br2 -0.00084 -0.00050 0.00050
Br3 -0.00048 0.00097 0.00046
Br4 -0.01732 -0.10858 0.00647
Br5 0.00084 0.01271 0.00772
Br6 0.00145 0.00290 -0.00348
Br7 -0.00006 0.00012 0.00020
Br8 0.00083 -0.00023 -0.00077
Br9 -0.00059 0.00749 -0.00252
Br10 -0.00017 -0.00174 -0.00205
Br11 -0.00354 0.01018 -0.00133
Br12 0.00112 0.00016 -0.00119
Br13 -0.00106 0.00008 0.00081
Br14 0.00055 -0.00104 -0.00018
Br15 -0.00089 0.00112 0.00039
Br16 -0.00573 0.00413 0.00513
I1 0.00112 0.00203 0.00183
I2 0.00257 0.00006 0.00151
I3 0.00093 -0.00044 -0.00063
I4 0.00096 0.00119 0.00069

Br4 moved by 0.00086 -0.01498 0.00005
Cu1 0.00101 0.00369 -0.00143
Cu2 0.00236 -0.00893 -0.01249
Cr1 -0.00088 -0.00137 -0.00072
Cr2 0.00137 -0.00001 -0.00056
Cr3 -0.00241 0.00356 0.00108
Cr4 -0.00069 -0.00008 -0.00010
Zn1 -0.02089 -0.06243 0.01852
Zn2 0.00231 0.00292 -0.00159
Br1 -0.00406 -0.00451 0.00527
Br2 -0.00076 -0.00119 0.00118
Br3 -0.00056 0.00038 0.00052
Br4 0.01707 0.10890 -0.00423
Br5 -0.00174 -0.01293 -0.00639
Br6 -0.00516 -0.00350 0.00263
Br7 0.00077 0.00136 -0.00127
Br8 0.00052 0.00007 0.00008
Br9 -0.00101 -0.00882 0.00137
Br10 -0.00037 0.00112 0.00152
Br11 0.00448 -0.00955 0.00186
Br12 0.00143 -0.00117 -0.00142
Br13 -0.00106 -0.00021 0.00019
Br14 0.00046 -0.00036 -0.00032
Br15 -0.00033 0.00016 -0.00047
Br16 0.00653 -0.00379 -0.00267
I1 -0.00183 -0.00209 -0.00301
I2 0.00167 0.00001 0.00163
I3 0.00069 0.00134 0.00087
I4 0.00108 -0.00258 -0.00005

Br4 moved by -0.00057 -0.00644 0.01353
Cu1 -0.00007 0.00030 -0.00132
Cu2 -0.00329 0.00261 0.01772
Cr1 -0.00065 0.00000 -0.00161
Cr2 0.00121 -0.00013 -0.00134
Cr3 -0.00203 0.00227 0.00204
Cr4 -0.00005 -0.00115 0.00000
Zn1 -0.01236 -0.03677 0.01404
Zn2 0.00227 0.00259 -0.00151
Br1 -0.00516 -0.00592 0.00625
Br2 -0.00038 -0.00176 0.00136
Br3 -0.00054 0.00007 0.00053
Br4 0.01813 0.05437 -0.05191
Br5 0.00029 -0.00128 -0.00165
Br6 -0.00729 -0.00433 0.00315
Br7 -0.00194 0.00158 0.00241
Br8 0.00065 0.00039 0.00066
Br9 -0.00052 -0.00567 0.00040
Br10 0.00742 -0.00156 0.01226
Br11 0.00444 -0.00883 0.00020
Br12 0.00146 -0.00093 -0.00149
Br13 -0.00104 0.00001 0.00031
Br14 0.00074 -0.00040 -0.00039
Br15 -0.00040 0.00023 -0.00062
Br16 -0.00381 0.00388 0.00034
I1 -0.00047 0.00047 0.00011
I2 0.00162 -0.00016 0.00202
I3 0.00201 0.00069 -0.00205
I4 -0.00024 -0.00059 0.00008

Br4 moved by 0.00057 0.00644 -0.01353
Cu1 -0.00119 -0.00325 -0.00015
Cu2 0.00317 -0.00059 -0.02154
Cr1 -0.00082 -0.00007 0.00342
Cr2 0.00095 -0.00084 0.00175
Cr3 -0.00018 0.00015 -0.00356
Cr4 -0.00140 0.00142 -0.00139
Zn1 0.01109 0.03623 -0.01164
Zn2 0.00142 -0.00122 -0.00189
Br1 0.00404 0.00442 -0.00232
Br2 -0.00121 0.00007 0.00031
Br3 -0.00049 0.00128 0.00045
Br4 -0.01742 -0.05181 0.05158
Br5 -0.00128 0.00070 0.00277
Br6 0.00369 0.00376 -0.00403
Br7 0.00272 -0.00014 -0.00358
Br8 0.00070 -0.00053 -0.00133
Br9 -0.00108 0.00457 -0.00162
Br10 -0.00773 0.00092 -0.01242
Br11 -0.00348 0.00938 0.00044
Br12 0.00110 -0.00008 -0.00112
Br13 -0.00108 -0.00013 0.00069
Br14 0.00026 -0.00100 -0.00011
Br15 -0.00082 0.00105 0.00055
Br16 0.00473 -0.00354 0.00198
I1 -0.00019 -0.00047 -0.00119
I2 0.00262 0.00023 0.00111
I3 -0.00039 0.00026 0.00231
I4 0.00228 -0.00076 0.00057

Br5 moved by 0.01500 0.00008 0.00008
Cu1 -0.00046 -0.00100 -0.00091
Cu2 0.00319 0.00493 -0.00417
Cr1 0.00013 0.00102 0.00236
Cr2 0.00138 -0.00070 -0.00030
Cr3 0.04806 -0.01224 0.01002
Cr4 -0.00076 0.00012 -0.00116
Zn1 0.00218 0.00352 0.01345
Zn2 0.00107 0.00141 -0.00055
Br1 -0.00048 -0.00086 0.00195
Br2 -0.00078 -0.00053 0.00065
Br3 -0.00070 0.00072 0.00055
Br4 -0.00045 0.00395 0.00206
Br5 -0.08330 0.00593 -0.02129
Br6 0.00012 -0.00176 -0.00675
Br7 0.00041 0.00049 -0.00048
Br8 0.00069 -0.00009 -0.00014
Br9 -0.00076 -0.00277 0.00006
Br10 -0.00058 -0.00151 0.00071
Br11 0.00376 -0.00098 0.00563
Br12 0.01006 -0.00081 -0.00223
Br13 -0.00090 -0.00003 0.00146
Br14 0.00077 -0.00097 -0.00034
Br15 0.00231 -0.00157 -0.00275
Br16 0.01058 0.00269 0.00157
I1 -0.00030 -0.00005 -0.00066
I2 0.00231 0.00060 0.00225
I3 0.00168 0.00119 -0.00150
I4 0.00081 -0.00070 0.00053

Br5 moved by -0.01500 -0.00008 -0.00008
Cu1 -0.00080 -0.00198 -0.00055
Cu2 -0.00303 -0.00365 -0.00097
Cr1 -0.00159 -0.00109 -0.00057
Cr2 0.00077 -0.00026 0.00069
Cr3 -0.05379 0.01619 -0.01238
Cr4 -0.00067 0.00013 -0.00022
Zn1 -0.00401 -0.00608 -0.01080
Zn2 0.00260 -0.00006 -0.00288
Br1 -0.00050 -0.00050 0.00186
Br2 -0.00081 -0.00116 0.00102
Br3 -0.00034 0.00064 0.00043
Br4 0.00172 0.00127 -0.00082
Br5 0.08597 -0.00800 0.02314
Br6 -0.00383 0.00113 0.00588
Br7 0.00029 0.00097 -0.00058
Br8 0.00066 -0.00007 -0.00055
Br9 -0.00076 0.00174 -0.00127
Br10 0.00006 0.00090 -0.00116
Br11 -0.00270 0.00141 -0.00502
Br12 -0.00745 -0.00003 -0.00044
Br13 -0.00121 -0.00011 -0.00043
Br14 0.00024 -0.00043 -0.00016
Br15 -0.00358 0.00290 0.00273
Br16 -0.01000 -0.00242 0.00080
I1 -0.00038 0.00005 -0.00044
I2 0.00193 -0.00055 0.00087
I3 -0.00005 -0.00028 0.00171
I4 0.00125 -0.00068 0.00013

Br5 moved by -0.00086 0.01498 -0.00005
Cu1 -0.00050 -0.00340 -0.00010
Cu2 -0.00026 0.00182 -0.00282
Cr1 -0.00071 -0.00015 -0.00048
Cr2 0.00137 -0.00038 0.00106
Cr3 -0.01593 0.01666 -0.00386
Cr4 -0.00068 0.00027 -0.00067
Zn1 -0.00093 0.00717 0.01657
Zn2 0.00267 -0.00062 -0.00245
Br1 -0.00023 -0.00003 0.00194
Br2 -0.00091 -0.00064 0.00086
Br3 -0.00052 0.00084 0.00026
Br4 0.00496 0.01542 0.00575
Br5 0.01228 -0.05599 -0.01734
Br6 -0.00276 0.00018 0.00362
Br7 0.00023 0.00052 -0.00061
Br8 0.00065 -0.00025 -0.00054
Br9 -0.00710 0.00826 -0.00400
Br10 -0.00201 0.00466 -0.00275
Br11 0.00068 -0.00157 0.00000
Br12 0.00021 0.00110 -0.00200
Br13 -0.00123 -0.00002 0.00037
Br14 0.00045 -0.00079 -0.00029
Br15 -0.00374 0.00243 0.00168
Br16 0.00793 -0.00022 0.00210
I1 0.00019 -0.00007 -0.00067
I2 0.00273 0.00378 0.00605
I3 0.00167 0.00177 -0.00192
I4 0.00147 -0.00076 0.00022

Br5 moved by 0.00086 -0.01498 0.00005
Cu1 -0.00071 0.00048 -0.00138
Cu2 0.00024 -0.00066 -0.00229
Cr1 -0.00075 0.00009 0.00226
Cr2 0.00076 -0.00058 -0.00068
Cr3 0.01315 -0.01406 0.00229
Cr4 -0.00076 -0.00001 -0.00070
Zn1 -0.00109 -0.00980 -0.01464
Zn2 0.00104 0.00200 -0.00095
Br1 -0.00076 -0.00136 0.00187
Br2 -0.00068 -0.00106 0.00081
Br3 -0.00052 0.00052 0.00072
Br4 -0.00383 -0.01056 -0.00471
Br5 -0.01222 0.05572 0.01898
Br6 -0.00097 -0.00079 -0.00441
Br7 0.00047 0.00095 -0.00046
Br8 0.00070 0.00009 -0.00014
Br9 0.00530 -0.00899 0.00266
Br10 0.00157 -0.00547 0.00240
Br11 0.00044 0.00196 0.00069
Br12 0.00234 -0.00213 -0.00062
Br13 -0.00089 -0.00012 0.00063
Br14 0.00056 -0.00061 -0.00021
Br15 0.00246 -0.00113 -0.00175
Br16 -0.00706 0.00057 0.00029
I1 -0.00087 0.00006 -0.00044
I2 0.00154 -0.00362 -0.00278
I3 -0.00005 -0.00086 0.00215
I4 0.00058 -0.00063 0.00043

Br5 moved by -0.00057 -0.00644 0.01353
Cu1 -0.00123 -0.00132 -0.00086
Cu2 0.00144 0.00312 -0.00213
Cr1 -0.00146 0.00001 -0.00182
Cr2 0.00040 -0.00012 -0.00092
Cr3 0.01319 -0.00823 0.01557
Cr4 -0.00076 -0.00016 -0.00075
Zn1 0.00091 0.00868 0.02812
Zn2 0.00195 0.00090 -0.00080
Br1 -0.00057 -0.00093 0.00176
Br2 -0.00039 -0.00116 0.00112
Br3 -0.00059 0.00047 0.00045
Br4 0.00100 0.00344 -0.00075
Br5 -0.01965 0.00609 -0.06353
Br6 -0.00480 0.00198 0.00735
Br7 0.00025 0.00066 -0.00059
Br8 0.00070 0.00009 -0.00022
Br9 0.00344 -0.00576 0.00101
Br10 0.00124 -0.00462 0.00208
Br11 0.01150 -0.00213 0.00936
Br12 0.00039 -0.00192 -0.00238
Br13 -0.00059 -0.00011 0.00134
Br14 0.00061 -0.00056 -0.00016
Br15 -0.00375 0.00242 -0.00051
Br16 -0.00513 0.00010 -0.00006
I1 -0.00040 0.00005 -0.00058
I2 0.00243 0.00145 0.00345
I3 -0.00101 -0.00188 0.00400
I4 0.00090 -0.00057 0.00047

Br5 moved by 0.00057 0.00644 -0.01353
Cu1 -0.00002 -0.00162 -0.00061
Cu2 -0.00132 -0.00178 -0.00306
Cr1 0.00001 -0.00008 0.00361
Cr2 0.00173 -0.00084 0.00130
Cr3 -0.01560 0.01065 -0.01698
Cr4 -0.00067 0.00042 -0.00062
Zn1 -0.00304 -0.01230 -0.02690
Zn2 0.00175 0.00046 -0.00259
Br1 -0.00042 -0.00044 0.00204
Br2 -0.00120 -0.00054 0.00056
Br3 -0.00044 0.00089 0.00053
Br4 0.00026 0.00179 0.00197
Br5 0.01931 -0.00552 0.06595
Br6 0.00115 -0.00265 -0.00827
Br7 0.00045 0.00081 -0.00047
Br8 0.00065 -0.00025 -0.00046
Br9 -0.00511 0.00488 -0.00224
Br10 -0.00170 0.00389 -0.00248
Br11 -0.01070 0.00257 -0.00893
Br12 0.00219 0.00092 -0.00023
Br13 -0.00150 -0.00003 -0.00030
Br14 0.00040 -0.00085 -0.00034
Br15 0.00251 -0.00111 0.00042
Br16 0.00604 0.00026 0.00243
I1 -0.00027 -0.00006 -0.00052
I2 0.00182 -0.00138 -0.00033
I3 0.00257 0.00272 -0.00366
I4 0.00116 -0.00081 0.00018

Br6 moved by 0.01500 0.00008 0.00008
Cu1 -0.00134 -0.00219 -0.00073
Cu2 0.00012 0.00105 -0.00152
Cr1 0.01138 0.00378 0.00956
Cr2 0.00212 -0.00075 0.00076
Cr3 -0.00157 0.00201 0.00141
Cr4 -0.00040 0.00092 -0.00079
Zn1 0.07030 0.01069 -0.02613
Zn2 0.00095 0.00064 -0.00108
Br1 -0.00012 -0.00017 0.00156
Br2 -0.00015 0.00137 -0.00456
Br3 0.00136 -0.00008 0.00659
Br4 0.00500 0.00609 -0.00357
Br5 0.00146 -0.00101 -0.00293
Br6 -0.10924 -0.01641 0.02689
Br7 0.00037 0.00313 0.00232
Br8 0.00071 -0.00065 -0.00032
Br9 -0.00087 -0.00045 -0.00070
Br10 -0.00044 -0.00035 -0.00023
Br11 0.01225 -0.00141 -0.00205
Br12 0.00184 0.00006 -0.00067
Br13 -0.00116 -0.00007 0.00058
Br14 0.00357 -0.00526 -0.00502
Br15 -0.00032 0.00030 -0.00069
Br16 0.00069 0.00023 0.00138
I1 -0.00035 -0.00004 -0.00058
I2 0.00143 -0.00029 -0.00005
I3 0.00062 0.00063 0.00009
I4 0.00179 -0.00176 0.00049

Br6 moved by -0.01500 -0.00008 -0.00008
Cu1 0.00010 -0.00076 -0.00074
Cu2 0.00007 0.00040 -0.00368
Cr1 -0.01267 -0.00380 -0.00756
Cr2 0.00003 -0.00022 -0.00038
Cr3 -0.00063 0.00041 -0.00292
Cr4 -0.00102 -0.00066 -0.00059
Zn1 -0.07688 -0.01417 0.03130
Zn2 0.00276 0.00072 -0.00235
Br1 -0.00087 -0.00121 0.00224
Br2 -0.00148 -0.00303 0.00618
Br3 -0.00245 0.00149 -0.00572
Br4 -0.00384 -0.00101 0.00485
Br5 -0.00245 0.00053 0.00411
Br6 0.11009 0.01658 -0.03044
Br7 0.00034 -0.00170 -0.00339
Br8 0.00064 0.00049 -0.00037
Br9 -0.00072 -0.00055 -0.00052
Br10 -0.00006 -0.00028 -0.00022
Br11 -0.01123 0.00196 0.00275
Br12 0.00072 -0.00106 -0.00192
Br13 -0.00096 -0.00006 0.00042
Br14 -0.00251 0.00374 0.00441
Br15 -0.00090 0.00098 0.00061
Br16 0.00021 0.00012 0.00102
I1 -0.00033 0.00003 -0.00051
I2 0.00279 0.00035 0.00317
I3 0.00101 0.00029 0.00011
I4 0.00025 0.00039 0.00015

Br6 moved by -0.00086 0.01498 -0.00005
Cu1 -0.00050 -0.00155 -0.00062
Cu2 0.00004 0.00147 -0.00218
Cr1 0.00099 0.01137 0.01408
Cr2 0.00094 -0.00081 0.00071
Cr3 -0.00040 0.00035 -0.00133
Cr4 -0.00085 -0.00037 -0.00071
Zn1 0.00931 -0.00095 -0.00142
Zn2 0.00256 0.00044 -0.00208
Br1 -0.00035 -0.00049 0.00182
Br2 0.00075 -0.00015 -0.00348
Br3 -0.00198 0.00060 -0.00238
Br4 0.00372 0.00576 -0.00188
Br5 -0.00205 0.00020 0.00345
Br6 -0.01218 -0.03198 -0.01402
Br7 0.00191 0.00574 0.00425
Br8 0.00068 0.00232 -0.00129
Br9 -0.00078 -0.00028 -0.00068
Br10 -0.00029 -0.00027 -0.00027
Br11 -0.00181 0.00113 0.00064
Br12 0.00191 0.00236 0.00152
Br13 -0.00104 0.00000 0.00052
Br14 -0.00202 0.00142 0.00290
Br15 -0.00074 0.00080 0.00022
Br16 0.00078 0.00009 0.00122
I1 -0.00017 -0.00026 -0.00059
I2 0.00153 -0.00079 0.00221
I3 0.00076 0.00038 0.00017
I4 -0.00069 0.00348 -0.00077

Br6 moved by 0.00086 -0.01498 0.00005
Cu1 -0.00075 -0.00141 -0.00085
Cu2 0.00015 0.00000 -0.00302
Cr1 -0.00243 -0.01129 -0.01233
Cr2 0.00121 -0.00015 -0.00032
Cr3 -0.00178 0.00206 -0.00017
Cr4 -0.00061 0.00062 -0.00067
Zn1 -0.01080 -0.00141 0.00375
Zn2 0.00114 0.00093 -0.00133
Br1 -0.00064 -0.00088 0.00198
Br2 -0.00233 -0.00153 0.00512
Br3 0.00094 0.00074 0.00338
Br4 -0.00251 -0.00063 0.00310
Br5 0.00106 -0.00069 -0.00228
Br6 0.00788 0.03115 0.01352
Br7 -0.00129 -0.00442 -0.00545
Br8 0.00065 -0.00235 0.00056
Br9 -0.00081 -0.00072 -0.00054
Br10 -0.00020 -0.00036 -0.00017
Br11 0.00287 -0.00072 -0.00001
Br12 0.00069 -0.00330 -0.00404
Br13 -0.00108 -0.00013 0.00048
Br14 0.00310 -0.00284 -0.00345
Br15 -0.00048 0.00048 -0.00030
Br16 0.00011 0.00026 0.00116
I1 -0.00051 0.00025 -0.00051
I2 0.00271 0.00086 0.00090
I3 0.00088 0.00054 0.00002
I4 0.00281 -0.00505 0.00148

Br6 moved by -0.00057 -0.00644 0.01353
Cu1 -0.00046 -0.00099 -0.00081
Cu2 0.00022 0.00107 -0.00386
Cr1 0.00137 0.00501 0.03496
Cr2 0.00075 0.00068 -0.00031
Cr3 0.00033 0.00033 -0.00080
Cr4 -0.00057 -0.00057 0.00002
Zn1 -0.03200 -0.00444 0.01473
Zn2 0.00472 0.00094 -0.00402
Br1 -0.00118 -0.00116 0.00269
Br2 -0.00360 -0.00400 0.00846
Br3 0.00290 -0.00046 0.00625
Br4 -0.00461 -0.00202 0.00398
Br5 -0.00575 0.00298 0.00878
Br6 0.03622 0.00342 -0.07797
Br7 0.00022 0.00105 -0.00167
Br8 0.00086 -0.00133 0.00015
Br9 -0.00018 -0.00079 -0.00037
Br10 0.00007 -0.00036 -0.00021
Br11 -0.00091 -0.00015 0.00077
Br12 0.00113 0.00157 0.00119
Br13 -0.00101 -0.00014 0.00032
Br14 -0.00094 0.00125 0.00029
Br15 -0.00108 0.00098 0.00065
Br16 0.00103 -0.00024 0.00184
I1 -0.00062 0.00016 -0.00048
I2 -0.00007 0.00051 0.00439
I3 0.00083 0.00038 0.00011
I4 0.00231 -0.00368 0.00094

Br6 moved by 0.00057 0.00644 -0.01353
Cu1 -0.00078 -0.00196 -0.00066
Cu2 -0.00003 0.00040 -0.00136
Cr1 -0.00279 -0.00581 -0.03525
Cr2 0.00137 -0.00164 0.00068
Cr3 -0.00250 0.00210 -0.00065
Cr4 -0.00086 0.00085 -0.00139
Zn1 0.02885 0.00186 -0.01208
Zn2 -0.00104 0.00043 0.00062
Br1 0.00019 -0.00021 0.00111
Br2 0.00213 0.00239 -0.00709
Br3 -0.00405 0.00182 -0.00541
Br4 0.00576 0.00708 -0.00275
Br5 0.00467 -0.00339 -0.00748
Br6 -0.03878 -0.00338 0.07935
Br7 0.00049 0.00046 0.00068
Br8 0.00047 0.00121 -0.00085
Br9 -0.00141 -0.00022 -0.00084
Br10 -0.00056 -0.00027 -0.00023
Br11 0.00201 0.00053 -0.00015
Br12 0.00143 -0.00258 -0.00382
Br13 -0.00111 0.00001 0.00069
Br14 0.00195 -0.00267 -0.00076
Br15 -0.00015 0.00030 -0.00074
Br16 -0.00011 0.00058 0.00057
I1 -0.00006 -0.00017 -0.00062
I2 0.00431 -0.00049 -0.00137
I3 0.00081 0.00054 0.00008
I4 -0.00022 0.00222 -0.00028

Br7 moved by 0.01500 0.00008 0.00008
Cu1 -0.00105 -0.00146 -0.00140
Cu2 0.00007 0.00118 -0.00211
Cr1 0.02904 0.02297 -0.00502
Cr2 0.00303 0.00019 -0.00023
Cr3 -0.00068 0.00142 -0.00136
Cr4 0.04243 -0.01560 0.00618
Zn1 -0.00137 -0.00034 0.00273
Zn2 0.00184 0.00124 -0.00218
Br1 -0.00054 -0.00077 0.00232
Br2 -0.00227 0.00076 0.00053
Br3 -0.00267 -0.00310 0.00155
Br4 0.00117 0.00218 -0.00210
Br5 -0.00044 -0.00036 0.00041
Br6 -0.00183 0.00133 0.00020
Br7 -0.08827 -0.01087 0.00041
Br8 -0.00054 0.00090 -0.00049
Br9 -0.00057 -0.00099 0.00014
Br10 -0.00023 -0.00028 0.00010
Br11 0.00070 0.00006 0.00051
Br12 0.00130 -0.00063 -0.00097
Br13 -0.00033 -0.00171 -0.00069
Br14 0.01325 0.00274 -0.00086
Br15 -0.00061 0.00053 0.00082
Br16 0.00038 0.00022 0.00124
I1 0.00150 -0.00053 -0.00143
I2 0.00301 0.00198 -0.00146
I3 0.00047 0.00089 0.00103
I4 0.00321 -0.00195 0.00213

Br7 moved by -0.01500 -0.00008 -0.00008
Cu1 -0.00018 -0.00149 -0.00007
Cu2 0.00013 0.00027 -0.00311
Cr1 -0.03002 -0.02207 0.00658
Cr2 -0.00091 -0.00117 0.00062
Cr3 -0.00151 0.00100 -0.00013
Cr4 -0.04155 0.01438 -0.00713
Zn1 -0.00062 -0.00231 -0.00024
Zn2 0.00187 0.00012 -0.00123
Br1 -0.00045 -0.00061 0.00149
Br2 0.00067 -0.00241 0.00113
Br3 0.00163 0.00445 -0.00057
Br4 0.00006 0.00296 0.00334
Br5 -0.00055 -0.00013 0.00074
Br6 -0.00189 -0.00198 -0.00106
Br7 0.08581 0.01281 -0.00166
Br8 0.00185 -0.00100 -0.00022
Br9 -0.00103 -0.00001 -0.00136
Br10 -0.00027 -0.00035 -0.00055
Br11 0.00034 0.00037 0.00012
Br12 0.00126 -0.00038 -0.00164
Br13 -0.00177 0.00158 0.00168
Br14 -0.01182 -0.00404 0.00035
Br15 -0.00062 0.00076 -0.00092
Br16 0.00051 0.00014 0.00114
I1 -0.00213 0.00044 0.00039
I2 0.00118 -0.00191 0.00460
I3 0.00117 0.00002 -0.00083
I4 -0.00116 0.00054 -0.00144

Br7 moved by -0.00086 0.01498 -0.00005
Cu1 -0.00010 -0.00188 0.00048
Cu2 0.00027 0.00087 -0.00244
Cr1 0.01822 0.03782 -0.00633
Cr2 0.00121 -0.00375 0.00000
Cr3 -0.00134 0.00084 -0.00051
Cr4 -0.01534 0.01564 -0.00500
Zn1 0.00027 -0.00093 0.00022
Zn2 0.00035 0.00024 -0.00082
Br1 -0.00021 -0.00021 0.00095
Br2 0.00078 0.00282 -0.00025
Br3 -0.00020 0.00670 -0.00114
Br4 0.00018 0.00194 0.00137
Br5 -0.00074 -0.00047 0.00039
Br6 0.00055 0.00486 0.00249
Br7 -0.00756 -0.07489 0.01322
Br8 -0.00119 0.00564 -0.00070
Br9 -0.00118 0.00026 -0.00136
Br10 -0.00048 -0.00026 -0.00033
Br11 0.00030 0.00022 0.00026
Br12 0.00164 -0.00043 -0.00172
Br13 -0.00278 0.00293 0.00209
Br14 0.00243 -0.00148 -0.00016
Br15 -0.00058 0.00078 -0.00056
Br16 0.00064 0.00001 0.00117
I1 -0.00095 0.00029 -0.00026
I2 0.00451 0.00082 -0.00115
I3 0.00129 0.00164 0.00014
I4 0.00001 -0.00002 -0.00003

Br7 moved by 0.00086 -0.01498 0.00005
Cu1 -0.00114 -0.00107 -0.00195
Cu2 -0.00008 0.00059 -0.00276
Cr1 -0.01813 -0.03551 0.00750
Cr2 0.00093 0.00276 0.00039
Cr3 -0.00085 0.00157 -0.00098
Cr4 0.01489 -0.01606 0.00379
Zn1 -0.00223 -0.00169 0.00228
Zn2 0.00333 0.00112 -0.00258
Br1 -0.00077 -0.00116 0.00286
Br2 -0.00231 -0.00441 0.00189
Br3 -0.00083 -0.00513 0.00206
Br4 0.00105 0.00318 -0.00018
Br5 -0.00025 -0.00002 0.00077
Br6 -0.00417 -0.00538 -0.00327
Br7 0.00554 0.07459 -0.01382
Br8 0.00263 -0.00601 0.00007
Br9 -0.00042 -0.00126 0.00013
Br10 -0.00002 -0.00038 -0.00011
Br11 0.00073 0.00021 0.00037
Br12 0.00092 -0.00057 -0.00089
Br13 0.00072 -0.00307 -0.00110
Br14 -0.00153 0.00006 -0.00033
Br15 -0.00064 0.00051 0.00048
Br16 0.00025 0.00035 0.00121
I1 0.00031 -0.00032 -0.00079
I2 -0.00027 -0.00078 0.00429
I3 0.00033 -0.00076 0.00002
I4 0.00202 -0.00134 0.00067

Br7 moved by -0.00057 -0.00644 0.01353
Cu1 -0.00130 -0.00104 -0.00111
Cu2 -0.00004 0.00046 -0.00309
Cr1 -0.01421 -0.02243 0.01492
Cr2 0.00057 0.00164 0.00032
Cr3 -0.00082 0.00146 -0.00085
Cr4 0.00770 -0.00844 0.00912
Zn1 -0.00149 -0.00161 0.00174
Zn2 0.00372 0.00053 -0.00225
Br1 -0.00111 -0.00128 0.00280
Br2 -0.00178 -0.00394 0.00045
Br3 -0.00052 -0.00315 0.00125
Br4 -0.00036 0.00348 0.00373
Br5 -0.00035 -0.00021 0.00058
Br6 -0.00034 0.00189 -0.00061
Br7 0.00913 0.04521 -0.03852
Br8 0.00199 -0.00407 -0.00024
Br9 -0.00048 -0.00101 -0.00021
Br10 -0.00002 -0.00040 -0.00032
Br11 0.00064 0.00015 0.00031
Br12 0.00092 -0.00042 -0.00080
Br13 -0.00287 0.00047 0.00012
Br14 -0.00166 -0.00046 -0.00125
Br15 -0.00046 0.00053 0.00071
Br16 0.00024 0.00030 0.00116
I1 0.00018 -0.00056 -0.00134
I2 -0.00400 -0.00445 0.00986
I3 0.00085 0.00039 0.00052
I4 0.00588 -0.00304 0.00303

Br7 moved by 0.00057 0.00644 -0.01353
Cu1 0.00006 -0.00190 -0.00035
Cu2 0.00024 0.00100 -0.00212
Cr1 0.01342 0.02346 -0.01329
Cr2 0.00156 -0.00261 0.00008
Cr3 -0.00137 0.00096 -0.00065
Cr4 -0.00893 0.00852 -0.01046
Zn1 -0.00047 -0.00100 0.00078
Zn2 -0.00004 0.00084 -0.00117
Br1 0.00013 -0.00008 0.00101
Br2 0.00022 0.00230 0.00124
Br3 -0.00052 0.00459 -0.00027
Br4 0.00154 0.00168 -0.00241
Br5 -0.00064 -0.00028 0.00058
Br6 -0.00340 -0.00256 -0.00023
Br7 -0.00953 -0.04483 0.03772
Br8 -0.00060 0.00382 -0.00045
Br9 -0.00111 0.00000 -0.00101
Br10 -0.00048 -0.00024 -0.00013
Br11 0.00039 0.00028 0.00032
Br12 0.00164 -0.00059 -0.00182
Br13 0.00074 -0.00060 0.00086
Br14 0.00260 -0.00095 0.00077
Br15 -0.00079 0.00076 -0.00082
Br16 0.00065 0.00006 0.00122
I1 -0.00086 0.00054 0.00026
I2 0.00845 0.00469 -0.00704
I3 0.00079 0.00054 -0.00032
I4 -0.00369 0.00161 -0.00228

Br8 moved by 0.01500 0.00008 0.00008
Cu1 -0.00074 -0.00139 -0.00108
Cu2 0.00073 0.00044 -0.00289
Cr1 0.00094 -0.00085 0.00062
Cr2 0.01268 -0.00159 -0.00578
Cr3 -0.00096 0.00124 -0.00058
Cr4 0.02175 0.01927 -0.00775
Zn1 -0.00136 -0.00158 0.00146
Zn2 0.00191 0.00077 -0.00144
Br1 -0.00037 -0.00074 0.00196
Br2 0.00048 -0.00320 -0.00246
Br3 -0.00053 0.00336 0.00236
Br4 0.00058 0.00272 0.00067
Br5 -0.00048 -0.00027 0.00059
Br6 -0.00182 -0.00028 -0.00021
Br7 -0.00085 -0.00121 -0.00010
Br8 -0.04480 -0.02575 0.01341
Br9 -0.00054 -0.00057 -0.00139
Br10 -0.00184 -0.00027 0.00053
Br11 0.00085 0.00043 0.00015
Br12 0.00140 -0.00065 -0.00098
Br13 0.00032 0.00277 -0.00529
Br14 -0.00013 0.00215 -0.00092
Br15 -0.00069 0.00066 -0.00014
Br16 0.00048 0.00016 0.00111
I1 0.00861 0.00240 -0.00021
I2 0.00210 -0.00001 0.00159
I3 0.00130 0.00135 0.00547
I4 0.00098 0.00064 0.00130

Br8 moved by -0.01500 -0.00008 -0.00008
Cu1 -0.00050 -0.00155 -0.00039
Cu2 -0.00055 0.00103 -0.00233
Cr1 -0.00241 0.00076 0.00118
Cr2 -0.01066 0.00070 0.00641
Cr3 -0.00122 0.00118 -0.00092
Cr4 -0.02279 -0.01808 0.00620
Zn1 -0.00061 -0.00104 0.00105
Zn2 0.00178 0.00060 -0.00197
Br1 -0.00061 -0.00063 0.00184
Br2 -0.00202 0.00143 0.00408
Br3 -0.00049 -0.00204 -0.00139
Br4 0.00064 0.00242 0.00056
Br5 -0.00051 -0.00022 0.00056
Br6 -0.00188 -0.00033 -0.00065
Br7 0.00152 0.00269 -0.00097
Br8 0.04578 0.02445 -0.01397
Br9 -0.00107 -0.00044 0.00018
Br10 0.00135 -0.00037 -0.00098
Br11 0.00016 -0.00002 0.00050
Br12 0.00116 -0.00036 -0.00162
Br13 -0.00246 -0.00286 0.00624
Br14 0.00114 -0.00353 0.00042
Br15 -0.00054 0.00062 0.00006
Br16 0.00042 0.00019 0.00127
I1 -0.00914 -0.00224 -0.00088
I2 0.00215 0.00008 0.00155
I3 0.00032 -0.00042 -0.00537
I4 0.00106 -0.00202 -0.00064

Br8 moved by -0.00086 0.01498 -0.00005
Cu1 -0.00098 -0.00149 -0.00124
Cu2 -0.00047 0.00087 -0.00317
Cr1 -0.00023 -0.00281 0.00150
Cr2 0.00031 0.01232 0.01086
Cr3 -0.00116 0.00154 -0.00054
Cr4 0.01828 0.03935 -0.01045
Zn1 -0.00095 -0.00134 0.00121
Zn2 0.00177 0.00063 -0.00162
Br1 -0.00030 -0.00067 0.00218
Br2 -0.00303 0.00271 0.00378
Br3 0.00021 0.00606 0.00364
Br4 0.00085 0.00243 0.00106
Br5 -0.00050 -0.00041 0.00068
Br6 -0.00242 0.00193 -0.00076
Br7 0.00135 0.00682 -0.00212
Br8 -0.02232 -0.07412 -0.00442
Br9 -0.00080 -0.00061 -0.00027
Br10 -0.00021 -0.00137 0.00158
Br11 0.00092 0.00044 0.00014
Br12 0.00126 -0.00052 -0.00136
Br13 0.00159 0.00100 -0.00392
Br14 0.00224 0.00294 -0.00149
Br15 -0.00057 0.00054 -0.00010
Br16 0.00054 0.00006 0.00130
I1 -0.00074 0.00010 -0.00048
I2 0.00219 -0.00005 0.00162
I3 0.00015 0.00042 -0.00093
I4 0.00303 0.00321 0.00332

Br8 moved by 0.00086 -0.01498 0.00005
Cu1 -0.00026 -0.00146 -0.00024
Cu2 0.00067 0.00059 -0.00205
Cr1 -0.00124 0.00273 0.00030
Cr2 0.00184 -0.01344 -0.01078
Cr3 -0.00102 0.00087 -0.00096
Cr4 -0.01808 -0.03672 0.00851
Zn1 -0.00102 -0.00129 0.00130
Zn2 0.00192 0.00074 -0.00178
Br1 -0.00069 -0.00071 0.00163
Br2 0.00150 -0.00444 -0.00218
Br3 -0.00129 -0.00485 -0.00278
Br4 0.00037 0.00271 0.00016
Br5 -0.00049 -0.00008 0.00047
Br6 -0.00126 -0.00268 -0.00007
Br7 -0.00064 -0.00515 0.00100
Br8 0.02193 0.07173 0.00472
Br9 -0.00079 -0.00040 -0.00096
Br10 -0.00030 0.00076 -0.00206
Br11 0.00010 -0.00003 0.00051
Br12 0.00129 -0.00049 -0.00125
Br13 -0.00370 -0.00114 0.00497
Br14 -0.00118 -0.00428 0.00097
Br15 -0.00066 0.00075 0.00002
Br16 0.00035 0.00029 0.00109
I1 0.00001 -0.00016 -0.00062
I2 0.00206 0.00012 0.00152
I3 0.00148 0.00050 0.00117
I4 -0.00092 -0.00449 -0.00259

Br8 moved by -0.00057 -0.00644 0.01353
Cu1 -0.00071 -0.00174 -0.00113
Cu2 -0.00013 0.00110 -0.00311
Cr1 -0.00127 0.00040 0.00116
Cr2 -0.00294 0.00339 0.04732
Cr3 -0.00134 0.00183 -0.00087
Cr4 -0.01707 -0.02835 0.01791
Zn1 -0.00069 -0.00069 0.00084
Zn2 0.00191 0.00033 -0.00207
Br1 -0.00062 -0.00041 0.00189
Br2 -0.00128 -0.00036 0.00053
Br3 -0.00028 -0.00042 -0.00135
Br4 0.00081 0.00225 0.00125
Br5 -0.00030 -0.00034 0.00058
Br6 -0.00157 -0.00217 -0.00019
Br7 -0.00013 -0.00205 0.00005
Br8 0.02530 0.02905 -0.08546
Br9 -0.00191 -0.00063 0.00079
Br10 -0.00021 0.00153 0.00210
Br11 0.00029 -0.00008 0.00057
Br12 0.00192 -0.00055 -0.00069
Br13 -0.00749 -0.00507 0.01165
Br14 -0.00019 -0.00225 -0.00100
Br15 -0.00054 0.00061 0.00021
Br16 0.00047 -0.00009 0.00138
I1 0.00041 0.00058 -0.00069
I2 0.00213 0.00005 0.00147
I3 0.00200 0.00138 0.00494
I4 0.00344 0.00270 0.00192

Br8 moved by 0.00057 0.00644 -0.01353
Cu1 -0.00053 -0.00121 -0.00034
Cu2 0.00033 0.00036 -0.00212
Cr1 -0.00019 -0.00046 0.00065
Cr2 0.00530 -0.00532 -0.04898
Cr3 -0.00085 0.00061 -0.00063
Cr4 0.01639 0.02966 -0.01937
Zn1 -0.00127 -0.00193 0.00165
Zn2 0.00178 0.00103 -0.00135
Br1 -0.00037 -0.00096 0.00191
Br2 -0.00033 -0.00130 0.00119
Br3 -0.00074 0.00180 0.00236
Br4 0.00042 0.00288 -0.00003
Br5 -0.00068 -0.00015 0.00058
Br6 -0.00212 0.00148 -0.00067
Br7 0.00082 0.00356 -0.00110
Br8 -0.02505 -0.02940 0.08731
Br9 0.00026 -0.00038 -0.00195
Br10 -0.00029 -0.00220 -0.00263
Br11 0.00073 0.00050 0.00008
Br12 0.00067 -0.00046 -0.00188
Br13 0.00562 0.00507 -0.01105
Br14 0.00122 0.00089 0.00052
Br15 -0.00069 0.00067 -0.00028
Br16 0.00042 0.00044 0.00100
I1 -0.00111 -0.00062 -0.00040
I2 0.00211 0.00002 0.00167
I3 -0.00044 -0.00049 -0.00487
I4 -0.00139 -0.00410 -0.00127

Br9 moved by 0.01500 0.00008 0.00008
Cu1 0.03804 -0.02010 0.00849
Cu2 0.00123 0.00089 -0.00290
Cr1 -0.00025 -0.00057 0.00026
Cr2 0.00141 -0.00044 0.00075
Cr3 0.02501 0.02273 -0.00486
Cr4 -0.00154 -0.00006 -0.00068
Zn1 -0.00112 -0.00087 0.00163
Zn2 0.00185 0.00039 -0.00127
Br1 0.00510 -0.00577 -0.00525
Br2 -0.00079 -0.00061 0.00065
Br3 -0.00062 0.00080 0.00046
Br4 0.00074 0.00280 0.00102
Br5 -0.00048 -0.00645 0.00236
Br6 -0.00194 -0.00030 0.00027
Br7 0.00059 0.00036 -0.00034
Br8 0.00095 -0.00007 -0.00154
Br9 -0.08330 -0.00387 -0.00648
Br10 -0.00056 -0.00055 -0.00041
Br11 -0.00008 0.00186 0.00107
Br12 0.01157 0.00727 -0.00303
Br13 -0.00096 0.00013 0.00067
Br14 0.00067 -0.00080 -0.00018
Br15 0.00014 0.00241 -0.00228
Br16 -0.00098 0.00116 0.00073
I1 0.00177 -0.00064 0.00785
I2 0.00264 0.00059 0.00367
I3 0.00102 0.00035 -0.00025
I4 -0.00011 -0.00065 -0.00038

Br9 moved by -0.01500 -0.00008 -0.00008
Cu1 -0.04164 0.01883 -0.01072
Cu2 -0.00102 0.00058 -0.00232
Cr1 -0.00121 0.00049 0.00154
Cr2 0.00073 -0.00052 -0.00036
Cr3 -0.02742 -0.02100 0.00349
Cr4 0.00008 0.00033 -0.00070
Zn1 -0.00084 -0.00174 0.00088
Zn2 0.00179 0.00096 -0.00210
Br1 -0.00616 0.00451 0.00918
Br2 -0.00081 -0.00108 0.00102
Br3 -0.00041 0.00056 0.00052
Br4 0.00048 0.00230 0.00020
Br5 -0.00051 0.00590 -0.00119
Br6 -0.00177 -0.00032 -0.00110
Br7 0.00012 0.00109 -0.00071
Br8 0.00041 -0.00009 0.00083
Br9 0.08469 0.00199 0.00574
Br10 0.00006 -0.00009 -0.00003
Br11 0.00113 -0.00140 -0.00042
Br12 -0.00936 -0.00850 0.00045
Br13 -0.00116 -0.00025 0.00034
Br14 0.00034 -0.00061 -0.00032
Br15 -0.00135 -0.00113 0.00222
Br16 0.00188 -0.00086 0.00167
I1 -0.00241 0.00064 -0.00905
I2 0.00161 -0.00051 -0.00049
I3 0.00061 0.00057 0.00046
I4 0.00214 -0.00067 0.00100

Br9 moved by -0.00086 0.01498 -0.00005
Cu1 -0.01998 0.01412 -0.00690
Cu2 0.00115 -0.00105 -0.00237
Cr1 -0.00087 -0.00020 0.00110
Cr2 0.00134 -0.00009 0.00021
Cr3 0.01444 0.04136 -0.00702
Cr4 0.00011 -0.00083 0.00004
Zn1 -0.00048 -0.00430 0.00135
Zn2 0.00134 0.00273 -0.00166
Br1 -0.00707 0.00348 0.00897
Br2 -0.00088 -0.00095 0.00092
Br3 -0.00065 0.00051 0.00058
Br4 0.00171 0.01091 -0.00115
Br5 -0.00274 0.00846 -0.00141
Br6 -0.00179 -0.00009 -0.00068
Br7 -0.00016 0.00149 -0.00077
Br8 0.00060 -0.00019 -0.00047
Br9 0.00284 -0.08572 0.01309
Br10 0.00008 -0.00009 0.00016
Br11 0.00216 0.00831 0.00462
Br12 0.00295 -0.00124 -0.00146
Br13 -0.00118 -0.00029 0.00008
Br14 0.00070 -0.00028 -0.00042
Br15 0.00110 0.00081 -0.00296
Br16 0.00142 0.00536 -0.00089
I1 -0.00144 -0.00029 -0.00574
I2 0.00226 -0.00019 0.00107
I3 0.00076 0.00033 0.00067
I4 0.00231 -0.00206 0.00107

Br9 moved by 0.00086 -0.01498 0.00005
Cu1 0.01761 -0.01656 0.00513
Cu2 -0.00095 0.00253 -0.00285
Cr1 -0.00059 0.00014 0.00071
Cr2 0.00080 -0.00088 0.00016
Cr3 -0.01813 -0.04191 0.00625
Cr4 -0.00155 0.00109 -0.00141
Zn1 -0.00150 0.00165 0.00116
Zn2 0.00236 -0.00139 -0.00174
Br1 0.00599 -0.00484 -0.00510
Br2 -0.00072 -0.00074 0.00075
Br3 -0.00038 0.00085 0.00040
Br4 -0.00046 -0.00551 0.00231
Br5 0.00184 -0.00925 0.00268
Br6 -0.00190 -0.00054 -0.00018
Br7 0.00086 -0.00002 -0.00029
Br8 0.00075 0.00004 -0.00020
Br9 -0.00166 0.08741 -0.01479
Br10 -0.00057 -0.00053 -0.00058
Br11 -0.00121 -0.00806 -0.00412
Br12 -0.00034 0.00032 -0.00116
Br13 -0.00093 0.00016 0.00092
Br14 0.00031 -0.00112 -0.00007
Br15 -0.00233 0.00053 0.00289
Br16 -0.00060 -0.00515 0.00332
I1 0.00080 0.00025 0.00468
I2 0.00197 0.00026 0.00205
I3 0.00086 0.00059 -0.00047
I4 -0.00030 0.00068 -0.00044

Br9 moved by -0.00057 -0.00644 0.01353
Cu1 0.01266 -0.01148 0.00726
Cu2 -0.00076 0.00207 -0.00265
Cr1 -0.00043 0.00008 0.00068
Cr2 0.00058 -0.00083 -0.00002
Cr3 -0.01263 -0.02438 0.01306
Cr4 -0.00197 0.00105 -0.00043
Zn1 -0.00088 0.00077 0.00158
Zn2 0.00257 -0.00100 -0.00165
Br1 -0.00257 0.00148 0.00021
Br2 -0.00070 -0.00084 0.00077
Br3 -0.00044 0.00080 0.00029
Br4 -0.00007 -0.00269 0.00148
Br5 0.00112 -0.00671 0.00159
Br6 -0.00195 -0.00048 -0.00016
Br7 0.00122 -0.00020 -0.00032
Br8 -0.00001 0.00024 0.00123
Br9 -0.00129 0.04964 -0.04161
Br10 -0.00027 -0.00049 -0.00032
Br11 0.00172 0.00272 0.00025
Br12 0.00034 0.00004 -0.00185
Br13 -0.00096 0.00009 0.00083
Br14 0.00036 -0.00106 -0.00010
Br15 -0.00495 -0.00382 0.00654
Br16 -0.00023 -0.00383 0.00146
I1 0.00482 -0.00162 0.00893
I2 0.00338 -0.00007 0.00434
I3 0.00116 0.00039 -0.00070
I4 0.00019 0.00010 -0.00067

Br9 moved by 0.00057 0.00644 -0.01353
Cu1 -0.01438 0.00878 -0.00875
Cu2 0.00096 -0.00060 -0.00257
Cr1 -0.00103 -0.00016 0.00113
Cr2 0.00156 -0.00013 0.00042
Cr3 0.00988 0.02551 -0.01438
Cr4 0.00054 -0.00080 -0.00095
Zn1 -0.00109 -0.00342 0.00093
Zn2 0.00112 0.00236 -0.00175
Br1 0.00163 -0.00288 0.00358
Br2 -0.00089 -0.00085 0.00090
Br3 -0.00059 0.00055 0.00068
Br4 0.00130 0.00793 -0.00027
Br5 -0.00207 0.00607 -0.00042
Br6 -0.00175 -0.00015 -0.00069
Br7 -0.00054 0.00168 -0.00075
Br8 0.00139 -0.00041 -0.00197
Br9 0.00085 -0.04944 0.04016
Br10 -0.00023 -0.00015 -0.00013
Br11 -0.00066 -0.00224 0.00040
Br12 0.00227 -0.00099 -0.00078
Br13 -0.00115 -0.00023 0.00017
Br14 0.00065 -0.00033 -0.00040
Br15 0.00356 0.00492 -0.00637
Br16 0.00109 0.00413 0.00092
I1 -0.00564 0.00164 -0.01020
I2 0.00092 0.00013 -0.00111
I3 0.00046 0.00054 0.00091
I4 0.00184 -0.00147 0.00132

Br10 moved by 0.01500 0.00008 0.00008
Cu1 -0.00050 -0.00173 -0.00103
Cu2 0.04370 -0.02119 0.00866
Cr1 -0.00044 0.00049 0.00021
Cr2 0.01262 -0.00248 -0.00762
Cr3 -0.00054 0.00142 -0.00072
Cr4 -0.00058 0.00015 -0.00225
Zn1 -0.00071 -0.00080 0.00123
Zn2 0.00121 -0.00014 -0.00086
Br1 0.00409 0.00137 0.00130
Br2 0.00097 -0.00190 0.00593
Br3 -0.00002 0.00134 -0.00238
Br4 0.00150 0.00273 0.00914
Br5 -0.00080 -0.00205 0.00133
Br6 -0.00204 -0.00037 -0.00011
Br7 0.00037 0.00050 -0.00039
Br8 -0.00092 -0.00011 -0.00035
Br9 -0.00111 -0.00019 -0.00051
Br10 -0.06885 0.03000 -0.00752
Br11 0.00047 0.00017 0.00034
Br12 0.00128 -0.00061 -0.00137
Br13 -0.00105 0.00272 0.00511
Br14 0.00059 -0.00072 -0.00017
Br15 -0.00064 0.00074 -0.00025
Br16 -0.00084 0.00010 0.00142
I1 -0.00091 0.00008 0.00087
I2 0.00271 -0.00187 0.00208
I3 0.00934 -0.00699 -0.01233
I4 0.00110 -0.00067 0.00027

Br10 moved by -0.01500 -0.00008 -0.00008
Cu1 -0.00074 -0.00122 -0.00043
Cu2 -0.04626 0.02447 -0.01503
Cr1 -0.00101 -0.00056 0.00160
Cr2 -0.01035 0.00142 0.00770
Cr3 -0.00165 0.00097 -0.00078
Cr4 -0.00086 0.00012 0.00087
Zn1 -0.00126 -0.00184 0.00129
Zn2 0.00247 0.00151 -0.00256
Br1 -0.00513 -0.00283 0.00248
Br2 -0.00252 0.00016 -0.00414
Br3 -0.00100 0.00000 0.00338
Br4 -0.00026 0.00240 -0.00801
Br5 -0.00017 0.00155 -0.00016
Br6 -0.00166 -0.00026 -0.00075
Br7 0.00033 0.00096 -0.00067
Br8 0.00226 -0.00003 -0.00032
Br9 -0.00048 -0.00081 -0.00072
Br10 0.07120 -0.03247 0.00837
Br11 0.00056 0.00025 0.00029
Br12 0.00127 -0.00039 -0.00124
Br13 -0.00109 -0.00284 -0.00410
Br14 0.00042 -0.00068 -0.00032
Br15 -0.00059 0.00055 0.00018
Br16 0.00171 0.00033 0.00093
I1 0.00025 -0.00008 -0.00200
I2 0.00151 0.00195 0.00106
I3 -0.00791 0.00810 0.01274
I4 0.00096 -0.00073 0.00038

Br10 moved by -0.00086 0.01498 -0.00005
Cu1 -0.00064 -0.00158 -0.00099
Cu2 -0.02730 0.01893 -0.01012
Cr1 -0.00038 -0.00098 0.00094
Cr2 -0.00141 0.01406 0.01611
Cr3 -0.00022 0.00159 -0.00087
Cr4 -0.00039 -0.00003 -0.00125
Zn1 -0.00107 -0.00109 0.00174
Zn2 0.00178 0.00027 -0.00187
Br1 -0.00003 0.00035 0.00279
Br2 -0.00197 -0.00029 -0.00214
Br3 0.00025 0.00174 -0.00372
Br4 0.00070 0.00114 -0.00195
Br5 -0.00171 0.00493 -0.00189
Br6 -0.00187 -0.00027 -0.00048
Br7 0.00038 0.00081 -0.00060
Br8 0.00081 -0.00114 0.00121
Br9 -0.00101 -0.00032 -0.00072
Br10 0.03575 -0.04951 -0.01101
Br11 0.00049 0.00012 0.00018
Br12 0.00118 -0.00038 -0.00117
Br13 0.00050 0.00433 0.00680
Br14 0.00045 -0.00046 -0.00028
Br15 -0.00062 0.00060 0.00009
Br16 0.00076 -0.00108 0.00124
I1 0.00015 -0.00017 -0.00170
I2 0.00074 0.00529 0.00017
I3 -0.00645 0.00394 0.00899
I4 0.00115 -0.00080 0.00050

Br10 moved by 0.00086 -0.01498 0.00005
Cu1 -0.00060 -0.00136 -0.00048
Cu2 0.02650 -0.01731 0.00455
Cr1 -0.00108 0.00092 0.00089
Cr2 0.00357 -0.01522 -0.01574
Cr3 -0.00196 0.00082 -0.00064
Cr4 -0.00102 0.00030 -0.00011
Zn1 -0.00092 -0.00155 0.00076
Zn2 0.00193 0.00111 -0.00155
Br1 -0.00095 -0.00172 0.00101
Br2 0.00040 -0.00140 0.00384
Br3 -0.00130 -0.00039 0.00474
Br4 0.00056 0.00401 0.00321
Br5 0.00069 -0.00526 0.00298
Br6 -0.00183 -0.00036 -0.00039
Br7 0.00032 0.00066 -0.00046
Br8 0.00054 0.00098 -0.00190
Br9 -0.00058 -0.00069 -0.00051
Br10 -0.03529 0.04882 0.01065
Br11 0.00054 0.00031 0.00045
Br12 0.00138 -0.00062 -0.00144
Br13 -0.00253 -0.00434 -0.00566
Br14 0.00056 -0.00094 -0.00022
Br15 -0.00061 0.00068 -0.00016
Br16 0.00007 0.00146 0.00112
I1 -0.00082 0.00016 0.00059
I2 0.00356 -0.00543 0.00302
I3 0.00800 -0.00304 -0.00872
I4 0.00090 -0.00059 0.00016

Br10 moved by -0.00057 -0.00644 0.01353
Cu1 -0.00086 -0.00139 -0.00071
Cu2 0.01711 -0.00988 0.00749
Cr1 -0.00149 0.00077 0.00117
Cr2 -0.00458 0.00723 0.05007
Cr3 -0.00235 0.00082 -0.00063
Cr4 -0.00204 -0.00129 -0.00091
Zn1 -0.00088 -0.00118 0.00036
Zn2 0.00193 0.00043 -0.00148
Br1 -0.00012 -0.00038 0.00140
Br2 0.00110 -0.00168 0.00420
Br3 -0.00222 -0.00240 0.00706
Br4 0.00627 0.00194 0.01302
Br5 0.00088 -0.00455 0.00280
Br6 -0.00183 -0.00038 -0.00044
Br7 0.00063 0.00064 -0.00063
Br8 0.00137 0.00212 0.00224
Br9 -0.00086 -0.00027 -0.00052
Br10 -0.01723 0.00784 -0.08775
Br11 0.00059 0.00026 0.00059
Br12 0.00153 -0.00059 -0.00134
Br13 -0.00041 0.00145 0.00083
Br14 0.00070 -0.00043 -0.00037
Br15 -0.00063 0.00073 -0.00014
Br16 -0.00045 0.00130 0.00003
I1 0.00009 -0.00007 -0.00119
I2 0.00300 -0.00322 0.00209
I3 -0.00082 0.00254 0.00165
I4 0.00157 -0.00036 0.00113

Br10 moved by 0.00057 0.00644 -0.01353
Cu1 -0.00038 -0.00156 -0.00076
Cu2 -0.01767 0.01163 -0.01286
Cr1 0.00001 -0.00083 0.00066
Cr2 0.00663 -0.00734 -0.04675
Cr3 0.00017 0.00158 -0.00086
Cr4 0.00059 0.00153 -0.00048
Zn1 -0.00109 -0.00143 0.00214
Zn2 0.00177 0.00092 -0.00193
Br1 -0.00084 -0.00096 0.00241
Br2 -0.00262 -0.00005 -0.00242
Br3 0.00110 0.00365 -0.00584
Br4 -0.00523 0.00319 -0.01210
Br5 -0.00189 0.00414 -0.00167
Br6 -0.00187 -0.00025 -0.00042
Br7 0.00007 0.00083 -0.00043
Br8 -0.00002 -0.00218 -0.00282
Br9 -0.00074 -0.00072 -0.00071
Br10 0.01774 -0.00957 0.08454
Br11 0.00044 0.00017 0.00005
Br12 0.00102 -0.00041 -0.00127
Br13 -0.00170 -0.00160 0.00010
Br14 0.00031 -0.00097 -0.00013
Br15 -0.00060 0.00056 0.00007
Br16 0.00129 -0.00092 0.00235
I1 -0.00076 0.00006 0.00010
I2 0.00126 0.00322 0.00104
I3 0.00253 -0.00166 -0.00149
I4 0.00050 -0.00104 -0.00050

Br11 moved by 0.01500 0.00008 0.00008
Cu1 -0.00045 -0.00070 -0.00065
Cu2 0.00105 0.00086 -0.00345
Cr1 -0.00030 0.00046 0.00286
Cr2 0.00129 -0.00033 0.00010
Cr3 0.01171 -0.00017 0.00161
Cr4 -0.00118 -0.00005 -0.00082
Zn1 0.04674 -0.03500 0.01802
Zn2 0.00162 0.00127 -0.00099
Br1 -0.00065 -0.00096 0.00200
Br2 -0.00067 -0.00082 0.00110
Br3 -0.00001 0.00035 -0.00137
Br4 0.00152 -0.00134 0.00312
Br5 0.00272 0.00008 0.01330
Br6 0.00989 -0.00204 -0.00237
Br7 0.00053 0.00052 -0.00048
Br8 0.00103 0.00036 -0.00037
Br9 -0.00142 0.00121 0.00150
Br10 -0.00030 -0.00034 -0.00015
Br11 -0.08071 0.04066 -0.02289
Br12 0.00449 -0.00399 -0.00670
Br13 -0.00113 -0.00005 0.00061
Br14 0.00076 -0.00083 -0.00034
Br15 -0.00167 0.00016 -0.00187
Br16 0.00083 0.00206 -0.00307
I1 0.00024 -0.00101 -0.00030
I2 0.00240 -0.00014 0.00111
I3 0.00090 0.00037 0.00015
I4 0.00078 -0.00060 0.00036

Br11 moved by -0.01500 -0.00008 -0.00008
Cu1 -0.00081 -0.00225 -0.00082
Cu2 -0.00086 0.00060 -0.00174
Cr1 -0.00116 -0.00053 -0.00105
Cr2 0.00085 -0.00064 0.00029
Cr3 -0.01396 0.00253 -0.00333
Cr4 -0.00025 0.00032 -0.00055
Zn1 -0.04623 0.02997 -0.01428
Zn2 0.00205 0.00010 -0.00244
Br1 -0.00033 -0.00041 0.00181
Br2 -0.00094 -0.00087 0.00057
Br3 -0.00102 0.00101 0.00232
Br4 -0.00030 0.00649 -0.00190
Br5 -0.00364 -0.00060 -0.01197
Br6 -0.01359 0.00131 0.00147
Br7 0.00017 0.00094 -0.00058
Br8 0.00034 -0.00050 -0.00032
Br9 -0.00020 -0.00223 -0.00276
Br10 -0.00020 -0.00029 -0.00029
Br11 0.07934 -0.03776 0.02228
Br12 -0.00203 0.00309 0.00424
Br13 -0.00099 -0.00009 0.00039
Br14 0.00025 -0.00057 -0.00016
Br15 0.00046 0.00112 0.00180
Br16 0.00009 -0.00172 0.00547
I1 -0.00091 0.00101 -0.00080
I2 0.00184 0.00021 0.00204
I3 0.00074 0.00054 0.00004
I4 0.00128 -0.00078 0.00029

Br11 moved by -0.00086 0.01498 -0.00005
Cu1 -0.00080 -0.00290 -0.00033
Cu2 -0.00038 0.00113 -0.00133
Cr1 -0.00039 -0.00058 0.00016
Cr2 0.00119 -0.00028 0.00053
Cr3 -0.00365 0.01472 0.00487
Cr4 -0.00038 0.00034 -0.00064
Zn1 -0.03451 0.02220 -0.00879
Zn2 0.00243 -0.00036 -0.00214
Br1 -0.00037 -0.00023 0.00172
Br2 -0.00094 -0.00070 0.00071
Br3 -0.00130 0.00064 0.00131
Br4 -0.00153 0.01241 -0.00502
Br5 -0.00186 -0.00211 -0.00375
Br6 -0.00420 0.00062 -0.00037
Br7 0.00018 0.00075 -0.00061
Br8 0.00088 0.00015 -0.00054
Br9 0.00082 0.00779 0.00613
Br10 -0.00029 -0.00041 -0.00023
Br11 0.04372 -0.05812 0.00605
Br12 -0.00155 0.00162 0.00214
Br13 -0.00106 -0.00014 0.00044
Br14 0.00044 -0.00011 0.00016
Br15 -0.00105 0.00028 0.00254
Br16 0.00224 0.00054 -0.00387
I1 -0.00151 0.00294 -0.00152
I2 0.00177 0.00016 0.00182
I3 0.00077 0.00052 0.00031
I4 0.00132 -0.00088 0.00026

Br11 moved by 0.00086 -0.01498 0.00005
Cu1 -0.00044 -0.00004 -0.00114
Cu2 0.00057 0.00032 -0.00388
Cr1 -0.00108 0.00051 0.00162
Cr2 0.00095 -0.00070 -0.00015
Cr3 0.00144 -0.01224 -0.00633
Cr4 -0.00104 -0.00008 -0.00073
Zn1 0.03430 -0.02541 0.01193
Zn2 0.00125 0.00173 -0.00127
Br1 -0.00062 -0.00115 0.00209
Br2 -0.00066 -0.00099 0.00097
Br3 0.00028 0.00073 -0.00033
Br4 0.00280 -0.00750 0.00635
Br5 0.00087 0.00162 0.00483
Br6 0.00051 -0.00122 -0.00047
Br7 0.00051 0.00072 -0.00045
Br8 0.00048 -0.00030 -0.00015
Br9 -0.00235 -0.00858 -0.00714
Br10 -0.00021 -0.00022 -0.00022
Br11 -0.04441 0.05892 -0.00639
Br12 0.00406 -0.00261 -0.00468
Br13 -0.00106 0.00001 0.00056
Br14 0.00057 -0.00130 -0.00068
Br15 -0.00017 0.00099 -0.00260
Br16 -0.00139 -0.00020 0.00630
I1 0.00077 -0.00281 0.00038
I2 0.00248 -0.00009 0.00133
I3 0.00086 0.00039 -0.00012
I4 0.00074 -0.00051 0.00039

Br11 moved by -0.00057 -0.00644 0.01353
Cu1 -0.00035 -0.00117 -0.00040
Cu2 -0.00013 0.00158 -0.00320
Cr1 -0.00053 -0.00055 -0.00028
Cr2 0.00095 0.00059 -0.00047
Cr3 -0.00072 0.00399 0.04570
Cr4 -0.00104 -0.00011 -0.00037
Zn1 0.03396 -0.02467 0.01619
Zn2 0.00338 -0.00017 -0.00074
Br1 -0.00055 -0.00052 0.00161
Br2 0.00001 -0.00132 0.00141
Br3 -0.00321 0.00082 0.00417
Br4 0.00233 -0.00289 0.00214
Br5 0.00471 0.00055 0.01105
Br6 -0.00378 -0.00042 0.00013
Br7 0.00058 0.00071 -0.00052
Br8 0.00042 -0.00037 -0.00011
Br9 -0.00080 -0.00017 -0.00178
Br10 -0.00021 -0.00039 -0.00002
Br11 -0.03377 0.02697 -0.08656
Br12 -0.00038 0.00027 -0.00215
Br13 -0.00116 -0.00017 0.00065
Br14 0.00061 -0.00036 -0.00017
Br15 -0.00195 0.00302 0.00210
Br16 -0.00263 -0.00321 0.00973
I1 0.00081 -0.00193 0.00000
I2 0.00165 -0.00006 0.00179
I3 0.00101 0.00057 -0.00036
I4 0.00082 -0.00058 0.00046

Br11 moved by 0.00057 0.00644 -0.01353
Cu1 -0.00089 -0.00178 -0.00108
Cu2 0.00032 -0.00012 -0.00199
Cr1 -0.00093 0.00047 0.00204
Cr2 0.00120 -0.00157 0.00086
Cr3 -0.00166 -0.00077 -0.04476
Cr4 -0.00038 0.00037 -0.00100
Zn1 -0.03478 0.02155 -0.01373
Zn2 0.00033 0.00152 -0.00265
Br1 -0.00043 -0.00085 0.00219
Br2 -0.00164 -0.00037 0.00024
Br3 0.00227 0.00051 -0.00330
Br4 -0.00109 0.00797 -0.00094
Br5 -0.00557 -0.00100 -0.00972
Br6 0.00000 -0.00018 -0.00096
Br7 0.00011 0.00077 -0.00055
Br8 0.00094 0.00023 -0.00059
Br9 -0.00080 -0.00088 0.00049
Br10 -0.00029 -0.00024 -0.00043
Br11 0.03388 -0.02676 0.08454
Br12 0.00294 -0.00129 -0.00052
Br13 -0.00095 0.00003 0.00035
Br14 0.00040 -0.00103 -0.00032
Br15 0.00070 -0.00168 -0.00208
Br16 0.00339 0.00345 -0.00706
I1 -0.00152 0.00198 -0.00111
I2 0.00259 0.00013 0.00135
I3 0.00062 0.00035 0.00055
I4 0.00124 -0.00081 0.00019

Br12 moved by 0.01500 0.00008 0.00008
Cu1 0.00149 0.00218 -0.00176
Cu2 0.00013 0.00124 -0.00289
Cr1 0.00036 0.00076 0.00227
Cr2 0.00095 -0.00041 -0.00037
Cr3 0.05509 -0.01504 0.01194
Cr4 -0.00050 -0.00010 -0.00099
Zn1 -0.00187 -0.00061 0.00255
Zn2 0.00475 0.00504 0.00937
Br1 -0.00088 0.00044 0.00291
Br2 -0.00072 -0.00108 0.00093
Br3 -0.00018 0.00036 0.00034
Br4 0.00053 0.00241 0.00073
Br5 0.00823 -0.00089 -0.00030
Br6 -0.00129 0.00036 -0.00022
Br7 0.00037 0.00109 -0.00076
Br8 0.00080 -0.00008 0.00034
Br9 0.00984 0.00179 -0.00016
Br10 -0.00025 -0.00042 0.00001
Br11 0.00378 -0.00242 -0.00266
Br12 -0.08881 0.01101 -0.02385
Br13 -0.00105 -0.00007 0.00071
Br14 0.00033 -0.00059 -0.00020
Br15 0.00275 -0.00068 0.00568
Br16 0.00045 -0.00183 0.00189
I1 0.00044 0.00080 -0.00201
I2 0.00358 -0.00161 -0.00450
I3 0.00088 0.00040 -0.00006
I4 0.00081 -0.00203 0.00105

Br12 moved by -0.01500 -0.00008 -0.00008
Cu1 -0.00270 -0.00497 0.00025
Cu2 0.00008 0.00025 -0.00233
Cr1 -0.00183 -0.00083 -0.00045
Cr2 0.00119 -0.00055 0.00077
Cr3 -0.05359 0.01583 -0.01250
Cr4 -0.00094 0.00035 -0.00039
Zn1 -0.00007 -0.00201 -0.00003
Zn2 -0.00118 -0.00375 -0.01291
Br1 -0.00014 -0.00187 0.00088
Br2 -0.00088 -0.00061 0.00074
Br3 -0.00085 0.00100 0.00063
Br4 0.00069 0.00272 0.00050
Br5 -0.00928 0.00023 0.00152
Br6 -0.00241 -0.00099 -0.00063
Br7 0.00033 0.00037 -0.00031
Br8 0.00055 -0.00007 -0.00105
Br9 -0.01112 -0.00271 -0.00104
Br10 -0.00025 -0.00022 -0.00046
Br11 -0.00271 0.00279 0.00323
Br12 0.08754 -0.01030 0.02045
Br13 -0.00107 -0.00006 0.00029
Br14 0.00068 -0.00081 -0.00030
Br15 -0.00401 0.00196 -0.00574
Br16 0.00038 0.00220 0.00049
I1 -0.00112 -0.00081 0.00090
I2 0.00068 0.00168 0.00764
I3 0.00075 0.00052 0.00026
I4 0.00127 0.00062 -0.00039

Br12 moved by -0.00086 0.01498 -0.00005
Cu1 -0.00134 -0.00107 -0.00075
Cu2 0.00055 -0.00093 -0.00173
Cr1 -0.00095 -0.00052 -0.00040
Cr2 0.00116 -0.00049 0.00030
Cr3 -0.01695 0.01713 -0.00402
Cr4 -0.00054 0.00041 -0.00004
Zn1 -0.00002 -0.00265 0.00064
Zn2 0.00177 0.00992 0.01455
Br1 0.00299 0.00901 0.00593
Br2 -0.00088 -0.00084 0.00072
Br3 -0.00071 0.00075 0.00053
Br4 0.00092 0.00327 0.00047
Br5 -0.00138 0.00139 -0.00018
Br6 -0.00138 0.00248 0.00318
Br7 0.00022 0.00078 -0.00040
Br8 0.00052 -0.00010 -0.00045
Br9 0.00648 -0.00095 0.00011
Br10 -0.00035 -0.00020 -0.00028
Br11 -0.00318 0.00226 0.00210
Br12 0.01689 -0.05183 -0.01839
Br13 -0.00111 -0.00025 0.00028
Br14 0.00055 -0.00067 -0.00035
Br15 -0.00076 -0.00112 -0.00070
Br16 -0.00537 0.00665 -0.00187
I1 0.00081 0.00161 -0.00330
I2 0.00142 0.00074 0.00542
I3 0.00126 0.00045 0.00026
I4 -0.00064 0.00475 -0.00161

Br12 moved by 0.00086 -0.01498 0.00005
Cu1 0.00025 -0.00168 -0.00078
Cu2 -0.00039 0.00235 -0.00348
Cr1 -0.00052 0.00044 0.00223
Cr2 0.00097 -0.00047 0.00008
Cr3 0.01540 -0.01491 0.00262
Cr4 -0.00089 -0.00015 -0.00133
Zn1 -0.00196 0.00000 0.00186
Zn2 0.00198 -0.00854 -0.01733
Br1 -0.00390 -0.01019 -0.00199
Br2 -0.00072 -0.00086 0.00096
Br3 -0.00032 0.00060 0.00044
Br4 0.00031 0.00188 0.00075
Br5 0.00041 -0.00186 0.00136
Br6 -0.00236 -0.00318 -0.00414
Br7 0.00048 0.00069 -0.00066
Br8 0.00082 -0.00006 -0.00023
Br9 -0.00807 -0.00005 -0.00135
Br10 -0.00013 -0.00044 -0.00015
Br11 0.00427 -0.00185 -0.00149
Br12 -0.01531 0.05068 0.01521
Br13 -0.00100 0.00012 0.00072
Br14 0.00046 -0.00073 -0.00014
Br15 -0.00055 0.00244 0.00055
Br16 0.00644 -0.00650 0.00435
I1 -0.00147 -0.00160 0.00215
I2 0.00283 -0.00070 -0.00232
I3 0.00038 0.00047 -0.00007
I4 0.00262 -0.00595 0.00219

Br12 moved by -0.00057 -0.00644 0.01353
Cu1 0.00111 0.00154 -0.00066
Cu2 -0.00044 0.00068 -0.00271
Cr1 -0.00156 -0.00001 -0.00148
Cr2 0.00100 -0.00083 0.00013
Cr3 0.01542 -0.00883 0.01587
Cr4 -0.00126 0.00050 -0.00155
Zn1 -0.00088 -0.00119 0.00206
Zn2 0.00362 0.01262 0.02643
Br1 -0.00024 -0.00031 0.00101
Br2 -0.00085 -0.00086 0.00069
Br3 -0.00052 0.00094 0.00065
Br4 0.00048 0.00239 0.00053
Br5 -0.00146 -0.00159 -0.00046
Br6 -0.00157 0.00097 0.00172
Br7 0.00071 0.00034 -0.00022
Br8 0.00101 -0.00010 0.00024
Br9 -0.00616 -0.00068 -0.00165
Br10 -0.00026 -0.00025 -0.00019
Br11 -0.00302 0.00228 0.00004
Br12 -0.01991 0.00382 -0.06739
Br13 -0.00102 0.00016 0.00063
Br14 0.00052 -0.00098 -0.00021
Br15 0.01054 -0.00200 0.00987
Br16 0.00431 -0.00392 0.00268
I1 -0.00215 -0.00281 0.00358
I2 -0.00049 0.00224 0.00842
I3 0.00081 0.00051 -0.00009
I4 0.00228 -0.00464 0.00207

Br12 moved by 0.00057 0.00644 -0.01353
Cu1 -0.00232 -0.00444 -0.00081
Cu2 0.00064 0.00078 -0.00251
Cr1 0.00009 -0.00007 0.00331
Cr2 0.00114 -0.00013 0.00026
Cr3 -0.01736 0.01123 -0.01746
Cr4 -0.00016 -0.00024 0.00019
Zn1 -0.00109 -0.00144 0.00042
Zn2 0.00023 -0.01028 -0.02862
Br1 -0.00077 -0.00113 0.00280
Br2 -0.00075 -0.00083 0.00099
Br3 -0.00051 0.00041 0.00033
Br4 0.00074 0.00275 0.00069
Br5 0.00046 0.00109 0.00161
Br6 -0.00214 -0.00161 -0.00258
Br7 -0.00001 0.00113 -0.00084
Br8 0.00032 -0.00005 -0.00096
Br9 0.00453 -0.00033 0.00044
Br10 -0.00024 -0.00039 -0.00026
Br11 0.00407 -0.00188 0.00060
Br12 0.02182 -0.00583 0.06356
Br13 -0.00110 -0.00029 0.00037
Br14 0.00049 -0.00042 -0.00028
Br15 -0.01152 0.00326 -0.00972
Br16 -0.00336 0.00417 -0.00029
I1 0.00155 0.00290 -0.00484
I2 0.00467 -0.00213 -0.00523
I3 0.00083 0.00041 0.00029
I4 -0.00025 0.00334 -0.00145

Br13 moved by 0.01500 0.00008 0.00008
Cu1 -0.00013 -0.00172 -0.00119
Cu2 0.00014 0.00074 -0.00296
Cr1 0.00101 -0.00087 0.00069
Cr2 0.02361 0.01854 -0.00751
Cr3 -0.00092 0.00135 -0.00059
Cr4 0.00919 -0.00061 -0.00697
Zn1 -0.00092 -0.00125 0.00158
Zn2 0.00150 0.00051 -0.00153
Br1 -0.00044 -0.00059 0.00210
Br2 -0.00188 -0.00292 0.00144
Br3 -0.00109 0.00379 -0.00019
Br4 0.00067 0.00258 0.00064
Br5 -0.00034 -0.00040 0.00102
Br6 -0.00195 -0.00030 -0.00037
Br7 0.00106 -0.00093 -0.00328
Br8 0.00208 0.00259 -0.00620
Br9 -0.00070 -0.00063 -0.00056
Br10 -0.00021 0.00126 0.00125
Br11 0.00045 0.00021 0.00020
Br12 0.00129 -0.00056 -0.00128
Br13 -0.04542 -0.02556 0.01463
Br14 0.00036 0.00168 0.00138
Br15 -0.00015 0.00093 -0.00029
Br16 0.00066 0.00005 0.00066
I1 0.00020 0.00070 0.00420
I2 0.00218 -0.00039 0.00180
I3 0.00982 0.00273 0.00081
I4 -0.00007 -0.00095 0.00053

Br13 moved by -0.01500 -0.00008 -0.00008
Cu1 -0.00110 -0.00123 -0.00029
Cu2 0.00005 0.00072 -0.00226
Cr1 -0.00247 0.00081 0.00111
Cr2 -0.02191 -0.02048 0.00809
Cr3 -0.00126 0.00106 -0.00091
Cr4 -0.01051 0.00081 0.00537
Zn1 -0.00105 -0.00138 0.00092
Zn2 0.00220 0.00085 -0.00187
Br1 -0.00055 -0.00078 0.00170
Br2 0.00033 0.00122 0.00024
Br3 0.00006 -0.00247 0.00118
Br4 0.00055 0.00256 0.00058
Br5 -0.00065 -0.00009 0.00013
Br6 -0.00175 -0.00033 -0.00049
Br7 -0.00040 0.00246 0.00227
Br8 -0.00071 -0.00279 0.00557
Br9 -0.00090 -0.00038 -0.00067
Br10 -0.00029 -0.00190 -0.00170
Br11 0.00058 0.00022 0.00044
Br12 0.00127 -0.00045 -0.00133
Br13 0.04369 0.02663 -0.01380
Br14 0.00063 -0.00305 -0.00186
Br15 -0.00105 0.00037 0.00020
Br16 0.00024 0.00031 0.00171
I1 -0.00087 -0.00071 -0.00521
I2 0.00207 0.00044 0.00135
I3 -0.00834 -0.00199 -0.00060
I4 0.00213 -0.00044 0.00014

Br13 moved by -0.00086 0.01498 -0.00005
Cu1 -0.00117 -0.00127 -0.00120
Cu2 -0.00023 0.00075 -0.00323
Cr1 -0.00021 -0.00276 0.00150
Cr2 0.01848 0.03629 -0.00948
Cr3 -0.00120 0.00156 -0.00045
Cr4 -0.00103 0.01157 0.01062
Zn1 -0.00105 -0.00162 0.00142
Zn2 0.00201 0.00099 -0.00190
Br1 -0.00001 -0.00100 0.00260
Br2 0.00036 0.00532 -0.00078
Br3 0.00109 0.00433 -0.00071
Br4 0.00072 0.00272 0.00077
Br5 -0.00046 -0.00018 0.00054
Br6 -0.00185 -0.00025 -0.00048
Br7 -0.00138 0.00375 0.00157
Br8 0.00345 0.00101 -0.00497
Br9 -0.00062 -0.00070 -0.00053
Br10 0.00243 0.00401 0.00359
Br11 0.00054 0.00014 0.00018
Br12 0.00127 -0.00069 -0.00114
Br13 -0.02336 -0.07133 -0.00176
Br14 0.00104 0.00406 0.00244
Br15 0.00000 0.00085 -0.00028
Br16 0.00038 0.00017 0.00157
I1 -0.00079 -0.00008 -0.00160
I2 0.00115 0.00338 0.00078
I3 0.00012 0.00063 0.00027
I4 0.00032 -0.00167 0.00073

Br13 moved by 0.00086 -0.01498 0.00005
Cu1 -0.00007 -0.00167 -0.00026
Cu2 0.00043 0.00071 -0.00198
Cr1 -0.00124 0.00270 0.00031
Cr2 -0.01799 -0.03962 0.01045
Cr3 -0.00099 0.00086 -0.00104
Cr4 -0.00041 -0.01116 -0.01171
Zn1 -0.00092 -0.00102 0.00107
Zn2 0.00169 0.00037 -0.00150
Br1 -0.00099 -0.00037 0.00120
Br2 -0.00197 -0.00723 0.00252
Br3 -0.00219 -0.00306 0.00173
Br4 0.00051 0.00242 0.00046
Br5 -0.00052 -0.00031 0.00062
Br6 -0.00186 -0.00038 -0.00038
Br7 0.00203 -0.00226 -0.00257
Br8 -0.00210 -0.00114 0.00424
Br9 -0.00098 -0.00030 -0.00069
Br10 -0.00301 -0.00478 -0.00412
Br11 0.00049 0.00028 0.00046
Br12 0.00129 -0.00032 -0.00147
Br13 0.02301 0.07344 0.00182
Br14 0.00000 -0.00533 -0.00282
Br15 -0.00121 0.00045 0.00019
Br16 0.00051 0.00018 0.00082
I1 0.00011 0.00007 0.00046
I2 0.00306 -0.00317 0.00232
I3 0.00155 0.00034 -0.00008
I4 0.00175 0.00027 -0.00002

Br13 moved by -0.00057 -0.00644 0.01353
Cu1 -0.00084 -0.00121 -0.00121
Cu2 -0.00035 0.00059 -0.00301
Cr1 -0.00137 0.00046 0.00105
Cr2 -0.01696 -0.03101 0.01960
Cr3 -0.00145 0.00168 -0.00082
Cr4 -0.00572 0.00547 0.04672
Zn1 -0.00094 -0.00177 0.00096
Zn2 0.00221 0.00148 -0.00215
Br1 -0.00003 -0.00121 0.00275
Br2 -0.00142 -0.00401 0.00152
Br3 -0.00113 -0.00098 -0.00031
Br4 0.00065 0.00279 0.00050
Br5 0.00031 -0.00033 0.00137
Br6 -0.00178 -0.00032 -0.00058
Br7 -0.00003 0.00091 -0.00102
Br8 -0.00595 -0.00506 0.01128
Br9 -0.00073 -0.00078 -0.00050
Br10 0.00269 0.00357 0.00137
Br11 0.00061 0.00019 0.00051
Br12 0.00147 -0.00061 -0.00133
Br13 0.02555 0.03170 -0.08286
Br14 0.00090 -0.00198 -0.00215
Br15 -0.00097 0.00030 0.00032
Br16 -0.00036 0.00021 0.00190
I1 0.00089 0.00064 0.00373
I2 0.00257 -0.00241 0.00214
I3 0.00169 0.00094 -0.00014
I4 0.00052 0.00072 0.00037

Br13 moved by 0.00057 0.00644 -0.01353
Cu1 -0.00040 -0.00174 -0.00025
Cu2 0.00055 0.00088 -0.00221
Cr1 -0.00010 -0.00054 0.00075
Cr2 0.01832 0.02897 -0.01912
Cr3 -0.00072 0.00072 -0.00067
Cr4 0.00405 -0.00432 -0.04620
Zn1 -0.00103 -0.00085 0.00156
Zn2 0.00149 -0.00013 -0.00125
Br1 -0.00096 -0.00016 0.00105
Br2 -0.00016 0.00225 0.00015
Br3 0.00007 0.00228 0.00128
Br4 0.00058 0.00235 0.00073
Br5 -0.00134 -0.00016 -0.00026
Br6 -0.00193 -0.00031 -0.00028
Br7 0.00075 0.00053 -0.00007
Br8 0.00706 0.00477 -0.01157
Br9 -0.00086 -0.00022 -0.00073
Br10 -0.00317 -0.00420 -0.00180
Br11 0.00042 0.00023 0.00011
Br12 0.00108 -0.00039 -0.00128
Br13 -0.02649 -0.03152 0.08149
Br14 0.00011 0.00055 0.00162
Br15 -0.00024 0.00100 -0.00042
Br16 0.00129 0.00015 0.00045
I1 -0.00151 -0.00063 -0.00474
I2 0.00166 0.00255 0.00099
I3 -0.00004 0.00001 0.00032
I4 0.00155 -0.00206 0.00037

Br14 moved by 0.01500 0.00008 0.00008
Cu1 -0.00056 -0.00144 -0.00099
Cu2 0.00002 0.00072 -0.00301
Cr1 0.04951 -0.01810 0.00749
Cr2 0.00269 0.00043 -0.00056
Cr3 -0.00081 0.00162 -0.00014
Cr4 0.02502 0.02091 -0.00625
Zn1 -0.00202 -0.00167 0.00113
Zn2 0.00271 0.00044 -0.00093
Br1 -0.00054 -0.00065 0.00199
Br2 -0.00291 -0.00073 0.00071
Br3 0.00081 -0.00180 0.00099
Br4 0.00065 0.00262 0.00090
Br5 -0.00023 -0.00029 0.00068
Br6 0.00116 -0.00266 -0.00300
Br7 0.01267 0.00339 -0.00107
Br8 0.00005 0.00159 -0.00035
Br9 -0.00064 -0.00029 -0.00068
Br10 -0.00016 -0.00037 -0.00002
Br11 0.00077 0.00017 0.00043
Br12 0.00110 -0.00047 -0.00128
Br13 -0.00117 0.00050 0.00118
Br14 -0.09460 0.00220 -0.00190
Br15 -0.00035 0.00007 -0.00244
Br16 0.00048 -0.00001 0.00125
I1 0.00004 -0.00508 0.00185
I2 0.00415 -0.00148 0.00492
I3 0.00049 0.00013 0.00046
I4 0.00168 0.00024 -0.00135

Br14 moved by -0.01500 -0.00008 -0.00008
Cu1 -0.00068 -0.00151 -0.00048
Cu2 0.00018 0.00074 -0.00221
Cr1 -0.05379 0.01983 -0.00622
Cr2 -0.00056 -0.00143 0.00095
Cr3 -0.00137 0.00080 -0.00135
Cr4 -0.02685 -0.02154 0.00512
Zn1 0.00002 -0.00096 0.00138
Zn2 0.00100 0.00092 -0.00248
Br1 -0.00045 -0.00072 0.00181
Br2 0.00137 -0.00100 0.00098
Br3 -0.00189 0.00326 -0.00004
Br4 0.00058 0.00252 0.00032
Br5 -0.00075 -0.00020 0.00047
Br6 -0.00488 0.00208 0.00218
Br7 -0.01240 -0.00201 0.00002
Br8 0.00131 -0.00178 -0.00033
Br9 -0.00096 -0.00071 -0.00055
Br10 -0.00033 -0.00027 -0.00042
Br11 0.00026 0.00026 0.00021
Br12 0.00146 -0.00054 -0.00133
Br13 -0.00092 -0.00060 -0.00018
Br14 0.09924 -0.00453 0.00172
Br15 -0.00088 0.00121 0.00233
Br16 0.00041 0.00036 0.00113
I1 -0.00072 0.00507 -0.00294
I2 0.00008 0.00157 -0.00182
I3 0.00114 0.00079 -0.00026
I4 0.00040 -0.00161 0.00199

Br14 moved by -0.00086 0.01498 -0.00005
Cu1 -0.00020 -0.00184 0.00010
Cu2 0.00011 0.00092 -0.00252
Cr1 -0.02239 0.02256 -0.00366
Cr2 0.00133 -0.00396 -0.00025
Cr3 -0.00094 0.00090 -0.00085
Cr4 0.01495 0.03288 -0.00760
Zn1 0.00011 -0.00036 0.00062
Zn2 0.00107 0.00020 -0.00038
Br1 -0.00046 -0.00031 0.00128
Br2 -0.00457 0.00494 -0.00084
Br3 -0.00315 0.00221 0.00002
Br4 0.00040 0.00221 0.00075
Br5 -0.00078 -0.00035 0.00067
Br6 -0.00657 0.00170 0.00262
Br7 0.00308 0.00000 -0.00035
Br8 0.00350 0.00358 -0.00015
Br9 -0.00091 -0.00010 -0.00082
Br10 -0.00027 -0.00007 0.00018
Br11 0.00037 0.00081 0.00097
Br12 0.00140 -0.00047 -0.00160
Br13 0.00125 0.00468 0.00145
Br14 0.01117 -0.07900 0.01393
Br15 -0.00089 0.00081 0.00031
Br16 0.00045 -0.00002 0.00120
I1 -0.00247 0.00667 -0.00330
I2 0.00162 0.00008 0.00038
I3 0.00075 0.00080 -0.00042
I4 0.00207 0.00051 -0.00171

Br14 moved by 0.00086 -0.01498 0.00005
Cu1 -0.00104 -0.00111 -0.00157
Cu2 0.00009 0.00055 -0.00269
Cr1 0.01972 -0.02194 0.00522
Cr2 0.00083 0.00299 0.00064
Cr3 -0.00123 0.00152 -0.00066
Cr4 -0.01787 -0.03503 0.00692
Zn1 -0.00207 -0.00226 0.00188
Zn2 0.00262 0.00117 -0.00302
Br1 -0.00052 -0.00107 0.00253
Br2 0.00285 -0.00642 0.00245
Br3 0.00203 -0.00081 0.00094
Br4 0.00082 0.00292 0.00046
Br5 -0.00021 -0.00014 0.00049
Br6 0.00278 -0.00231 -0.00342
Br7 -0.00227 0.00146 -0.00070
Br8 -0.00220 -0.00379 -0.00053
Br9 -0.00069 -0.00090 -0.00040
Br10 -0.00022 -0.00056 -0.00063
Br11 0.00067 -0.00037 -0.00031
Br12 0.00116 -0.00054 -0.00102
Br13 -0.00342 -0.00491 -0.00048
Br14 -0.00728 0.07940 -0.01496
Br15 -0.00033 0.00048 -0.00037
Br16 0.00044 0.00038 0.00118
I1 0.00184 -0.00692 0.00229
I2 0.00267 -0.00004 0.00279
I3 0.00088 0.00011 0.00061
I4 -0.00002 -0.00187 0.00235

Br14 moved by -0.00057 -0.00644 0.01353
Cu1 -0.00110 -0.00114 -0.00140
Cu2 0.00008 0.00062 -0.00261
Cr1 0.01037 -0.01144 0.01271
Cr2 0.00040 0.00153 0.00116
Cr3 -0.00147 0.00128 -0.00096
Cr4 -0.01337 -0.02118 0.01331
Zn1 -0.00115 -0.00145 0.00158
Zn2 0.00250 0.00116 -0.00258
Br1 -0.00055 -0.00085 0.00217
Br2 0.00179 -0.00473 0.00172
Br3 0.00132 -0.00058 -0.00056
Br4 0.00071 0.00278 0.00042
Br5 -0.00047 -0.00024 0.00060
Br6 -0.00430 0.00161 0.00005
Br7 -0.00209 0.00092 -0.00159
Br8 -0.00111 -0.00293 -0.00177
Br9 -0.00070 -0.00084 -0.00044
Br10 -0.00018 -0.00044 -0.00053
Br11 0.00048 0.00034 0.00028
Br12 0.00129 -0.00061 -0.00119
Br13 -0.00059 0.00031 -0.00062
Br14 0.00165 0.04652 -0.03811
Br15 -0.00145 0.00112 0.00244
Br16 0.00044 0.00029 0.00106
I1 0.00130 -0.00495 0.00100
I2 0.00763 -0.00196 0.00723
I3 0.00090 0.00023 0.00044
I4 -0.00236 -0.00538 0.00621

Br14 moved by 0.00057 0.00644 -0.01353
Cu1 -0.00015 -0.00181 -0.00007
Cu2 0.00011 0.00084 -0.00259
Cr1 -0.01206 0.01153 -0.01091
Cr2 0.00175 -0.00250 -0.00077
Cr3 -0.00071 0.00113 -0.00053
Cr4 0.01130 0.02032 -0.01447
Zn1 -0.00081 -0.00118 0.00093
Zn2 0.00119 0.00021 -0.00084
Br1 -0.00044 -0.00053 0.00163
Br2 -0.00345 0.00313 -0.00005
Br3 -0.00240 0.00197 0.00154
Br4 0.00051 0.00236 0.00080
Br5 -0.00052 -0.00025 0.00056
Br6 0.00061 -0.00222 -0.00088
Br7 0.00286 0.00054 0.00052
Br8 0.00244 0.00276 0.00106
Br9 -0.00090 -0.00016 -0.00079
Br10 -0.00032 -0.00019 0.00009
Br11 0.00055 0.00009 0.00034
Br12 0.00127 -0.00039 -0.00142
Br13 -0.00150 -0.00041 0.00160
Br14 0.00046 -0.04682 0.03744
Br15 0.00026 0.00015 -0.00259
Br16 0.00045 0.00006 0.00132
I1 -0.00194 0.00481 -0.00208
I2 -0.00356 0.00206 -0.00425
I3 0.00073 0.00068 -0.00025
I4 0.00427 0.00384 -0.00533

Br15 moved by 0.01500 0.00008 0.00008
Cu1 0.00009 -0.00134 -0.00128
Cu2 0.00017 0.00154 -0.00252
Cr1 -0.00018 0.00049 0.00230
Cr2 0.00048 -0.00076 0.00007
Cr3 0.01148 0.00001 0.00080
Cr4 -0.00046 0.00017 -0.00078
Zn1 -0.00128 -0.00076 0.00192
Zn2 0.04452 -0.03190 0.01477
Br1 0.00031 -0.00430 0.00393
Br2 -0.00059 -0.00110 0.00091
Br3 -0.00030 0.00035 0.00018
Br4 0.00048 0.00229 0.00070
Br5 0.00251 -0.00323 -0.00423
Br6 -0.00157 -0.00043 -0.00098
Br7 0.00037 0.00076 -0.00032
Br8 0.00060 -0.00004 -0.00025
Br9 -0.00005 0.00124 -0.00447
Br10 -0.00027 -0.00032 -0.00024
Br11 -0.00056 -0.00028 -0.00141
Br12 0.00459 -0.00038 0.01108
Br13 -0.00062 0.00056 0.00042
Br14 0.00076 -0.00097 -0.00128
Br15 -0.07936 0.03911 -0.02353
Br16 -0.00026 0.00187 0.00334
I1 -0.00035 -0.00008 -0.00051
I2 0.01704 -0.00039 0.00045
I3 0.00152 -0.00148 0.00070
I4 0.00095 -0.00065 0.00025

Br15 moved by -0.01500 -0.00008 -0.00008
Cu1 -0.00133 -0.00160 -0.00020
Cu2 0.00004 -0.00007 -0.00269
Cr1 -0.00127 -0.00056 -0.00050
Cr2 0.00166 -0.00022 0.00032
Cr3 -0.01359 0.00245 -0.00212
Cr4 -0.00098 0.00010 -0.00059
Zn1 -0.00067 -0.00188 0.00060
Zn2 -0.04300 0.03564 -0.01936
Br1 -0.00128 0.00290 -0.00012
Br2 -0.00100 -0.00060 0.00076
Br3 -0.00074 0.00101 0.00080
Br4 0.00074 0.00285 0.00052
Br5 -0.00341 0.00264 0.00524
Br6 -0.00214 -0.00020 0.00013
Br7 0.00034 0.00070 -0.00073
Br8 0.00075 -0.00012 -0.00044
Br9 -0.00156 -0.00223 0.00322
Br10 -0.00023 -0.00031 -0.00020
Br11 0.00158 0.00071 0.00204
Br12 -0.00209 -0.00061 -0.01386
Br13 -0.00152 -0.00070 0.00059
Br14 0.00024 -0.00043 0.00080
Br15 0.08008 -0.04033 0.02469
Br16 0.00117 -0.00149 -0.00092
I1 -0.00033 0.00007 -0.00059
I2 -0.01267 0.00060 0.00272
I3 0.00010 0.00239 -0.00051
I4 0.00110 -0.00073 0.00040

Br15 moved by -0.00086 0.01498 -0.00005
Cu1 -0.00108 -0.00118 0.00052
Cu2 -0.00007 -0.00075 -0.00211
Cr1 -0.00043 -0.00064 0.00025
Cr2 0.00161 -0.00006 0.00010
Cr3 -0.00344 0.01415 0.00388
Cr4 -0.00061 0.00034 -0.00040
Zn1 -0.00032 -0.00233 0.00083
Zn2 -0.03586 0.02789 -0.01438
Br1 -0.00228 0.01038 -0.00370
Br2 -0.00107 -0.00075 0.00073
Br3 -0.00079 0.00106 0.00076
Br4 0.00071 0.00307 0.00039
Br5 -0.00289 0.00157 0.00347
Br6 -0.00221 -0.00017 0.00003
Br7 0.00024 0.00086 -0.00062
Br8 0.00070 -0.00018 -0.00043
Br9 0.00097 -0.00036 -0.00508
Br10 -0.00015 -0.00035 -0.00014
Br11 0.00009 -0.00013 0.00280
Br12 -0.00022 -0.00238 -0.00588
Br13 -0.00081 0.00011 0.00023
Br14 -0.00008 -0.00056 0.00038
Br15 0.04491 -0.06470 0.01076
Br16 0.00178 0.00889 0.00801
I1 -0.00032 0.00004 -0.00039
I2 0.00161 0.00151 0.00115
I3 -0.00114 0.00549 -0.00179
I4 0.00116 -0.00083 0.00064

Br15 moved by 0.00086 -0.01498 0.00005
Cu1 -0.00016 -0.00175 -0.00199
Cu2 0.00026 0.00220 -0.00311
Cr1 -0.00103 0.00056 0.00157
Cr2 0.00052 -0.00091 0.00029
Cr3 0.00128 -0.01178 -0.00540
Cr4 -0.00083 -0.00007 -0.00097
Zn1 -0.00164 -0.00031 0.00168
Zn2 0.03762 -0.02575 0.01020
Br1 0.00125 -0.01148 0.00740
Br2 -0.00051 -0.00096 0.00095
Br3 -0.00025 0.00030 0.00023
Br4 0.00052 0.00207 0.00083
Br5 0.00195 -0.00208 -0.00237
Br6 -0.00150 -0.00046 -0.00089
Br7 0.00047 0.00061 -0.00045
Br8 0.00065 0.00003 -0.00026
Br9 -0.00254 -0.00063 0.00382
Br10 -0.00035 -0.00028 -0.00031
Br11 0.00093 0.00057 -0.00218
Br12 0.00278 0.00137 0.00334
Br13 -0.00132 -0.00025 0.00077
Br14 0.00107 -0.00085 -0.00087
Br15 -0.04424 0.06546 -0.00979
Br16 -0.00096 -0.00876 -0.00586
I1 -0.00036 -0.00004 -0.00071
I2 0.00262 -0.00148 0.00198
I3 0.00286 -0.00479 0.00208
I4 0.00090 -0.00055 0.00002

Br15 moved by -0.00057 -0.00644 0.01353
Cu1 -0.00081 -0.00060 -0.00137
Cu2 0.00042 0.00096 -0.00210
Cr1 -0.00053 -0.00055 -0.00017
Cr2 0.00047 -0.00072 0.00042
Cr3 -0.00115 0.00225 0.04146
Cr4 -0.00085 0.00106 -0.00132
Zn1 0.00068 -0.00224 0.00215
Zn2 0.03677 -0.02518 0.01488
Br1 0.00110 -0.00645 0.00326
Br2 -0.00034 -0.00097 0.00091
Br3 -0.00067 0.00074 0.00066
Br4 0.00056 0.00276 0.00030
Br5 -0.00212 0.00057 -0.00025
Br6 -0.00231 -0.00017 0.00017
Br7 0.00120 0.00025 0.00011
Br8 0.00057 -0.00009 -0.00010
Br9 -0.00359 -0.00337 0.00647
Br10 -0.00049 -0.00020 -0.00032
Br11 -0.00091 0.00260 0.00239
Br12 0.00674 0.00004 0.00967
Br13 -0.00142 -0.00041 0.00088
Br14 -0.00146 -0.00055 0.00209
Br15 -0.03558 0.03392 -0.08260
Br16 0.00056 0.00083 0.00015
I1 -0.00018 0.00009 -0.00100
I2 -0.00039 -0.00053 0.00161
I3 0.00278 -0.00337 0.00133
I4 0.00093 -0.00069 0.00034

Br15 moved by 0.00057 0.00644 -0.01353
Cu1 -0.00043 -0.00234 -0.00012
Cu2 -0.00022 0.00051 -0.00311
Cr1 -0.00094 0.00048 0.00201
Cr2 0.00165 -0.00024 -0.00003
Cr3 -0.00080 -0.00057 -0.04539
Cr4 -0.00059 -0.00080 -0.00006
Zn1 -0.00266 -0.00038 0.00034
Zn2 -0.03435 0.02720 -0.01829
Br1 -0.00210 0.00514 0.00057
Br2 -0.00124 -0.00073 0.00077
Br3 -0.00036 0.00061 0.00032
Br4 0.00066 0.00238 0.00092
Br5 0.00112 -0.00104 0.00147
Br6 -0.00139 -0.00046 -0.00103
Br7 -0.00046 0.00121 -0.00114
Br8 0.00077 -0.00006 -0.00059
Br9 0.00211 0.00246 -0.00795
Br10 -0.00001 -0.00043 -0.00012
Br11 0.00196 -0.00223 -0.00184
Br12 -0.00432 -0.00109 -0.01248
Br13 -0.00070 0.00027 0.00013
Br14 0.00241 -0.00083 -0.00252
Br15 0.03538 -0.03257 0.08521
Br16 0.00033 -0.00042 0.00231
I1 -0.00050 -0.00009 -0.00009
I2 0.00467 0.00056 0.00152
I3 -0.00109 0.00418 -0.00112
I4 0.00112 -0.00070 0.00031

Br16 moved by 0.01500 0.00008 0.00008
Cu1 0.00043 -0.00121 -0.00118
Cu2 0.04262 -0.01858 0.01014
Cr1 -0.00053 -0.00034 0.00038
Cr2 0.00061 -0.00078 0.00049
Cr3 0.02450 0.02443 -0.00529
Cr4 -0.00028 0.00036 -0.00035
Zn1 -0.00078 -0.00163 0.00173
Zn2 0.00152 0.00100 -0.00129
Br1 -0.00057 -0.00055 0.00259
Br2 -0.00064 -0.00100 0.00092
Br3 -0.00048 0.00071 0.00054
Br4 0.00735 -0.00324 -0.00662
Br5 0.00994 0.00797 -0.00135
Br6 -0.00163 0.00003 0.00037
Br7 0.00028 0.00092 -0.00066
Br8 0.00070 0.00002 -0.00027
Br9 -0.00223 0.00046 -0.00098
Br10 -0.00151 -0.00008 -0.00110
Br11 0.00086 0.00202 -0.00212
Br12 0.00132 -0.00636 0.00012
Br13 -0.00085 -0.00012 -0.00042
Br14 0.00053 -0.00069 -0.00025
Br15 -0.00133 0.00204 0.00072
Br16 -0.08455 -0.00498 -0.00665
I1 -0.00022 -0.00011 -0.00074
I2 0.00212 -0.00010 0.00168
I3 0.00222 0.00015 0.00871
I4 0.00058 -0.00032 0.00087

Br16 moved by -0.01500 -0.00008 -0.00008
Cu1 -0.00169 -0.00175 -0.00029
Cu2 -0.03988 0.01843 -0.01436
Cr1 -0.00094 0.00028 0.00143
Cr2 0.00155 -0.00019 -0.00011
Cr3 -0.02653 -0.02137 0.00368
Cr4 -0.00117 -0.00010 -0.00103
Zn1 -0.00113 -0.00098 0.00074
Zn2 0.00217 0.00035 -0.00213
Br1 -0.00040 -0.00078 0.00120
Br2 -0.00096 -0.00069 0.00076
Br3 -0.00055 0.00064 0.00045
Br4 -0.00603 0.00824 0.00771
Br5 -0.01060 -0.00823 0.00247
Br6 -0.00209 -0.00067 -0.00126
Br7 0.00042 0.00054 -0.00039
Br8 0.00064 -0.00017 -0.00042
Br9 0.00063 -0.00143 -0.00026
Br10 0.00103 -0.00060 0.00070
Br11 0.00014 -0.00160 0.00274
Br12 0.00123 0.00542 -0.00275
Br13 -0.00127 -0.00001 0.00143
Br14 0.00047 -0.00071 -0.00024
Br15 0.00008 -0.00079 -0.00081
Br16 0.08235 0.00620 0.00832
I1 -0.00045 0.00011 -0.00037
I2 0.00213 0.00017 0.00145
I3 -0.00064 0.00077 -0.00843
I4 0.00149 -0.00106 -0.00022

Br16 moved by -0.00086 0.01498 -0.00005
Cu1 0.00039 -0.00298 -0.00050
Cu2 -0.01608 0.01484 -0.00910
Cr1 -0.00080 -0.00015 0.00120
Cr2 0.00160 -0.00138 0.00100
Cr3 0.01610 0.04494 -0.00816
Cr4 -0.00055 0.00069 -0.00073
Zn1 -0.00159 0.00057 0.00125
Zn2 0.00235 -0.00206 -0.00159
Br1 0.00082 0.00762 0.00011
Br2 -0.00124 -0.00020 0.00066
Br3 -0.00025 0.00107 0.00027
Br4 -0.00619 0.00648 0.00654
Br5 0.00145 -0.00100 0.00060
Br6 -0.00181 -0.00042 -0.00097
Br7 0.00040 0.00055 -0.00047
Br8 0.00066 -0.00020 -0.00070
Br9 0.00031 0.00483 -0.00245
Br10 -0.00026 -0.00161 0.00047
Br11 0.00242 0.00057 -0.00295
Br12 -0.00080 0.00642 -0.00292
Br13 -0.00119 -0.00008 0.00057
Br14 0.00032 -0.00091 -0.00022
Br15 0.00107 0.00958 0.00500
Br16 -0.00131 -0.08744 0.01462
I1 -0.00004 -0.00022 -0.00046
I2 0.00197 0.00024 0.00132
I3 -0.00008 0.00000 -0.00358
I4 0.00235 0.00026 0.00123

Br16 moved by 0.00086 -0.01498 0.00005
Cu1 -0.00163 0.00002 -0.00096
Cu2 0.01725 -0.01373 0.00418
Cr1 -0.00066 0.00008 0.00061
Cr2 0.00055 0.00041 -0.00062
Cr3 -0.01681 -0.03951 0.00593
Cr4 -0.00089 -0.00043 -0.00064
Zn1 -0.00038 -0.00319 0.00125
Zn2 0.00136 0.00344 -0.00181
Br1 -0.00181 -0.00927 0.00375
Br2 -0.00036 -0.00149 0.00101
Br3 -0.00078 0.00029 0.00070
Br4 0.00752 -0.00137 -0.00539
Br5 -0.00248 0.00043 0.00057
Br6 -0.00189 -0.00021 0.00011
Br7 0.00031 0.00091 -0.00059
Br8 0.00069 0.00004 0.00001
Br9 -0.00184 -0.00568 0.00118
Br10 -0.00018 0.00098 -0.00087
Br11 -0.00137 -0.00019 0.00357
Br12 0.00329 -0.00719 0.00023
Br13 -0.00092 -0.00006 0.00042
Br14 0.00069 -0.00049 -0.00027
Br15 -0.00221 -0.00809 -0.00492
Br16 -0.00044 0.08499 -0.01176
I1 -0.00062 0.00021 -0.00065
I2 0.00227 -0.00017 0.00182
I3 0.00168 0.00095 0.00376
I4 -0.00031 -0.00169 -0.00061

Br16 moved by -0.00057 -0.00644 0.01353
Cu1 -0.00143 -0.00020 -0.00081
Cu2 0.01449 -0.00962 0.00761
Cr1 -0.00063 0.00013 0.00064
Cr2 0.00046 0.00021 0.00040
Cr3 -0.01185 -0.02281 0.01253
Cr4 -0.00104 -0.00021 -0.00083
Zn1 -0.00017 -0.00306 0.00131
Zn2 0.00185 0.00272 -0.00123
Br1 -0.00133 -0.00639 0.00296
Br2 0.00001 -0.00169 0.00096
Br3 -0.00078 0.00034 0.00066
Br4 -0.00124 0.00452 -0.00094
Br5 -0.00166 0.00036 -0.00013
Br6 -0.00174 -0.00025 0.00039
Br7 0.00038 0.00078 -0.00059
Br8 0.00060 0.00006 0.00004
Br9 -0.00157 -0.00471 -0.00047
Br10 0.00010 0.00028 -0.00157
Br11 -0.00410 -0.00476 0.00768
Br12 0.00278 -0.00576 -0.00054
Br13 -0.00150 0.00026 0.00140
Br14 0.00063 -0.00060 -0.00038
Br15 0.00059 0.00310 -0.00019
Br16 -0.00141 0.04839 -0.03991
I1 -0.00018 -0.00003 -0.00121
I2 0.00221 -0.00015 0.00171
I3 0.00552 -0.00064 0.01002
I4 0.00102 -0.00027 0.00051

Br16 moved by 0.00057 0.00644 -0.01353
Cu1 0.00019 -0.00275 -0.00065
Cu2 -0.01372 0.01082 -0.01274
Cr1 -0.00084 -0.00019 0.00116
Cr2 0.00169 -0.00118 0.00000
Cr3 0.01021 0.02651 -0.01421
Cr4 -0.00040 0.00047 -0.00055
Zn1 -0.00178 0.00042 0.00119
Zn2 0.00185 -0.00134 -0.00218
Br1 0.00034 0.00489 0.00086
Br2 -0.00158 -0.00003 0.00072
Br3 -0.00026 0.00101 0.00033
Br4 0.00242 0.00064 0.00217
Br5 0.00063 -0.00091 0.00131
Br6 -0.00199 -0.00038 -0.00129
Br7 0.00032 0.00069 -0.00047
Br8 0.00074 -0.00021 -0.00072
Br9 0.00000 0.00378 -0.00075
Br10 -0.00055 -0.00093 0.00113
Br11 0.00529 0.00539 -0.00731
Br12 -0.00025 0.00489 -0.00209
Br13 -0.00064 -0.00038 -0.00036
Br14 0.00037 -0.00080 -0.00011
Br15 -0.00184 -0.00187 0.00010
Br16 0.00094 -0.04923 0.04243
I1 -0.00048 0.00002 0.00010
I2 0.00204 0.00022 0.00143
I3 -0.00376 0.00154 -0.00964
I4 0.00104 -0.00110 0.00017

I1 moved by 0.01500 0.00008 0.00008
Cu1 0.00299 -0.00251 -0.00632
Cu2 0.00062 0.00050 -0.00386
Cr1 -0.00004 0.00039 0.00091
Cr2 0.00222 -0.00070 -0.00011
Cr3 -0.00114 0.00029 -0.00102
Cr4 0.03894 -0.01479 0.00692
Zn1 -0.00144 -0.00199 0.00152
Zn2 0.00187 0.00088 -0.00182
Br1 -0.00111 -0.00095 0.00197
Br2 -0.00098 -0.00044 0.00112
Br3 -0.00083 0.00061 0.00055
Br4 0.00103 0.00409 0.00121
Br5 -0.00046 0.00029 0.00076
Br6 -0.00186 -0.00015 -0.00066
Br7 0.00214 0.00027 -0.00015
Br8 0.00949 0.00002 0.00093
Br9 0.00129 -0.00151 0.00485
Br10 -0.00083 0.00013 0.00044
Br11 0.00108 -0.00088 0.00111
Br12 0.00206 0.00067 -0.00276
Br13 -0.00049 -0.00049 0.00167
Br14 0.00091 -0.00283 0.00054
Br15 -0.00062 0.00066 0.00015
Br16 0.00056 0.00048 0.00150
I1 -0.06769 0.02468 -0.00652
I2 0.00201 -0.00001 0.00142
I3 0.00009 0.00065 0.00015
I4 0.01022 -0.00738 -0.00448

I1 moved by -0.01500 -0.00008 -0.00008
Cu1 -0.00414 -0.00046 0.00478
Cu2 -0.00044 0.00095 -0.00137
Cr1 -0.00145 -0.00049 0.00090
Cr2 -0.00009 -0.00029 0.00046
Cr3 -0.00104 0.00211 -0.00047
Cr4 -0.04279 0.01629 -0.00904
Zn1 -0.00053 -0.00066 0.00099
Zn2 0.00184 0.00053 -0.00158
Br1 0.00011 -0.00042 0.00192
Br2 -0.00061 -0.00124 0.00056
Br3 -0.00020 0.00075 0.00043
Br4 0.00019 0.00105 0.00001
Br5 -0.00053 -0.00078 0.00039
Br6 -0.00184 -0.00048 -0.00019
Br7 -0.00147 0.00132 -0.00094
Br8 -0.00827 -0.00026 -0.00165
Br9 -0.00292 0.00051 -0.00606
Br10 0.00033 -0.00076 -0.00087
Br11 -0.00006 0.00131 -0.00047
Br12 0.00050 -0.00169 0.00014
Br13 -0.00161 0.00035 -0.00068
Br14 0.00016 0.00140 -0.00103
Br15 -0.00060 0.00062 -0.00023
Br16 0.00034 -0.00012 0.00088
I1 0.06962 -0.02604 0.00611
I2 0.00224 0.00008 0.00172
I3 0.00155 0.00028 0.00008
I4 -0.00827 0.00612 0.00522

I1 moved by -0.00086 0.01498 -0.00005
Cu1 -0.00182 0.00328 0.00789
Cu2 0.00015 0.00090 -0.00228
Cr1 0.00024 0.00030 0.00067
Cr2 0.00090 -0.00101 0.00005
Cr3 -0.00048 0.00135 -0.00131
Cr4 -0.01973 0.01680 -0.00634
Zn1 -0.00087 -0.00080 0.00115
Zn2 0.00178 0.00086 -0.00119
Br1 -0.00076 -0.00134 0.00199
Br2 -0.00045 0.00038 0.00142
Br3 -0.00084 0.00100 0.00037
Br4 0.00197 0.00463 0.00219
Br5 -0.00055 -0.00034 0.00059
Br6 -0.00188 -0.00058 -0.00035
Br7 -0.00024 0.00106 -0.00106
Br8 0.00249 0.00018 0.00047
Br9 -0.00158 -0.00073 -0.00294
Br10 -0.00014 -0.00051 -0.00041
Br11 -0.00051 0.00303 -0.00058
Br12 0.00204 0.00108 -0.00357
Br13 -0.00039 -0.00007 0.00114
Br14 -0.00469 0.00605 -0.00288
Br15 -0.00069 0.00067 0.00006
Br16 0.00033 -0.00006 0.00104
I1 0.02951 -0.04045 -0.00296
I2 0.00228 -0.00001 0.00152
I3 0.00088 0.00111 0.00079
I4 -0.00693 0.00320 0.00454

I1 moved by 0.00086 -0.01498 0.00005
Cu1 0.00060 -0.00637 -0.00938
Cu2 0.00004 0.00056 -0.00291
Cr1 -0.00170 -0.00035 0.00111
Cr2 0.00124 0.00006 0.00033
Cr3 -0.00170 0.00107 -0.00017
Cr4 0.01772 -0.01647 0.00479
Zn1 -0.00109 -0.00183 0.00136
Zn2 0.00191 0.00051 -0.00222
Br1 -0.00023 -0.00002 0.00186
Br2 -0.00116 -0.00212 0.00023
Br3 -0.00022 0.00036 0.00061
Br4 -0.00072 0.00053 -0.00093
Br5 -0.00044 -0.00015 0.00056
Br6 -0.00182 -0.00005 -0.00050
Br7 0.00092 0.00044 -0.00002
Br8 -0.00110 -0.00033 -0.00116
Br9 -0.00004 -0.00025 0.00170
Br10 -0.00036 -0.00013 -0.00004
Br11 0.00159 -0.00273 0.00126
Br12 0.00051 -0.00209 0.00098
Br13 -0.00170 -0.00006 -0.00013
Br14 0.00555 -0.00720 0.00227
Br15 -0.00054 0.00061 -0.00015
Br16 0.00056 0.00042 0.00134
I1 -0.02946 0.04031 0.00203
I2 0.00197 0.00008 0.00162
I3 0.00076 -0.00020 -0.00060
I4 0.00891 -0.00459 -0.00382

I1 moved by -0.00057 -0.00644 0.01353
Cu1 -0.00505 0.00461 0.03019
Cu2 -0.00050 0.00126 -0.00142
Cr1 -0.00194 0.00010 0.00093
Cr2 -0.00031 0.00073 -0.00065
Cr3 -0.00158 0.00118 -0.00009
Cr4 0.01221 -0.01036 0.00802
Zn1 -0.00073 -0.00136 0.00151
Zn2 0.00171 0.00004 -0.00188
Br1 -0.00002 -0.00076 -0.00002
Br2 -0.00018 -0.00124 0.00106
Br3 -0.00006 0.00013 0.00067
Br4 0.00102 0.00384 0.00166
Br5 -0.00057 -0.00035 0.00048
Br6 -0.00187 -0.00025 -0.00040
Br7 -0.00037 0.00087 -0.00108
Br8 -0.00034 -0.00013 -0.00088
Br9 0.00710 -0.00462 0.00799
Br10 0.00102 -0.00122 -0.00123
Br11 0.00117 -0.00183 0.00083
Br12 -0.00044 -0.00384 0.00277
Br13 0.00280 -0.00072 0.00417
Br14 0.00481 -0.00574 0.00128
Br15 -0.00054 0.00077 -0.00048
Br16 0.00033 0.00034 0.00061
I1 -0.01373 0.01263 -0.06247
I2 0.00205 0.00009 0.00161
I3 0.00125 0.00045 0.00287
I4 -0.00722 0.00536 0.00395

I1 moved by 0.00057 0.00644 -0.01353
Cu1 0.00355 -0.00690 -0.02955
Cu2 0.00071 0.00018 -0.00383
Cr1 0.00048 -0.00020 0.00089
Cr2 0.00249 -0.00171 0.00107
Cr3 -0.00061 0.00121 -0.00138
Cr4 -0.01397 0.01071 -0.00944
Zn1 -0.00123 -0.00128 0.00100
Zn2 0.00198 0.00134 -0.00153
Br1 -0.00097 -0.00060 0.00389
Br2 -0.00142 -0.00043 0.00062
Br3 -0.00099 0.00124 0.00031
Br4 0.00020 0.00130 -0.00045
Br5 -0.00042 -0.00014 0.00068
Br6 -0.00184 -0.00038 -0.00046
Br7 0.00099 0.00069 0.00001
Br8 0.00171 -0.00005 0.00017
Br9 -0.00849 0.00353 -0.00903
Br10 -0.00156 0.00060 0.00080
Br11 -0.00012 0.00220 -0.00019
Br12 0.00294 0.00273 -0.00526
Br13 -0.00501 0.00057 -0.00331
Br14 -0.00388 0.00449 -0.00181
Br15 -0.00068 0.00051 0.00040
Br16 0.00057 0.00002 0.00178
I1 0.01366 -0.01334 0.05926
I2 0.00220 -0.00002 0.00153
I3 0.00041 0.00046 -0.00280
I4 0.00929 -0.00672 -0.00336

I2 moved by 0.01500 0.00008 0.00008
Cu1 -0.00031 -0.00123 0.00025
Cu2 -0.00063 0.00013 -0.00270
Cr1 0.00955 0.00306 0.00792
Cr2 0.00081 0.00017 -0.00004
Cr3 -0.00072 0.00225 0.00171
Cr4 -0.00017 -0.00039 -0.00001
Zn1 -0.00196 -0.00137 0.00210
Zn2 0.07812 0.00798 -0.02785
Br1 0.00481 0.00371 -0.00244
Br2 -0.00038 0.00121 0.00375
Br3 0.00347 -0.00445 -0.00504
Br4 0.00092 0.00304 0.00029
Br5 -0.00031 0.00041 0.00126
Br6 -0.00253 -0.00094 -0.00314
Br7 0.00129 0.00313 -0.00619
Br8 0.00065 -0.00001 -0.00030
Br9 -0.00028 -0.00033 0.00086
Br10 0.00036 -0.00168 0.00011
Br11 0.00079 -0.00012 -0.00035
Br12 0.00270 -0.00111 -0.00434
Br13 -0.00100 -0.00100 0.00055
Br14 0.00256 -0.00112 0.00593
Br15 0.01415 0.00090 -0.00209
Br16 0.00044 0.00003 0.00121
I1 -0.00046 0.00015 -0.00057
I2 -0.11379 -0.01198 0.02845
I3 0.00086 0.00036 0.00006
I4 0.00106 -0.00078 0.00062

I2 moved by -0.01500 -0.00008 -0.00008
Cu1 -0.00093 -0.00171 -0.00173
Cu2 0.00083 0.00133 -0.00252
Cr1 -0.01110 -0.00318 -0.00634
Cr2 0.00132 -0.00114 0.00043
Cr3 -0.00144 0.00013 -0.00321
Cr4 -0.00127 0.00066 -0.00136
Zn1 0.00001 -0.00126 0.00041
Zn2 -0.07007 -0.00616 0.02224
Br1 -0.00572 -0.00501 0.00620
Br2 -0.00122 -0.00285 -0.00208
Br3 -0.00457 0.00594 0.00612
Br4 0.00030 0.00210 0.00093
Br5 -0.00068 -0.00089 -0.00010
Br6 -0.00118 0.00033 0.00234
Br7 -0.00056 -0.00171 0.00517
Br8 0.00070 -0.00014 -0.00039
Br9 -0.00132 -0.00068 -0.00211
Br10 -0.00084 0.00103 -0.00055
Br11 0.00023 0.00056 0.00099
Br12 -0.00015 0.00011 0.00174
Br13 -0.00112 0.00088 0.00045
Br14 -0.00147 -0.00033 -0.00632
Br15 -0.01555 0.00020 0.00194
Br16 0.00045 0.00033 0.00117
I1 -0.00022 -0.00015 -0.00053
I2 0.11381 0.01166 -0.02306
I3 0.00078 0.00056 0.00014
I4 0.00099 -0.00060 0.00003

I2 moved by -0.00086 0.01498 -0.00005
Cu1 -0.00071 -0.00085 -0.00028
Cu2 0.00026 0.00117 -0.00265
Cr1 0.00106 0.00898 0.01359
Cr2 0.00069 0.00021 0.00025
Cr3 -0.00006 0.00022 -0.00057
Cr4 -0.00104 0.00013 -0.00066
Zn1 -0.00052 -0.00125 0.00179
Zn2 0.00599 -0.00200 -0.00184
Br1 0.00326 0.00288 -0.00030
Br2 0.00125 0.00416 0.00593
Br3 -0.00377 0.00322 0.00456
Br4 0.00069 0.00257 0.00043
Br5 0.00002 0.00341 0.00385
Br6 -0.00213 -0.00112 -0.00011
Br7 0.00226 0.00149 -0.00476
Br8 0.00063 -0.00017 -0.00038
Br9 -0.00028 -0.00070 -0.00088
Br10 -0.00226 0.00513 -0.00143
Br11 0.00033 0.00035 0.00030
Br12 -0.00044 0.00015 0.00149
Br13 -0.00147 0.00316 -0.00069
Br14 -0.00113 -0.00070 -0.00293
Br15 -0.00198 0.00210 0.00015
Br16 0.00031 0.00038 0.00107
I1 -0.00038 -0.00006 -0.00051
I2 -0.00268 -0.03239 -0.01601
I3 0.00109 0.00014 0.00013
I4 0.00101 -0.00063 0.00046

I2 moved by 0.00086 -0.01498 0.00005
Cu1 -0.00052 -0.00210 -0.00120
Cu2 -0.00006 0.00032 -0.00257
Cr1 -0.00254 -0.00919 -0.01177
Cr2 0.00147 -0.00116 0.00017
Cr3 -0.00214 0.00221 -0.00092
Cr4 -0.00039 0.00013 -0.00070
Zn1 -0.00144 -0.00138 0.00070
Zn2 -0.00278 0.00322 -0.00142
Br1 -0.00424 -0.00425 0.00411
Br2 -0.00276 -0.00571 -0.00412
Br3 0.00265 -0.00184 -0.00352
Br4 0.00053 0.00257 0.00079
Br5 -0.00104 -0.00399 -0.00280
Br6 -0.00158 0.00050 -0.00068
Br7 -0.00158 -0.00005 0.00372
Br8 0.00072 0.00001 -0.00032
Br9 -0.00131 -0.00030 -0.00033
Br10 0.00167 -0.00553 0.00091
Br11 0.00070 0.00008 0.00034
Br12 0.00301 -0.00116 -0.00411
Br13 -0.00061 -0.00345 0.00175
Br14 0.00214 -0.00069 0.00241
Br15 0.00072 -0.00080 -0.00023
Br16 0.00058 -0.00003 0.00130
I1 -0.00030 0.00005 -0.00059
I2 0.00751 0.03252 0.01884
I3 0.00055 0.00078 0.00006
I4 0.00105 -0.00076 0.00019

I2 moved by -0.00057 -0.00644 0.01353
Cu1 -0.00020 -0.00148 -0.00138
Cu2 0.00032 0.00100 -0.00266
Cr1 0.00191 0.00678 0.03784
Cr2 0.00151 -0.00135 0.00065
Cr3 0.00022 0.00137 -0.00041
Cr4 -0.00050 0.00050 -0.00074
Zn1 0.00080 -0.00101 -0.00036
Zn2 -0.02582 0.00006 0.00872
Br1 -0.00585 -0.00502 0.00427
Br2 -0.00098 -0.00045 0.00017
Br3 -0.00232 0.00285 0.00210
Br4 0.00032 0.00247 0.00112
Br5 -0.00016 0.00215 0.00295
Br6 -0.00317 0.00061 0.00273
Br7 -0.00336 -0.00239 0.00890
Br8 0.00072 0.00001 -0.00041
Br9 0.00078 -0.00075 0.00201
Br10 0.00101 -0.00375 0.00021
Br11 0.00016 0.00037 0.00067
Br12 -0.00356 0.00242 0.00573
Br13 -0.00066 -0.00213 0.00128
Br14 0.00415 -0.00157 0.00602
Br15 -0.00201 -0.00041 -0.00020
Br16 0.00061 -0.00012 0.00128
I1 -0.00045 -0.00004 -0.00055
I2 0.03484 -0.00021 -0.07992
I3 0.00057 0.00069 0.00007
I4 0.00114 -0.00061 -0.00006

I2 moved by 0.00057 0.00644 -0.01353
Cu1 -0.00104 -0.00147 -0.00010
Cu2 -0.00012 0.00047 -0.00255
Cr1 -0.00335 -0.00613 -0.03412
Cr2 0.00063 0.00036 -0.00025
Cr3 -0.00241 0.00102 -0.00111
Cr4 -0.00092 -0.00026 -0.00061
Zn1 -0.00275 -0.00162 0.00285
Zn2 0.03021 0.00118 -0.01209
Br1 0.00492 0.00370 -0.00046
Br2 -0.00063 -0.00128 0.00144
Br3 0.00128 -0.00146 -0.00113
Br4 0.00090 0.00266 0.00010
Br5 -0.00084 -0.00265 -0.00177
Br6 -0.00055 -0.00120 -0.00349
Br7 0.00391 0.00376 -0.00964
Br8 0.00064 -0.00016 -0.00027
Br9 -0.00244 -0.00025 -0.00332
Br10 -0.00154 0.00318 -0.00065
Br11 0.00087 0.00006 -0.00002
Br12 0.00620 -0.00349 -0.00845
Br13 -0.00144 0.00195 -0.00028
Br14 -0.00303 0.00017 -0.00637
Br15 0.00073 0.00174 0.00012
Br16 0.00028 0.00048 0.00110
I1 -0.00023 0.00003 -0.00054
I2 -0.03127 -0.00026 0.08079
I3 0.00107 0.00023 0.00012
I4 0.00091 -0.00078 0.00071

I3 moved by 0.01500 0.00008 0.00008
Cu1 -0.00023 -0.00183 -0.00200
Cu2 0.00561 -0.00147 -0.00962
Cr1 0.00009 0.00056 0.00084
Cr2 0.04732 -0.01863 0.00807
Cr3 -0.00104 0.00056 -0.00109
Cr4 0.00051 0.00004 -0.00069
Zn1 -0.00080 -0.00061 0.00097
Zn2 0.00122 0.00019 -0.00154
Br1 -0.00004 0.00044 0.00250
Br2 0.00138 -0.00186 0.00150
Br3 -0.00006 -0.00155 0.00133
Br4 -0.00047 0.00261 0.00187
Br5 0.00037 0.00066 -0.00093
Br6 -0.00205 -0.00039 -0.00046
Br7 0.00000 0.00119 -0.00029
Br8 0.00117 -0.00071 0.00075
Br9 -0.00060 -0.00054 -0.00024
Br10 0.00839 -0.00707 -0.00489
Br11 0.00060 0.00018 0.00052
Br12 0.00134 -0.00006 -0.00110
Br13 0.00809 -0.00021 0.00176
Br14 0.00018 -0.00079 -0.00021
Br15 0.00010 -0.00130 0.00119
Br16 0.00192 -0.00062 0.00607
I1 -0.00107 0.00001 -0.00011
I2 0.00217 0.00031 0.00143
I3 -0.07412 0.03081 -0.00643
I4 0.00003 0.00007 0.00079

I3 moved by -0.01500 -0.00008 -0.00008
Cu1 -0.00101 -0.00111 0.00054
Cu2 -0.00551 0.00294 0.00441
Cr1 -0.00154 -0.00059 0.00096
Cr2 -0.04243 0.01624 -0.00699
Cr3 -0.00114 0.00186 -0.00041
Cr4 -0.00193 0.00025 -0.00067
Zn1 -0.00118 -0.00206 0.00153
Zn2 0.00247 0.00118 -0.00187
Br1 -0.00094 -0.00180 0.00132
Br2 -0.00293 0.00003 0.00022
Br3 -0.00104 0.00292 -0.00036
Br4 0.00171 0.00251 -0.00073
Br5 -0.00136 -0.00114 0.00208
Br6 -0.00166 -0.00024 -0.00040
Br7 0.00070 0.00026 -0.00077
Br8 0.00013 0.00056 -0.00145
Br9 -0.00101 -0.00047 -0.00099
Br10 -0.00877 0.00631 0.00442
Br11 0.00043 0.00025 0.00012
Br12 0.00122 -0.00095 -0.00151
Br13 -0.01009 0.00017 -0.00075
Br14 0.00083 -0.00062 -0.00028
Br15 -0.00131 0.00259 -0.00128
Br16 -0.00099 0.00098 -0.00368
I1 0.00039 -0.00004 -0.00104
I2 0.00208 -0.00024 0.00171
I3 0.07281 -0.02834 0.00602
I4 0.00204 -0.00147 -0.00014

I3 moved by -0.00086 0.01498 -0.00005
Cu1 -0.00054 -0.00122 -0.00040
Cu2 -0.00247 0.00647 0.00596
Cr1 0.00015 0.00031 0.00076
Cr2 -0.01950 0.01739 -0.00461
Cr3 -0.00057 0.00118 -0.00142
Cr4 -0.00108 -0.00056 -0.00105
Zn1 -0.00108 -0.00128 0.00179
Zn2 0.00205 0.00112 -0.00184
Br1 0.00045 0.00186 0.00369
Br2 -0.00141 -0.00054 0.00018
Br3 -0.00591 0.00747 -0.00217
Br4 0.00065 0.00167 0.00034
Br5 0.00020 0.00106 -0.00122
Br6 -0.00168 -0.00038 -0.00054
Br7 0.00080 0.00195 -0.00001
Br8 0.00149 -0.00003 0.00065
Br9 -0.00092 -0.00064 -0.00078
Br10 -0.00823 0.00312 0.00347
Br11 0.00042 0.00028 0.00045
Br12 0.00122 -0.00055 -0.00127
Br13 0.00075 0.00023 0.00118
Br14 0.00020 -0.00037 -0.00035
Br15 -0.00264 0.00589 -0.00202
Br16 0.00006 -0.00027 -0.00056
I1 -0.00011 0.00067 -0.00027
I2 0.00202 -0.00031 0.00167
I3 0.03440 -0.04353 -0.00173
I4 0.00126 -0.00101 0.00012

I3 moved by 0.00086 -0.01498 0.00005
Cu1 -0.00070 -0.00173 -0.00109
Cu2 0.00267 -0.00488 -0.01120
Cr1 -0.00162 -0.00040 0.00107
Cr2 0.02228 -0.01845 0.00516
Cr3 -0.00161 0.00123 -0.00010
Cr4 -0.00035 0.00080 -0.00033
Zn1 -0.00089 -0.00137 0.00071
Zn2 0.00162 0.00025 -0.00157
Br1 -0.00146 -0.00327 0.00008
Br2 -0.00015 -0.00119 0.00152
Br3 0.00502 -0.00637 0.00327
Br4 0.00058 0.00346 0.00085
Br5 -0.00119 -0.00156 0.00237
Br6 -0.00203 -0.00025 -0.00032
Br7 -0.00008 -0.00045 -0.00102
Br8 -0.00017 -0.00013 -0.00135
Br9 -0.00068 -0.00037 -0.00044
Br10 0.00782 -0.00374 -0.00397
Br11 0.00060 0.00015 0.00019
Br12 0.00134 -0.00046 -0.00133
Br13 -0.00291 -0.00036 -0.00018
Br14 0.00083 -0.00104 -0.00014
Br15 0.00134 -0.00440 0.00186
Br16 0.00087 0.00061 0.00297
I1 -0.00056 -0.00066 -0.00083
I2 0.00223 0.00038 0.00147
I3 -0.03356 0.04456 0.00185
I4 0.00078 -0.00038 0.00053

I3 moved by -0.00057 -0.00644 0.01353
Cu1 -0.00097 -0.00104 0.00051
Cu2 -0.00517 0.00584 0.02444
Cr1 -0.00189 0.00030 0.00085
Cr2 0.01511 -0.01147 0.00944
Cr3 -0.00168 -0.00001 0.00021
Cr4 -0.00234 0.00134 -0.00176
Zn1 -0.00120 -0.00202 0.00106
Zn2 0.00193 0.00038 -0.00136
Br1 -0.00015 0.00048 0.00252
Br2 -0.00073 -0.00145 0.00037
Br3 0.00409 -0.00495 0.00213
Br4 0.00128 0.00229 -0.00187
Br5 -0.00227 -0.00273 0.00424
Br6 -0.00193 -0.00022 -0.00033
Br7 0.00102 0.00028 -0.00026
Br8 0.00521 -0.00070 0.00403
Br9 -0.00109 0.00006 -0.00115
Br10 -0.00870 0.00598 0.00310
Br11 0.00059 0.00039 -0.00011
Br12 0.00116 -0.00037 -0.00146
Br13 -0.00178 0.00003 0.00004
Br14 0.00099 -0.00129 -0.00006
Br15 0.00073 -0.00310 0.00114
Br16 0.00812 -0.00239 0.01034
I1 -0.00039 0.00035 0.00250
I2 0.00213 0.00019 0.00152
I3 -0.01481 0.01574 -0.05944
I4 0.00275 -0.00189 -0.00063

I3 moved by 0.00057 0.00644 -0.01353
Cu1 -0.00027 -0.00188 -0.00195
Cu2 0.00577 -0.00505 -0.03163
Cr1 0.00042 -0.00036 0.00093
Cr2 -0.01267 0.01043 -0.00905
Cr3 -0.00049 0.00245 -0.00173
Cr4 0.00086 -0.00106 0.00034
Zn1 -0.00076 -0.00063 0.00146
Zn2 0.00175 0.00100 -0.00204
Br1 -0.00084 -0.00185 0.00129
Br2 -0.00081 -0.00031 0.00131
Br3 -0.00505 0.00615 -0.00112
Br4 -0.00003 0.00282 0.00300
Br5 0.00134 0.00233 -0.00320
Br6 -0.00178 -0.00041 -0.00053
Br7 -0.00031 0.00116 -0.00081
Br8 -0.00373 0.00056 -0.00456
Br9 -0.00052 -0.00106 -0.00008
Br10 0.00819 -0.00663 -0.00347
Br11 0.00043 0.00004 0.00075
Br12 0.00140 -0.00064 -0.00115
Br13 -0.00034 -0.00014 0.00099
Br14 0.00003 -0.00012 -0.00043
Br15 -0.00199 0.00450 -0.00124
Br16 -0.00743 0.00281 -0.00815
I1 -0.00031 -0.00035 -0.00347
I2 0.00212 -0.00013 0.00161
I3 0.01570 -0.01414 0.06167
I4 -0.00065 0.00048 0.00127

I4 moved by 0.01500 0.00008 0.00008
Cu1 0.04332 -0.02388 0.00925
Cu2 0.00086 0.00029 -0.00353
Cr1 -0.00068 -0.00008 0.00056
Cr2 0.00137 -0.00023 -0.00131
Cr3 -0.00067 0.00022 -0.00063
Cr4 0.00525 0.00059 -0.00503
Zn1 -0.00149 -0.00318 0.00208
Zn2 0.00172 0.00039 -0.00141
Br1 0.00153 -0.00061 0.01247
Br2 -0.00076 -0.00083 0.00086
Br3 -0.00047 0.00066 0.00054
Br4 0.00859 0.00303 -0.00024
Br5 -0.00072 0.00018 0.00063
Br6 -0.00108 -0.00201 0.00019
Br7 0.00249 -0.00011 0.00441
Br8 0.00062 0.00194 0.00333
Br9 -0.00192 0.00069 -0.00097
Br10 -0.00018 -0.00019 0.00045
Br11 0.00027 0.00048 0.00020
Br12 0.00104 -0.00213 -0.00070
Br13 -0.00215 -0.00087 -0.00052
Br14 0.00115 0.00038 -0.00338
Br15 -0.00069 0.00077 -0.00009
Br16 -0.00002 0.00149 0.00179
I1 0.00901 -0.00747 -0.01286
I2 0.00216 0.00002 0.00169
I3 -0.00021 0.00065 0.00204
I4 -0.06835 0.02977 -0.00980

I4 moved by -0.01500 -0.00008 -0.00008
Cu1 -0.04204 0.01927 -0.00987
Cu2 -0.00068 0.00118 -0.00166
Cr1 -0.00078 0.00000 0.00123
Cr2 0.00078 -0.00073 0.00170
Cr3 -0.00150 0.00222 -0.00086
Cr4 -0.00675 -0.00026 0.00386
Zn1 -0.00046 0.00058 0.00043
Zn2 0.00196 0.00098 -0.00200
Br1 -0.00253 -0.00075 -0.00855
Br2 -0.00084 -0.00086 0.00082
Br3 -0.00056 0.00070 0.00044
Br4 -0.00745 0.00221 0.00148
Br5 -0.00027 -0.00068 0.00052
Br6 -0.00262 0.00137 -0.00104
Br7 -0.00184 0.00162 -0.00556
Br8 0.00074 -0.00211 -0.00400
Br9 0.00035 -0.00178 -0.00022
Br10 -0.00031 -0.00045 -0.00088
Br11 0.00077 -0.00006 0.00043
Br12 0.00150 0.00112 -0.00191
Br13 0.00003 0.00070 0.00145
Br14 -0.00015 -0.00175 0.00287
Br15 -0.00054 0.00052 0.00001
Br16 0.00090 -0.00114 0.00059
I1 -0.00957 0.00733 0.01159
I2 0.00209 0.00005 0.00145
I3 0.00182 0.00027 -0.00179
I4 0.06795 -0.02956 0.00951

I4 moved by -0.00086 0.01498 -0.00005
Cu1 -0.02503 0.01471 -0.00674
Cu2 -0.00006 0.00059 -0.00253
Cr1 -0.00045 -0.00070 0.00032
Cr2 0.00140 -0.00026 -0.00013
Cr3 -0.00013 0.00272 -0.00093
Cr4 -0.00058 0.01047 0.01241
Zn1 -0.00179 -0.00111 0.00120
Zn2 0.00165 0.00120 -0.00175
Br1 -0.00074 -0.00189 -0.00169
Br2 -0.00081 -0.00082 0.00077
Br3 -0.00058 0.00086 0.00048
Br4 -0.00091 0.00438 0.00159
Br5 -0.00049 -0.00034 0.00067
Br6 -0.00301 0.00407 -0.00181
Br7 -0.00102 0.00136 -0.00318
Br8 0.00192 0.00369 0.00507
Br9 -0.00069 -0.00196 -0.00037
Br10 -0.00022 -0.00042 0.00006
Br11 0.00062 0.00002 0.00037
Br12 -0.00003 0.00477 -0.00328
Br13 -0.00125 -0.00101 0.00160
Br14 0.00142 0.00048 -0.00458
Br15 -0.00057 0.00049 -0.00010
Br16 0.00084 0.00112 0.00212
I1 -0.00763 0.00395 0.00819
I2 0.00203 0.00009 0.00169
I3 0.00165 0.00017 -0.00141
I4 0.03445 -0.04667 -0.00802

I4 moved by 0.00086 -0.01498 0.00005
Cu1 0.02468 -0.01779 0.00554
Cu2 0.00026 0.00086 -0.00269
Cr1 -0.00102 0.00063 0.00146
Cr2 0.00072 -0.00071 0.00050
Cr3 -0.00206 -0.00032 -0.00056
Cr4 -0.00088 -0.01007 -0.01374
Zn1 -0.00021 -0.00153 0.00132
Zn2 0.00205 0.00017 -0.00164
Br1 -0.00029 0.00051 0.00544
Br2 -0.00079 -0.00088 0.00091
Br3 -0.00045 0.00049 0.00050
Br4 0.00208 0.00077 -0.00036
Br5 -0.00049 -0.00015 0.00048
Br6 -0.00074 -0.00452 0.00089
Br7 0.00171 0.00010 0.00211
Br8 -0.00064 -0.00395 -0.00588
Br9 -0.00086 0.00093 -0.00084
Br10 -0.00027 -0.00021 -0.00051
Br11 0.00041 0.00041 0.00026
Br12 0.00263 -0.00596 0.00073
Br13 -0.00086 0.00087 -0.00063
Br14 -0.00040 -0.00187 0.00405
Br15 -0.00066 0.00079 0.00001
Br16 0.00007 -0.00072 0.00030
I1 0.00702 -0.00394 -0.00934
I2 0.00221 -0.00003 0.00146
I3 -0.00002 0.00075 0.00162
I4 -0.03320 0.04538 0.00862

I4 moved by -0.00057 -0.00644 0.01353
Cu1 0.01550 -0.01156 0.00458
Cu2 0.00011 0.00129 -0.00265
Cr1 -0.00113 -0.00040 0.00188
Cr2 0.00060 -0.00106 0.00066
Cr3 -0.00207 0.00036 -0.00069
Cr4 -0.00489 0.00631 0.04135
Zn1 -0.00027 -0.00125 0.00093
Zn2 0.00155 -0.00081 -0.00184
Br1 0.00641 -0.00093 0.01527
Br2 -0.00066 -0.00064 0.00074
Br3 -0.00046 0.00106 0.00033
Br4 0.00090 0.00210 0.00018
Br5 -0.00030 -0.00032 0.00065
Br6 -0.00126 -0.00303 0.00024
Br7 0.00236 0.00031 0.00286
Br8 0.00097 0.00088 0.00003
Br9 -0.00137 0.00067 -0.00139
Br10 -0.00033 -0.00013 0.00051
Br11 0.00052 0.00022 0.00041
Br12 0.00253 -0.00441 0.00052
Br13 -0.00073 0.00069 0.00019
Br14 -0.00140 -0.00312 0.00647
Br15 -0.00070 0.00098 0.00013
Br16 0.00079 0.00055 0.00136
I1 -0.00222 0.00231 0.00164
I2 0.00243 0.00015 0.00121
I3 0.00095 0.00040 -0.00038
I4 -0.01780 0.00935 -0.07516

I4 moved by 0.00057 0.00644 -0.01353
Cu1 -0.01627 0.00845 -0.00612
Cu2 0.00010 0.00018 -0.00256
Cr1 -0.00033 0.00033 -0.00010
Cr2 0.00156 0.00013 -0.00026
Cr3 -0.00010 0.00207 -0.00081
Cr4 0.00352 -0.00670 -0.04501
Zn1 -0.00172 -0.00137 0.00159
Zn2 0.00214 0.00211 -0.00155
Br1 -0.00722 -0.00043 -0.01121
Br2 -0.00093 -0.00106 0.00094
Br3 -0.00058 0.00029 0.00065
Br4 0.00032 0.00301 0.00105
Br5 -0.00068 -0.00018 0.00051
Br6 -0.00245 0.00247 -0.00111
Br7 -0.00174 0.00119 -0.00402
Br8 0.00036 -0.00103 -0.00066
Br9 -0.00019 -0.00171 0.00019
Br10 -0.00019 -0.00051 -0.00094
Br11 0.00052 0.00020 0.00022
Br12 0.00005 0.00334 -0.00311
Br13 -0.00138 -0.00091 0.00069
Br14 0.00250 0.00183 -0.00721
Br15 -0.00053 0.00031 -0.00021
Br16 0.00009 -0.00021 0.00102
I1 0.00148 -0.00229 -0.00266
I2 0.00182 -0.00008 0.00193
I3 0.00069 0.00051 0.00057
I4 0.01916 -0.00996 0.07820
```

### The modes' shifts

Each relaxed mode's eigenvector was applied to the two cells' dynamical matrices, which gives its frequency in each to first order and keeps the modes paired. The bulk modulus from the two cells is 0.3880/0.02400 = 16.2 GPa. For the highest mode the slope is (283.51 − 281.92)/0.3880 = 4.08 cm⁻¹ per GPa, and its Grüneisen parameter, the modulus times the slope over the frequency, is 16.2 × 4.08/282.7 = 0.23. An error bar is half the difference between the slopes from squeezing and from stretching, so it holds both the noise and the curvature.

| cm⁻¹ | Symmetry | Squeezed | Stretched | Slope (cm⁻¹ per GPa) | Grüneisen parameter | Kinetic energy and motion |
| --- | --- | --- | --- | --- | --- | --- |
| 31.66 | A | 32.33 | 31.07 | 3.23 ± 0.11 | 1.65 | Br 59%, I 26% |
| 35.46 | A | 36.11 | 34.88 | 3.16 ± 0.08 | 1.44 | Br 56%, I 28% |
| 36.64 | A | 37.46 | 35.89 | 4.06 ± 0.06 | 1.79 | Br 50%, I 34% |
| 41.78 | A | 42.66 | 41.00 | 4.29 ± 0.11 | 1.66 | Br 55%, I 22% |
| 44.34 | A | 44.87 | 43.88 | 2.56 ± 0.09 | 0.93 | Br 53%, I 20% |
| 46.89 | A | 47.48 | 46.33 | 2.96 ± 0.01 | 1.02 | Br 47%, I 43% |
| 50.40 | A | 50.98 | 49.85 | 2.93 ± 0.02 | 0.94 | I 50%, Br 35% |
| 51.26 | A | 51.66 | 50.91 | 1.92 ± 0.05 | 0.61 | Br 47%, I 34% |
| 52.28 | A | 53.21 | 51.42 | 4.61 ± 0.04 | 1.42 | Br 47%, I 39% |
| 54.22 | A | 54.96 | 53.56 | 3.61 ± 0.05 | 1.08 | Br 58%, I 25% |
| 55.57 | A | 56.54 | 54.68 | 4.78 ± 0.03 | 1.39 | Br 47%, I 39% |
| 56.87 | A | 57.90 | 55.91 | 5.13 ± 0.04 | 1.46 | Br 54%, I 32% |
| 61.00 | A | 61.74 | 60.36 | 3.56 ± 0.16 | 0.94 | Br 45%, Cu 27% |
| 63.48 | A | 64.51 | 62.55 | 5.06 ± 0.08 | 1.29 | Br 64% |
| 63.94 | A | 64.60 | 63.32 | 3.30 ± 0.04 | 0.84 | Br 54%, I 27% |
| 67.13 | A | 68.06 | 66.32 | 4.48 ± 0.15 | 1.08 | Br 52%, Cu 23% |
| 70.12 | A | 70.81 | 69.48 | 3.44 ± 0.01 | 0.79 | Br 61%, I 23% |
| 71.07 | A | 72.07 | 70.12 | 5.04 ± 0.03 | 1.15 | Br 58%, I 24% |
| 72.92 | A | 73.67 | 72.26 | 3.63 ± 0.08 | 0.81 | Br 58%, Cu 23% |
| 74.15 | A | 75.26 | 73.14 | 5.46 ± 0.07 | 1.19 | Br 67% |
| 75.46 | A | 75.92 | 75.03 | 2.30 ± 0.02 | 0.49 | Br 53%, I 28% |
| 77.25 | A | 78.22 | 76.37 | 4.76 ± 0.07 | 1.00 | Br 50%, Cu 28% |
| 79.29 | A | 80.39 | 78.25 | 5.51 ± 0.02 | 1.12 | Br 66%, Cu 16% |
| 80.18 | A | 80.87 | 79.55 | 3.39 ± 0.04 | 0.68 | Br 71% |
| 82.71 | A | 83.45 | 82.03 | 3.66 ± 0.04 | 0.72 | Br 87% |
| 85.29 | A | 85.79 | 84.83 | 2.48 ± 0.03 | 0.47 | Br 69% |
| 88.85 | A | 89.56 | 88.16 | 3.60 ± 0.05 | 0.65 | Br 70%, I 20% |
| 89.06 | A | 89.60 | 88.54 | 2.73 ± 0.02 | 0.50 | Br 70%, I 18% |
| 90.85 | A | 91.27 | 90.46 | 2.08 ± 0.01 | 0.37 | Br 54%, I 29% |
| 91.06 | A | 91.86 | 90.30 | 4.04 ± 0.04 | 0.72 | Br 74% |
| 93.55 | A | 94.11 | 93.02 | 2.81 ± 0.02 | 0.49 | Br 82% |
| 95.73 | A | 96.13 | 95.35 | 2.00 ± 0.02 | 0.34 | Br 72% |
| 96.22 | A | 96.94 | 95.54 | 3.62 ± 0.01 | 0.61 | Br 82% |
| 99.84 | A | 100.93 | 98.81 | 5.45 ± 0.05 | 0.88 | Br 80% |
| 102.99 | A | 103.75 | 102.26 | 3.85 ± 0.03 | 0.60 | Br 75% |
| 104.28 | A | 104.85 | 103.73 | 2.90 ± 0.02 | 0.45 | Br 64%, I 25% |
| 106.31 | A | 106.87 | 105.79 | 2.81 ± 0.01 | 0.43 | Br 64%, I 22% |
| 108.27 | A | 108.99 | 107.61 | 3.55 ± 0.03 | 0.53 | Br 88% |
| 110.55 | A | 111.10 | 110.01 | 2.79 ± 0.05 | 0.41 | Br 54%, I 36% |
| 114.62 | A | 115.18 | 114.08 | 2.84 ± 0.03 | 0.40 | Br 60%, I 27% |
| 115.99 | A | 116.50 | 115.51 | 2.55 ± 0.01 | 0.35 | Br 71%, I 17% |
| 117.47 | A | 118.12 | 116.86 | 3.25 ± 0.02 | 0.45 | Br 68%, I 17% |
| 117.82 | A | 118.55 | 117.13 | 3.65 ± 0.03 | 0.50 | Br 74%, I 17% |
| 123.38 | A | 124.12 | 122.64 | 3.81 ± 0.10 | 0.50 | Br 71%, I 25% |
| 128.42 | A | 129.60 | 127.26 | 6.01 ± 0.13 | 0.76 | Br 80%, I 16% |
| 131.20 | A | 131.81 | 130.61 | 3.10 ± 0.03 | 0.38 | Br 88% |
| 132.39 | A | 133.04 | 131.75 | 3.35 ± 0.11 | 0.41 | Br 85% |
| 135.76 | A | 136.61 | 134.92 | 4.37 ± 0.12 | 0.52 | Br 90% |
| 138.80 | A | 139.43 | 138.19 | 3.19 ± 0.07 | 0.37 | Br 66%, I 31% |
| 141.10 | A | 141.66 | 140.51 | 2.95 ± 0.15 | 0.34 | Br 92% |
| 143.65 | A | 144.39 | 142.92 | 3.78 ± 0.10 | 0.43 | Br 93% |
| 145.24 | A | 145.86 | 144.64 | 3.16 ± 0.08 | 0.35 | Br 98% |
| 149.24 | A | 149.60 | 148.90 | 1.80 ± 0.02 | 0.20 | Br 88% |
| 151.18 | A | 151.72 | 150.64 | 2.80 ± 0.07 | 0.30 | Br 92% |
| 158.01 | A | 158.54 | 157.46 | 2.78 ± 0.13 | 0.28 | Br 95% |
| 160.35 | A | 161.02 | 159.70 | 3.39 ± 0.08 | 0.34 | Br 97% |
| 161.86 | A | 162.54 | 161.21 | 3.42 ± 0.06 | 0.34 | Br 97% |
| 170.41 | A | 171.07 | 169.74 | 3.43 ± 0.14 | 0.32 | Br 55%, Cu 20% |
| 171.80 | A | 172.41 | 171.19 | 3.15 ± 0.15 | 0.30 | Br 40%, Cu 34%, Zn 18% |
| 173.42 | A | 174.44 | 172.40 | 5.26 ± 0.17 | 0.49 | Br 48%, Cu 24%, I 17% |
| 174.44 | A | 174.47 | 174.40 | 0.18 ± 0.01 | 0.02 | Cu 58%, Br 23%, I 15%; stretches Cu–Br |
| 180.65 | A | 181.67 | 179.61 | 5.33 ± 0.24 | 0.48 | Br 60%, Zn 36%; stretches Zn–Br |
| 184.28 | A | 185.75 | 182.84 | 7.48 ± 0.21 | 0.66 | Br 92% |
| 210.53 | A | 211.79 | 209.26 | 6.51 ± 0.27 | 0.50 | Cu 66%, Br 22%; stretches Cu–Br |
| 215.57 | A | 217.10 | 214.02 | 7.95 ± 0.35 | 0.60 | Zn 43%, Br 41%; stretches Zn–Br |
| 221.36 | A | 221.66 | 221.05 | 1.58 ± 0.09 | 0.12 | Cu 60%, Br 34%; stretches Cu–Br |
| 225.41 | A | 227.45 | 223.35 | 10.57 ± 0.39 | 0.76 | Zn 48%, Br 30%; stretches Zn–Br |
| 229.00 | A | 230.50 | 227.48 | 7.80 ± 0.32 | 0.55 | Cr 48%, Br 25%, Zn 21% |
| 229.29 | A | 230.81 | 227.75 | 7.89 ± 0.32 | 0.56 | Cr 40%, Br 29%, Zn 27%; stretches Zn–Br |
| 236.38 | A | 237.32 | 235.41 | 4.93 ± 0.22 | 0.34 | Cr 78%, Br 20% |
| 240.30 | A | 242.04 | 238.56 | 8.97 ± 0.35 | 0.60 | Cr 43%, Zn 27%, Br 26%; stretches Zn–Br |
| 242.07 | A | 243.23 | 240.90 | 6.02 ± 0.24 | 0.40 | Cr 64%, Br 21% |
| 247.31 | A | 248.68 | 245.93 | 7.09 ± 0.27 | 0.46 | Cr 62%, Br 19% |
| 250.77 | A | 253.04 | 248.49 | 11.72 ± 0.42 | 0.76 | Cr 67% |
| 259.72 | A | 260.23 | 259.15 | 2.77 ± 0.27 | 0.17 | Cr 77%, Br 19% |
| 261.97 | A | 263.08 | 260.85 | 5.73 ± 0.23 | 0.35 | Cr 81%, Br 16% |
| 264.52 | A | 265.71 | 263.31 | 6.17 ± 0.28 | 0.38 | Cr 61%, Br 22%, Zn 16% |
| 271.18 | A | 272.11 | 270.25 | 4.78 ± 0.18 | 0.28 | Cr 83%, Br 16% |
| 271.96 | A | 273.09 | 270.82 | 5.84 ± 0.21 | 0.35 | Cr 79%, Br 19% |
| 275.94 | A | 276.66 | 275.18 | 3.82 ± 0.24 | 0.22 | Cr 79%, Br 18% |
| 282.72 | A | 283.51 | 281.92 | 4.08 ± 0.18 | 0.23 | Cr 79%, Br 20% |

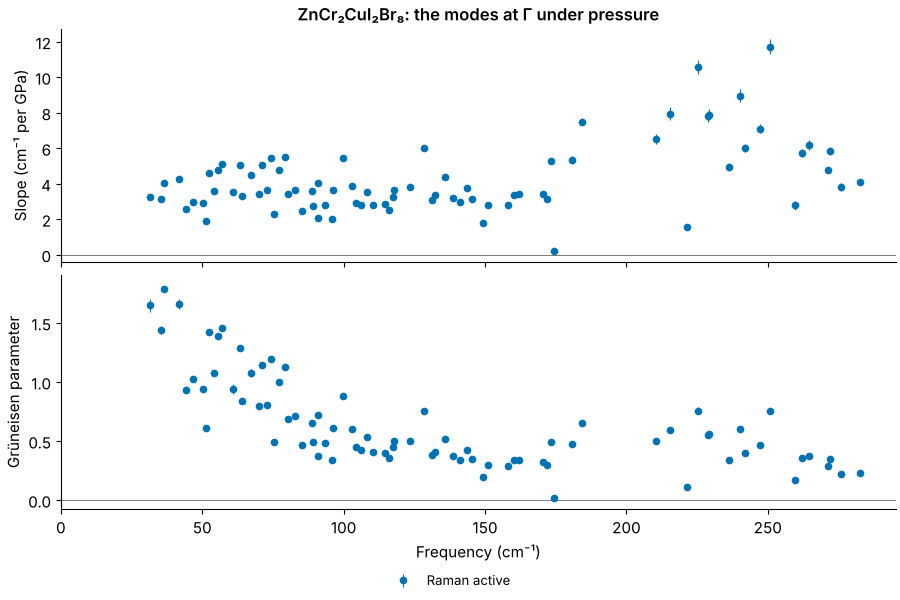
The slope with pressure (top) and the Grüneisen parameter (bottom) of each mode at Γ of ordering F2-53 (P1). An error bar is half the difference between the slopes from squeezing and from stretching.

The error bars are numerical, and rounded up. They leave out the functional's own error, which is usually the larger, and all effects of temperature.


```
Our DFT code, r²SCAN+rVV10+U with spin, the forces in the squeezed cell: 28 atoms (P1 at rest), 4×4×3 k-points, 500 eV, 7 s (median of 169 runs) on one NVIDIA H100 GPU
Our DFT code, r²SCAN+rVV10+U with spin, the forces in the stretched cell: 28 atoms (P1 at rest), 4×4×3 k-points, 500 eV, 7 s (median of 169 runs) on one NVIDIA H100 GPU
```

## The linear electro-optic effect: polymorph F2 of ZnCr2CuI2Br8

### Ordering F2-53 (P1)

It stands for 52% of the polymorph at 300 K. Its modes are its own, so what follows isn't averaged with other orderings.

The modes are from r²SCAN+rVV10 with a Hubbard U of 3.71 eV on Cr and 4.24 eV on Cu, and the response to a field from HSE06, in our DFT code. The log of the vibrations tells of the spins and the U.

A field changes the inverse of ε∞ by r times the field, which is the linear electro-optic effect. In a field too fast for the crystal to change its shape, r has two parts. The electrons' is −4d/n⁴ along a principal axis, from the second-harmonic tensor d that was calculated for the second harmonics, in HSE06. In pm/V, with the light's pairs xx, yy, zz, yz, xz and xy as rows and the field along x, y and z as columns, it is:

```
 1.517  -0.879  -1.482
 0.141  -0.243  -0.146
 1.514  -0.833  -3.057
 0.502  -0.180  -0.756
-1.247   0.662   1.797
-0.684   0.200   0.604
```

The ions' part comes from modes that both carry a dipole p and have a Raman tensor R. A field E moves the mode by p·E/ω², which changes ε∞ by 4πR/V times that. The dipoles and tensors are those calculated for the infrared and Raman spectra. The tensors are from frozen modes in HSE06, in version 0.2.0. Each mode gives the following to r₃₃, the largest entry of the whole, and to its own largest entry, in pm/V:

| cm⁻¹ | Symmetry | Size of p (e/√amu) | Size of R (Å²/√amu) | To r₃₃ | Its largest |
| --- | --- | --- | --- | --- | --- |
| 31.7 | A | 0.0140 | 1.854 | 0.0644 | 0.2968 |
| 35.5 | A | 0.0080 | 3.528 | 0.0356 | 0.2403 |
| 36.6 | A | 0.0369 | 1.618 | -0.1727 | 0.5143 |
| 41.8 | A | 0.0380 | 2.652 | 0.0414 | 0.6126 |
| 44.3 | A | 0.0532 | 0.792 | -0.0512 | 0.2362 |
| 46.9 | A | 0.0058 | 0.512 | -0.0030 | 0.0126 |
| 50.4 | A | 0.0343 | 1.943 | -0.0993 | 0.3056 |
| 51.3 | A | 0.0473 | 1.447 | 0.0361 | 0.3577 |
| 52.3 | A | 0.0122 | 1.638 | -0.0299 | 0.0547 |
| 54.2 | A | 0.0412 | 0.849 | 0.0091 | 0.1429 |
| 55.6 | A | 0.0337 | 0.900 | -0.0115 | 0.1140 |
| 56.9 | A | 0.0445 | 1.087 | -0.0151 | 0.1388 |
| 61.0 | A | 0.1021 | 1.479 | 0.0129 | 0.3584 |
| 63.5 | A | 0.0569 | 1.620 | 0.0416 | 0.1924 |
| 63.9 | A | 0.0098 | 4.253 | -0.0774 | 0.0784 |
| 67.1 | A | 0.1188 | 0.596 | -0.0045 | 0.2001 |
| 70.1 | A | 0.0859 | 0.550 | -0.0139 | 0.0542 |
| 71.1 | A | 0.0750 | 1.644 | 0.1356 | 0.2427 |
| 72.9 | A | 0.0312 | 0.934 | -0.0035 | 0.0468 |
| 74.1 | A | 0.0213 | 1.906 | 0.0131 | 0.0827 |
| 75.5 | A | 0.0683 | 1.114 | -0.1006 | 0.1156 |
| 77.3 | A | 0.1249 | 1.389 | -0.0105 | 0.1850 |
| 79.3 | A | 0.1260 | 0.860 | 0.0377 | 0.2608 |
| 80.2 | A | 0.0194 | 2.624 | 0.0060 | 0.0849 |
| 82.7 | A | 0.0207 | 0.602 | 0.0047 | 0.0170 |
| 85.3 | A | 0.0119 | 2.698 | -0.0219 | 0.0334 |
| 88.8 | A | 0.0173 | 1.466 | 0.0037 | 0.0313 |
| 89.1 | A | 0.0323 | 5.116 | -0.0822 | 0.2172 |
| 90.9 | A | 0.0740 | 1.320 | -0.0116 | 0.0952 |
| 91.1 | A | 0.0819 | 2.348 | 0.1046 | 0.1599 |
| 93.5 | A | 0.0598 | 3.297 | 0.0681 | 0.2524 |
| 95.7 | A | 0.0949 | 4.920 | -0.3979 | 0.4404 |
| 96.2 | A | 0.0442 | 1.024 | 0.0345 | 0.0345 |
| 99.8 | A | 0.0175 | 4.063 | 0.0422 | 0.0613 |
| 103.0 | A | 0.0766 | 1.807 | 0.0919 | 0.1115 |
| 104.3 | A | 0.0825 | 3.154 | -0.2118 | 0.2118 |
| 106.3 | A | 0.0675 | 2.375 | 0.0859 | 0.1294 |
| 108.3 | A | 0.0332 | 2.138 | 0.0154 | 0.0462 |
| 110.5 | A | 0.0989 | 1.149 | -0.0288 | 0.0644 |
| 114.6 | A | 0.0762 | 1.426 | 0.0021 | 0.0620 |
| 116.0 | A | 0.1289 | 0.323 | -0.0123 | 0.0172 |
| 117.5 | A | 0.1294 | 1.030 | -0.0159 | 0.0779 |
| 117.8 | A | 0.0787 | 0.568 | -0.0009 | 0.0221 |
| 123.4 | A | 0.0044 | 4.028 | 0.0036 | 0.0101 |
| 128.4 | A | 0.0509 | 2.486 | 0.0521 | 0.0645 |
| 131.2 | A | 0.0706 | 0.799 | -0.0307 | 0.0319 |
| 132.4 | A | 0.0187 | 1.369 | -0.0087 | 0.0173 |
| 135.8 | A | 0.0367 | 2.062 | -0.0245 | 0.0350 |
| 138.8 | A | 0.0895 | 3.381 | 0.1231 | 0.1795 |
| 141.1 | A | 0.0337 | 2.531 | 0.0348 | 0.0348 |
| 143.6 | A | 0.0561 | 2.145 | -0.0033 | 0.0793 |
| 145.2 | A | 0.0720 | 1.225 | 0.0038 | 0.0359 |
| 149.2 | A | 0.0515 | 6.445 | -0.0825 | 0.1303 |
| 151.2 | A | 0.0999 | 4.178 | -0.1798 | 0.1807 |
| 158.0 | A | 0.0344 | 1.628 | 0.0108 | 0.0278 |
| 160.4 | A | 0.0219 | 1.826 | -0.0083 | 0.0179 |
| 161.9 | A | 0.0370 | 5.577 | 0.0689 | 0.1283 |
| 170.4 | A | 0.3048 | 1.495 | 0.1479 | 0.1510 |
| 171.8 | A | 0.2120 | 1.911 | 0.1209 | 0.1496 |
| 173.4 | A | 0.2821 | 4.216 | 0.4826 | 0.4826 |
| 174.4 | A | 0.2419 | 5.439 | -0.5390 | 0.5390 |
| 180.7 | A | 0.0233 | 1.843 | -0.0020 | 0.0159 |
| 184.3 | A | 0.0774 | 2.227 | -0.0014 | 0.0653 |
| 210.5 | A | 0.2974 | 1.621 | -0.0596 | 0.0664 |
| 215.6 | A | 0.4611 | 0.437 | 0.0194 | 0.0502 |
| 221.4 | A | 0.2959 | 1.757 | 0.1084 | 0.1084 |
| 225.4 | A | 0.4781 | 1.556 | 0.0445 | 0.1716 |
| 229.0 | A | 0.4906 | 0.859 | -0.0224 | 0.0730 |
| 229.3 | A | 0.5378 | 2.407 | -0.0381 | 0.2527 |
| 236.4 | A | 0.5834 | 0.981 | 0.0431 | 0.1181 |
| 240.3 | A | 0.3097 | 2.685 | -0.1716 | 0.1716 |
| 242.1 | A | 0.2509 | 1.093 | -0.0029 | 0.0647 |
| 247.3 | A | 0.1423 | 4.261 | 0.0957 | 0.0957 |
| 250.8 | A | 0.1154 | 0.804 | -0.0046 | 0.0167 |
| 259.7 | A | 0.4176 | 1.356 | -0.0490 | 0.0944 |
| 262.0 | A | 0.2836 | 1.298 | 0.0331 | 0.0518 |
| 264.5 | A | 0.2364 | 0.422 | -0.0020 | 0.0130 |
| 271.2 | A | 0.2701 | 0.851 | 0.0227 | 0.0273 |
| 272.0 | A | 0.4275 | 1.179 | 0.0145 | 0.0585 |
| 275.9 | A | 0.2497 | 0.491 | -0.0059 | 0.0135 |
| 282.7 | A | 0.3622 | 0.785 | 0.0068 | 0.0485 |

Together with the electrons' part, the tensor at zero strain is:

```
 1.861  -1.265  -1.687
 0.107  -0.201  -0.139
 1.445  -0.852  -3.346
 0.462  -0.329  -0.767
-1.278   0.623   2.310
-0.810   0.191   0.763
```

So r₃₃ is -3.057 from the electrons plus -0.289 from the ions, or -3.346 pm/V. The estimate for d gives an error of 0.003, an error of 6.59 Å² in each atom's Raman slopes 0.463, the tests of the frequencies 0.001 and the error of ε∞ 0.119, which is 0.478 in quadrature. A slow field also strains the crystal, which adds a part that isn't included. The light's frequency is taken as zero.

The entries depend on the axes, which are the Cartesian ones of the relaxed cell. Over all directions the largest coefficient is 6.28, with the light polarised along (-0.63, 0.23, 0.74) and the field along (0.50, -0.28, -0.82).

#### A check with other Raman tensors



The error bars are numerical, and rounded up. They leave out the functional's own error, which is usually the larger, and all effects of temperature.

## Thermal expansion and heat capacity of polymorph F2

The phonons here are calculated in the learned interatomic potential that was used for the structure search.

A harmonic crystal doesn't expand. A real one does because its frequencies change with strain, so that straining it can lower the phonons' free energy at the cost of some elastic energy. Two routes are taken. The first expands to first order about the static structure, which gives every direction. The second finds the least of the free energy over several volumes, which also gives the bulk modulus against temperature, but it keeps the static shape of the cell at each volume. Neither includes the change of frequency that the phonons' own amplitudes bring.

Polymorph F2 is an ensemble of orderings. The values are for ordering F2-53 (P1, 28 atoms), ordering F2-4 (P-1, 28 atoms), ordering F2-1 (P-1, 28 atoms) and ordering F2-219 (P1, 28 atoms), which stand for 52%, 21%, 14% and 13% of its weight at 300 K, each for itself and for any uncalculated orderings that are assigned to it. Its values are their averages with those weights, scaled to add up to one, at every temperature, and a spread is their weighted standard deviation. Each is a periodic ordering, so disorder within a crystal isn't included.

### Ordering F2-53

The ordering (P1, 28 atoms) was taken from DFT and relaxed again in the learned potential, since phonons need a structure at rest in the forces that are used. Its volume went from 28.703 to 28.303 Å³ per atom, a change of −1.4%, and the furthest that an atom moved within the cell was 0.068 Å. The conventional cell is then a = 7.583, b = 9.946 and c = 11.671 Å, with α = 115.3°, β = 92.4° and γ = 93.1°.

The force constants come from moving each of the 28 atoms of the primitive cell by ±0.02 Å along three axes, in a supercell of 1400 atoms whose shortest repeat is 36.3 Å. On a mesh of 10×8×8 wave vectors, which avoids Γ, the frequencies reach 8.92 THz and average 4.05 THz. The lowest is 0.10 THz, so none is imaginary.

The mesh's modes are spread as follows, per atom of the crystal. Each mode is divided among the elements by their shares of its kinetic energy.

| Frequency (THz) | All | Cu | Cr | Zn | Br | I |
| --- | --- | --- | --- | --- | --- | --- |
| 0.00 to 0.30 | 0.0027 | 0.0002 | 0.0002 | 0.0002 | 0.0015 | 0.0006 |
| 0.30 to 0.59 | 0.0251 | 0.0015 | 0.0022 | 0.0013 | 0.0139 | 0.0063 |
| 0.59 to 0.89 | 0.0773 | 0.0043 | 0.0063 | 0.0034 | 0.0416 | 0.0217 |
| 0.89 to 1.19 | 0.0993 | 0.0048 | 0.0066 | 0.0065 | 0.0552 | 0.0262 |
| 1.19 to 1.49 | 0.1315 | 0.0065 | 0.0060 | 0.0108 | 0.0717 | 0.0365 |
| 1.49 to 1.78 | 0.1779 | 0.0097 | 0.0062 | 0.0132 | 0.0834 | 0.0654 |
| 1.78 to 2.08 | 0.1561 | 0.0101 | 0.0050 | 0.0151 | 0.0925 | 0.0333 |
| 2.08 to 2.38 | 0.1696 | 0.0193 | 0.0056 | 0.0155 | 0.1049 | 0.0243 |
| 2.38 to 2.68 | 0.1835 | 0.0273 | 0.0059 | 0.0097 | 0.1197 | 0.0208 |
| 2.68 to 2.97 | 0.1997 | 0.0143 | 0.0065 | 0.0110 | 0.1435 | 0.0244 |
| 2.97 to 3.27 | 0.1491 | 0.0058 | 0.0063 | 0.0047 | 0.1016 | 0.0308 |
| 3.27 to 3.57 | 0.1570 | 0.0048 | 0.0085 | 0.0047 | 0.1069 | 0.0321 |
| 3.57 to 3.86 | 0.1140 | 0.0014 | 0.0077 | 0.0027 | 0.0812 | 0.0209 |
| 3.86 to 4.16 | 0.0875 | 0.0001 | 0.0028 | 0.0012 | 0.0680 | 0.0154 |
| 4.16 to 4.46 | 0.1625 | 0.0011 | 0.0027 | 0.0021 | 0.1354 | 0.0212 |
| 4.46 to 4.76 | 0.1071 | 0.0003 | 0.0005 | 0.0005 | 0.1001 | 0.0057 |
| 4.76 to 5.05 | 0.0375 | 0.0000 | 0.0005 | 0.0001 | 0.0329 | 0.0040 |
| 5.05 to 5.35 | 0.1746 | 0.0008 | 0.0022 | 0.0167 | 0.1428 | 0.0121 |
| 5.35 to 5.65 | 0.0742 | 0.0076 | 0.0005 | 0.0125 | 0.0508 | 0.0027 |
| 5.65 to 5.95 | 0.0709 | 0.0409 | 0.0008 | 0.0015 | 0.0204 | 0.0072 |
| 6.54 to 6.84 | 0.0860 | 0.0265 | 0.0070 | 0.0213 | 0.0270 | 0.0042 |
| 6.84 to 7.13 | 0.1170 | 0.0224 | 0.0344 | 0.0228 | 0.0329 | 0.0045 |
| 7.13 to 7.43 | 0.0677 | 0.0013 | 0.0364 | 0.0114 | 0.0167 | 0.0019 |
| 7.43 to 7.73 | 0.0741 | 0.0007 | 0.0455 | 0.0101 | 0.0151 | 0.0026 |
| 7.73 to 8.03 | 0.0480 | 0.0003 | 0.0323 | 0.0061 | 0.0077 | 0.0016 |
| 8.03 to 8.32 | 0.1071 | 0.0014 | 0.0766 | 0.0076 | 0.0204 | 0.0012 |
| 8.32 to 8.62 | 0.0836 | 0.0005 | 0.0671 | 0.0007 | 0.0149 | 0.0005 |
| 8.62 to 8.92 | 0.0593 | 0.0003 | 0.0463 | 0.0009 | 0.0116 | 0.0002 |

#### Heat capacity and entropy

With x = hν/kT, a mode adds k·x²eˣ/(eˣ − 1)² to the heat capacity, k[x/(eˣ − 1) − ln(1 − e⁻ˣ)] to the entropy, and hν/2 + kT ln(1 − e⁻ˣ) to the free energy. These are averaged over the mesh, and given per atom. The mean square frequency is 21.59 THz², which corresponds to a Debye temperature of (h/k)·√(5⟨ν²⟩/3) = 288 K.

| T (K) | Free energy (meV) | Energy (meV) | Entropy (k) | Cv (k) | Cv (J/(g K)) |
| --- | --- | --- | --- | --- | --- |
| 0 | 25.10 | 25.10 | 0.0000 | 0.0000 | 0.0000 |
| 30 | 24.79 | 25.74 | 0.3693 | 0.6892 | 0.0712 |
| 40 | 24.37 | 26.48 | 0.6119 | 1.0068 | 0.1041 |
| 50 | 23.73 | 27.47 | 0.8673 | 1.2861 | 0.1330 |
| 75 | 21.18 | 30.85 | 1.4971 | 1.8198 | 0.1881 |
| 100 | 17.32 | 35.18 | 2.0721 | 2.1695 | 0.2243 |
| 125 | 12.29 | 40.11 | 2.5824 | 2.3971 | 0.2478 |
| 150 | 6.24 | 45.45 | 3.0337 | 2.5481 | 0.2634 |
| 200 | −8.53 | 56.85 | 3.7938 | 2.7239 | 0.2816 |
| 250 | −26.25 | 68.80 | 4.4125 | 2.8159 | 0.2911 |
| 300 | −46.41 | 81.06 | 4.9310 | 2.8692 | 0.2966 |
| 350 | −68.64 | 93.50 | 5.3760 | 2.9025 | 0.3001 |
| 400 | −92.66 | 106.06 | 5.7651 | 2.9247 | 0.3024 |
| 450 | −118.26 | 118.69 | 6.1105 | 2.9401 | 0.3040 |
| 500 | −145.27 | 131.39 | 6.4209 | 2.9513 | 0.3051 |
| 600 | −202.99 | 156.89 | 6.9604 | 2.9659 | 0.3066 |
| 700 | −264.99 | 182.49 | 7.4183 | 2.9749 | 0.3075 |
| 800 | −330.67 | 208.15 | 7.8160 | 2.9807 | 0.3082 |
| 900 | −399.57 | 233.86 | 8.1673 | 2.9847 | 0.3086 |
| 1000 | −471.33 | 259.59 | 8.4819 | 2.9876 | 0.3089 |

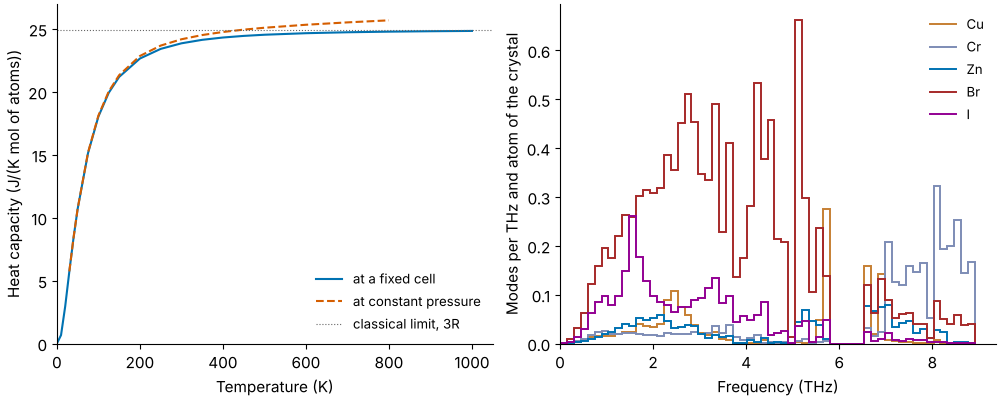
The lattice's heat capacity in ordering F2-53 (left), and the density of the phonons from which it comes, divided among the elements by their shares of each mode's kinetic energy (right). The curve at constant pressure ends before the strain from warming passes 1.7% in the mean or 3% in one direction.

#### Stiffness

The cell was strained by ±0.6% in each of the six Voigt directions, with shears as engineering strains, and its atoms were relaxed each time. x, y and z are the Cartesian axes in which the conventional cell's unit vectors are a = (−0.998, 0.063, 0.024), b = (0.118, 0.991, 0.055), c = (−0.004, −0.379, −0.925). Stresses are in GPa, and positive in tension.

| Strain | xx | yy | zz | yz | xz | xy | Energy (meV/atom) | Largest shift (Å) |
| --- | --- | --- | --- | --- | --- | --- | --- | --- |
| +xx | 0.104 | 0.070 | 0.067 | 0.002 | −0.008 | 0.003 | 0.058 | 0.019 |
| −xx | −0.112 | −0.074 | −0.071 | −0.002 | 0.009 | −0.002 | 0.061 | 0.019 |
| +yy | 0.071 | 0.265 | 0.072 | 0.022 | 0.020 | 0.031 | 0.144 | 0.014 |
| −yy | −0.074 | −0.279 | −0.076 | −0.024 | −0.022 | −0.031 | 0.149 | 0.013 |
| +zz | 0.066 | 0.072 | 0.165 | −0.010 | −0.004 | 0.011 | 0.091 | 0.025 |
| −zz | −0.072 | −0.076 | −0.175 | 0.012 | 0.006 | −0.012 | 0.094 | 0.025 |
| +yz | 0.001 | 0.022 | −0.011 | 0.067 | 0.017 | 0.029 | 0.038 | 0.012 |
| −yz | −0.002 | −0.024 | 0.011 | −0.067 | −0.018 | −0.028 | 0.038 | 0.012 |
| +xz | −0.009 | 0.021 | −0.007 | 0.017 | 0.064 | 0.006 | 0.037 | 0.011 |
| −xz | 0.008 | −0.021 | 0.003 | −0.017 | −0.064 | −0.006 | 0.036 | 0.012 |
| +xy | 0.002 | 0.031 | 0.011 | 0.028 | 0.006 | 0.053 | 0.028 | 0.010 |
| −xy | −0.003 | −0.031 | −0.012 | −0.029 | −0.006 | −0.053 | 0.028 | 0.011 |

Each column of the stiffness is the difference between two such stresses over 0.012. So C₁₁ = (0.104 − (−0.112))/0.012 = 18.0 GPa. Making the matrix symmetric and giving it the relaxed structure's symmetry changes no entry by more than 0.1 GPa.

| C (GPa) | xx | yy | zz | yz | xz | xy |
| --- | --- | --- | --- | --- | --- | --- |
| xx | 18.0 | 12.1 | 11.5 | 0.3 | −1.4 | 0.4 |
| yy | 12.1 | 45.3 | 12.4 | 3.8 | 3.5 | 5.2 |
| zz | 11.5 | 12.4 | 28.3 | −1.8 | −0.8 | 1.9 |
| yz | 0.3 | 3.8 | −1.8 | 11.1 | 2.9 | 4.8 |
| xz | −1.4 | 3.5 | −0.8 | 2.9 | 10.7 | 1.0 |
| xy | 0.4 | 5.2 | 1.9 | 4.8 | 1.0 | 8.8 |

Its least eigenvalue is 4.3 GPa, so it resists every strain. Its inverse is the compliance S, and one over the sum of S's upper left nine entries is the static bulk modulus under even pressure, 15.4 GPa.

#### Grüneisen parameters

The force constants were calculated again in each of the twelve strained cells. A mode with eigenvector e and angular frequency ω then has γᵢ = −⟨e|∂D/∂εᵢ|e⟩/(2ω²) = −∂ln ω/∂εᵢ, where D is the dynamical matrix, and its volume parameter is the mean of γ along x, y and z. The optical modes at Γ are these. Modes within 0.005 THz share their mean. No separate long-range electric term is added to the phonons, so the splitting of longitudinal from transverse optical modes is missing at Γ and rough near it.

| Mode | THz | Mostly | γ xx | γ yy | γ zz | γ volume |
| --- | --- | --- | --- | --- | --- | --- |
| 4 | 0.95 | Br 58% | 0.99 | 2.72 | 1.88 | 1.86 |
| 5 | 1.09 | Br 55% | 1.38 | 1.31 | 2.42 | 1.70 |
| 6 | 1.09 | Br 53% | 1.38 | 1.31 | 2.42 | 1.70 |
| 7 | 1.28 | Br 58% | 1.57 | 1.06 | 2.24 | 1.62 |
| 8 | 1.35 | Br 57% | 0.94 | 0.67 | 1.40 | 1.00 |
| 9 | 1.43 | Br 47% | 0.73 | 2.22 | 0.91 | 1.29 |
| 10 | 1.51 | I 72% | 1.07 | 1.10 | 1.67 | 1.28 |
| 11 | 1.55 | Br 44% | 1.31 | 1.02 | 1.40 | 1.24 |
| 12 | 1.59 | Br 50% | 0.52 | 1.42 | 1.41 | 1.11 |
| 13 | 1.66 | Br 59% | 1.18 | 1.67 | 0.82 | 1.22 |
| 14 | 1.70 | Br 60% | 0.97 | 1.41 | 1.24 | 1.21 |
| 15 | 1.72 | Br 57% | 1.30 | 1.88 | 1.58 | 1.58 |
| 16 | 1.91 | Br 55% | 1.07 | 1.22 | 0.23 | 0.84 |
| 17 | 1.95 | Br 69% | 1.46 | 1.52 | 0.86 | 1.28 |
| 18 | 2.00 | Br 51% | 0.81 | 1.20 | 1.08 | 1.03 |
| 19 | 2.12 | Br 55% | 0.87 | 0.64 | 1.00 | 0.84 |
| 20 | 2.17 | Br 63% | 0.63 | 1.63 | 0.84 | 1.03 |
| 21 | 2.20 | Br 61% | 0.85 | 1.35 | 0.89 | 1.03 |
| 22 | 2.28 | Br 68% | 1.23 | 1.09 | 0.79 | 1.04 |
| 23 | 2.31 | Br 60% | 0.84 | 1.25 | 0.83 | 0.97 |
| 24 | 2.37 | Br 50% | 0.09 | 0.75 | 0.74 | 0.53 |
| 25 | 2.44 | Br 75% | 0.81 | 0.82 | 0.73 | 0.78 |
| 26 | 2.49 | Br 72% | 0.88 | 1.01 | 1.06 | 0.99 |
| 27 | 2.51 | Br 39% | 0.58 | 0.86 | 0.78 | 0.74 |
| 28 | 2.56 | Br 92% | 0.78 | 0.92 | 0.77 | 0.83 |
| 29 | 2.69 | Br 64% | 0.41 | 0.92 | 0.94 | 0.76 |
| 30 | 2.77 | Br 73% | 0.31 | 0.81 | 0.49 | 0.54 |
| 31 | 2.81 | Br 69% | 0.51 | 0.65 | 0.76 | 0.64 |
| 32 | 2.84 | Br 68% | 0.68 | 0.97 | 0.49 | 0.71 |
| 33 | 2.88 | Br 45% | 0.23 | 0.61 | 0.69 | 0.51 |
| 34 | 2.93 | Br 85% | 0.36 | 0.57 | 0.74 | 0.56 |
| 35 | 2.97 | Br 82% | 0.46 | 0.63 | 0.62 | 0.57 |
| 36 | 3.02 | Br 67% | 0.21 | 0.55 | 0.51 | 0.42 |
| 37 | 3.14 | Br 78% | 0.65 | 0.65 | 0.70 | 0.67 |
| 38 | 3.22 | Br 73% | 0.48 | 0.80 | 0.65 | 0.65 |
| 39 | 3.28 | Br 71% | 0.22 | 0.41 | 0.63 | 0.42 |
| 40 | 3.33 | Br 60% | 0.31 | 0.47 | 0.34 | 0.37 |
| 41 | 3.36 | Br 87% | 0.46 | 0.57 | 0.60 | 0.54 |
| 42 | 3.46 | Br 56% | 0.14 | 0.55 | 0.53 | 0.40 |
| 43 | 3.57 | Br 63% | 0.15 | 0.25 | 0.43 | 0.28 |
| 44 | 3.62 | Br 64% | 0.25 | 0.49 | 0.66 | 0.47 |
| 45 | 3.66 | Br 82% | 0.30 | 0.73 | 0.24 | 0.42 |
| 46 | 3.70 | Br 67% | 0.36 | 0.53 | 0.46 | 0.45 |
| 47 | 3.96 | Br 72% | 0.24 | 0.94 | 0.46 | 0.55 |
| 48 | 4.09 | Br 82% | 0.48 | 0.61 | 0.97 | 0.68 |
| 49 | 4.12 | Br 85% | 0.22 | 0.61 | 0.33 | 0.39 |
| 50 | 4.20 | Br 90% | 0.41 | 0.62 | 0.64 | 0.55 |
| 51 | 4.28 | Br 82% | 0.36 | 0.48 | 0.62 | 0.48 |
| 52 | 4.36 | Br 70% | 0.39 | 0.63 | 0.51 | 0.51 |
| 53 | 4.42 | Br 89% | 0.14 | 0.85 | 0.36 | 0.45 |
| 54 | 4.52 | Br 94% | 0.23 | 0.71 | 0.34 | 0.43 |
| 55 | 4.60 | Br 96% | 0.21 | 1.30 | 0.27 | 0.59 |
| 56 | 4.68 | Br 88% | 0.20 | 0.39 | 0.27 | 0.29 |
| 57 | 4.89 | Br 88% | 0.21 | 0.71 | 0.21 | 0.38 |
| 58 | 5.07 | Br 87% | 0.37 | 0.73 | 0.41 | 0.50 |
| 59 | 5.16 | Br 94% | 0.16 | 0.47 | 0.43 | 0.36 |
| 60 | 5.20 | Br 67% | 0.32 | 0.75 | 0.86 | 0.64 |
| 61 | 5.21 | Br 91% | 0.22 | 0.52 | 0.44 | 0.39 |
| 62 | 5.32 | Br 74% | 0.74 | 0.91 | 0.42 | 0.69 |
| 63 | 5.54 | Br 63% | 0.29 | 0.53 | 0.62 | 0.48 |
| 64 | 5.62 | Br 47% | −0.07 | −0.05 | 0.75 | 0.21 |
| 65 | 5.67 | Br 52% | −0.10 | −0.13 | 0.76 | 0.18 |
| 66 | 5.72 | Cu 57% | −0.28 | −0.62 | 1.07 | 0.06 |
| 67 | 6.60 | Cu 62% | 0.80 | 0.92 | 0.18 | 0.63 |
| 68 | 6.62 | Zn 40% | 0.66 | 0.42 | 0.40 | 0.49 |
| 69 | 6.85 | Cu 54% | 0.36 | 0.74 | 0.12 | 0.41 |
| 70 | 6.91 | Zn 42% | 0.82 | 0.94 | 0.49 | 0.75 |
| 71 | 7.04 | Zn 45% | 0.69 | 0.60 | 0.42 | 0.57 |
| 72 | 7.06 | Cr 78% | 0.15 | 1.09 | 0.31 | 0.52 |
| 73 | 7.25 | Cr 76% | 0.15 | 1.10 | 0.20 | 0.48 |
| 74 | 7.40 | Cr 52% | 0.32 | 0.75 | 0.49 | 0.52 |
| 75 | 7.46 | Cr 46% | 0.33 | 0.83 | 0.44 | 0.53 |
| 76 | 7.67 | Cr 65% | 0.29 | 0.74 | 0.34 | 0.46 |
| 77 | 7.85 | Cr 72% | 0.55 | 0.51 | 1.25 | 0.77 |
| 78 | 8.09 | Cr 76% | −0.02 | 1.16 | 0.10 | 0.42 |
| 79 | 8.15 | Cr 63% | 0.39 | 0.23 | 0.33 | 0.32 |
| 80 | 8.21 | Cr 78% | 0.25 | 0.57 | 0.34 | 0.38 |
| 81 | 8.45 | Cr 80% | 0.13 | 0.53 | 0.30 | 0.32 |
| 82 | 8.46 | Cr 81% | 0.12 | 0.87 | 0.15 | 0.38 |
| 83 | 8.55 | Cr 78% | 0.12 | 0.28 | 0.25 | 0.22 |
| 84 | 8.83 | Cr 80% | 0.08 | 0.73 | 0.19 | 0.33 |

Over the whole mesh, with the branches numbered by frequency at each wave vector:

| Branch | Range (THz) | Mean γ | Its standard deviation | Heat capacity at 300 K (k) | Mostly |
| --- | --- | --- | --- | --- | --- |
| 1 | 0.10 to 0.87 | 2.00 | 0.67 | 0.999 | Br 54% |
| 2 | 0.13 to 0.90 | 2.12 | 0.51 | 0.999 | Br 55% |
| 3 | 0.22 to 0.98 | 2.29 | 0.62 | 0.999 | Br 53% |
| 4 | 0.78 to 1.06 | 2.05 | 0.38 | 0.998 | Br 55% |
| 5 | 0.85 to 1.24 | 1.84 | 0.38 | 0.998 | Br 57% |
| 6 | 0.99 to 1.37 | 1.69 | 0.33 | 0.997 | Br 56% |
| 7 | 1.09 to 1.41 | 1.57 | 0.25 | 0.997 | Br 56% |
| 8 | 1.23 to 1.45 | 1.41 | 0.28 | 0.996 | Br 54% |
| 9 | 1.33 to 1.51 | 1.31 | 0.28 | 0.996 | Br 52% |
| 10 | 1.41 to 1.57 | 1.44 | 0.23 | 0.995 | Br 49% |
| 11 | 1.50 to 1.62 | 1.44 | 0.22 | 0.995 | I 50% |
| 12 | 1.54 to 1.67 | 1.19 | 0.22 | 0.995 | Br 46% |
| 13 | 1.62 to 1.75 | 1.15 | 0.23 | 0.994 | Br 48% |
| 14 | 1.66 to 1.80 | 1.03 | 0.25 | 0.994 | Br 52% |
| 15 | 1.72 to 1.83 | 1.06 | 0.20 | 0.993 | Br 57% |
| 16 | 1.79 to 1.91 | 1.03 | 0.18 | 0.993 | Br 58% |
| 17 | 1.86 to 2.01 | 1.09 | 0.21 | 0.992 | Br 58% |
| 18 | 1.92 to 2.06 | 1.24 | 0.20 | 0.992 | Br 60% |
| 19 | 1.99 to 2.15 | 0.97 | 0.22 | 0.991 | Br 62% |
| 20 | 2.04 to 2.19 | 0.96 | 0.13 | 0.990 | Br 62% |
| 21 | 2.12 to 2.27 | 0.86 | 0.16 | 0.990 | Br 62% |
| 22 | 2.22 to 2.30 | 0.90 | 0.12 | 0.989 | Br 63% |
| 23 | 2.28 to 2.37 | 0.86 | 0.12 | 0.989 | Br 63% |
| 24 | 2.35 to 2.42 | 0.73 | 0.11 | 0.988 | Br 56% |
| 25 | 2.38 to 2.48 | 0.74 | 0.14 | 0.988 | Br 59% |
| 26 | 2.43 to 2.55 | 0.74 | 0.16 | 0.987 | Br 67% |
| 27 | 2.50 to 2.63 | 0.69 | 0.16 | 0.986 | Br 67% |
| 28 | 2.53 to 2.66 | 0.68 | 0.15 | 0.986 | Br 70% |
| 29 | 2.61 to 2.71 | 0.74 | 0.16 | 0.985 | Br 70% |
| 30 | 2.68 to 2.77 | 0.74 | 0.11 | 0.984 | Br 72% |
| 31 | 2.72 to 2.81 | 0.83 | 0.21 | 0.984 | Br 74% |
| 32 | 2.77 to 2.88 | 0.73 | 0.14 | 0.983 | Br 72% |
| 33 | 2.80 to 2.92 | 0.59 | 0.11 | 0.983 | Br 72% |
| 34 | 2.86 to 2.97 | 0.49 | 0.11 | 0.982 | Br 70% |
| 35 | 2.94 to 3.03 | 0.55 | 0.09 | 0.981 | Br 72% |
| 36 | 3.00 to 3.12 | 0.51 | 0.08 | 0.980 | Br 67% |
| 37 | 3.08 to 3.18 | 0.49 | 0.07 | 0.979 | Br 68% |
| 38 | 3.14 to 3.24 | 0.51 | 0.07 | 0.979 | Br 67% |
| 39 | 3.23 to 3.31 | 0.45 | 0.06 | 0.977 | Br 70% |
| 40 | 3.29 to 3.37 | 0.43 | 0.05 | 0.977 | Br 72% |
| 41 | 3.32 to 3.42 | 0.53 | 0.07 | 0.976 | Br 69% |
| 42 | 3.36 to 3.49 | 0.53 | 0.07 | 0.975 | Br 61% |
| 43 | 3.53 to 3.58 | 0.31 | 0.06 | 0.973 | Br 68% |
| 44 | 3.58 to 3.66 | 0.38 | 0.04 | 0.973 | Br 63% |
| 45 | 3.66 to 3.72 | 0.45 | 0.05 | 0.972 | Br 82% |
| 46 | 3.70 to 3.82 | 0.46 | 0.04 | 0.971 | Br 70% |
| 47 | 3.87 to 3.97 | 0.55 | 0.02 | 0.968 | Br 73% |
| 48 | 4.02 to 4.15 | 0.69 | 0.05 | 0.965 | Br 79% |
| 49 | 4.12 to 4.20 | 0.41 | 0.07 | 0.964 | Br 87% |
| 50 | 4.18 to 4.22 | 0.47 | 0.08 | 0.963 | Br 90% |
| 51 | 4.26 to 4.28 | 0.40 | 0.05 | 0.962 | Br 83% |
| 52 | 4.35 to 4.38 | 0.51 | 0.03 | 0.960 | Br 67% |
| 53 | 4.37 to 4.46 | 0.46 | 0.02 | 0.960 | Br 90% |
| 54 | 4.51 to 4.53 | 0.45 | 0.01 | 0.958 | Br 94% |
| 55 | 4.55 to 4.59 | 0.60 | 0.01 | 0.957 | Br 96% |
| 56 | 4.65 to 4.68 | 0.26 | 0.01 | 0.955 | Br 89% |
| 57 | 4.89 to 4.91 | 0.38 | 0.01 | 0.950 | Br 88% |
| 58 | 5.05 to 5.13 | 0.51 | 0.02 | 0.947 | Br 85% |
| 59 | 5.14 to 5.16 | 0.37 | 0.02 | 0.945 | Br 92% |
| 60 | 5.16 to 5.20 | 0.41 | 0.06 | 0.945 | Br 90% |
| 61 | 5.19 to 5.26 | 0.62 | 0.07 | 0.944 | Br 70% |
| 62 | 5.26 to 5.37 | 0.66 | 0.04 | 0.942 | Br 71% |
| 63 | 5.45 to 5.54 | 0.50 | 0.02 | 0.938 | Br 65% |
| 64 | 5.57 to 5.64 | 0.40 | 0.05 | 0.936 | Br 72% |
| 65 | 5.64 to 5.69 | 0.00 | 0.05 | 0.934 | Cu 55% |
| 66 | 5.70 to 5.75 | 0.01 | 0.05 | 0.933 | Cu 61% |
| 67 | 6.58 to 6.62 | 0.61 | 0.01 | 0.912 | Cu 56% |
| 68 | 6.61 to 6.72 | 0.50 | 0.02 | 0.911 | Br 36% |
| 69 | 6.78 to 6.87 | 0.51 | 0.10 | 0.906 | Br 36% |
| 70 | 6.86 to 6.93 | 0.52 | 0.11 | 0.905 | Br 34% |
| 71 | 7.02 to 7.07 | 0.56 | 0.06 | 0.900 | Cr 58% |
| 72 | 7.06 to 7.18 | 0.60 | 0.05 | 0.899 | Cr 36% |
| 73 | 7.24 to 7.34 | 0.48 | 0.01 | 0.894 | Cr 73% |
| 74 | 7.36 to 7.49 | 0.64 | 0.10 | 0.890 | Cr 37% |
| 75 | 7.44 to 7.64 | 0.44 | 0.07 | 0.887 | Cr 70% |
| 76 | 7.62 to 7.82 | 0.46 | 0.04 | 0.882 | Cr 64% |
| 77 | 7.81 to 7.91 | 0.75 | 0.02 | 0.878 | Cr 68% |
| 78 | 8.07 to 8.15 | 0.39 | 0.02 | 0.871 | Cr 75% |
| 79 | 8.12 to 8.21 | 0.36 | 0.03 | 0.869 | Cr 68% |
| 80 | 8.19 to 8.27 | 0.37 | 0.01 | 0.867 | Cr 71% |
| 81 | 8.42 to 8.49 | 0.35 | 0.01 | 0.861 | Cr 82% |
| 82 | 8.46 to 8.57 | 0.34 | 0.03 | 0.859 | Cr 80% |
| 83 | 8.54 to 8.77 | 0.23 | 0.03 | 0.855 | Cr 77% |
| 84 | 8.74 to 8.92 | 0.35 | 0.01 | 0.849 | Cr 79% |

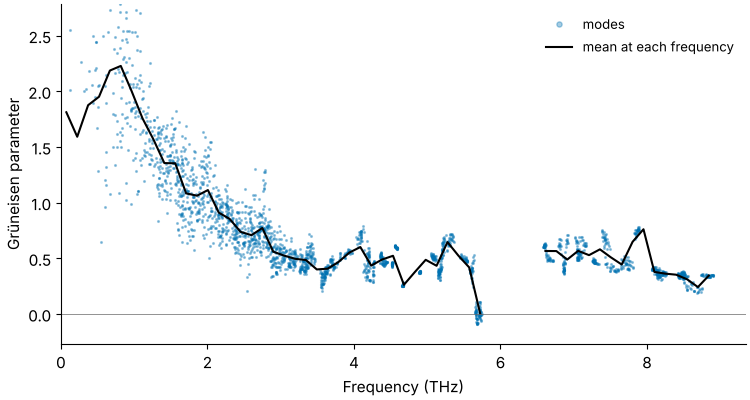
The volume Grüneisen parameters of 2,500 modes of ordering F2-53 picked at random from the mesh, of which 12 lie outside the plot. A positive one softens as the crystal swells. Modes with a negative one hold 1.1% of the heat capacity at 300 K.

#### Expansion to first order

Warming at a fixed cell builds up a thermal pressure, positive in compression, whose slope with temperature is Σ c·γᵢ/V over the modes, where c is a mode's heat capacity. Letting the cell yield turns that into α = S·Σ c·γ/V. At 300 K, Cv = 2.8692 k per atom and V = 28.303 Å³ per atom, so Cv/V = 1.3996 MPa/K.

| Direction | γ, weighted by heat capacity | Thermal pressure's slope (MPa/K) | α (10⁻⁶/K) |
| --- | --- | --- | --- |
| xx | 0.620 | 0.867 | 25.57 |
| yy | 0.887 | 1.242 | 15.14 |
| zz | 0.739 | 1.034 | 20.98 |
| yz | 0.040 | 0.057 | 5.74 |
| xz | 0.063 | 0.088 | 7.82 |
| xy | 0.043 | 0.060 | −11.84 |

The first three add up to a volume coefficient of 61.7×10⁻⁶/K, and the shears are engineering strains. The tensor's principal values are 10.7, 22.0, 29.1×10⁻⁶/K. Zero-point motion alone swells the static cell by 0.43% in volume. The heat capacity at constant pressure adds T·V·α·C·α, which is 0.0387 k per atom at 300 K.

| T (K) | γ = αBV/Cv | α along a (10⁻⁶/K) | along b | along c | α volume | Volume over the static one (%) | Cp (J/(K mol of atoms)) |
| --- | --- | --- | --- | --- | --- | --- | --- |
| 30 | 1.231 | 16.24 | 3.65 | 7.52 | 26.84 | 0.461 | 5.736 |
| 40 | 1.067 | 19.14 | 5.24 | 10.28 | 33.98 | 0.491 | 8.383 |
| 50 | 0.965 | 20.94 | 6.57 | 12.50 | 39.27 | 0.528 | 10.714 |
| 75 | 0.831 | 23.29 | 9.07 | 16.24 | 47.83 | 0.638 | 15.178 |
| 100 | 0.769 | 24.40 | 10.75 | 18.39 | 52.76 | 0.764 | 18.115 |
| 125 | 0.736 | 25.01 | 11.88 | 19.68 | 55.78 | 0.900 | 20.039 |
| 150 | 0.716 | 25.38 | 12.63 | 20.50 | 57.71 | 1.042 | 21.326 |
| 200 | 0.695 | 25.78 | 13.53 | 21.43 | 59.91 | 1.337 | 22.849 |
| 250 | 0.685 | 25.98 | 14.01 | 21.90 | 61.04 | 1.640 | 23.675 |
| 300 | 0.680 | 26.09 | 14.28 | 22.17 | 61.69 | 1.947 | 24.178 |
| 350 | 0.676 | 26.16 | 14.46 | 22.34 | 62.09 | 2.256 | 24.514 |
| 400 | 0.674 | 26.20 | 14.57 | 22.45 | 62.36 | 2.567 | 24.757 |
| 450 | 0.672 | 26.23 | 14.65 | 22.53 | 62.54 | 2.880 | 24.943 |
| 500 | 0.671 | 26.26 | 14.71 | 22.58 | 62.68 | 3.193 | 25.094 |
| 600 | 0.670 | 26.29 | 14.79 | 22.65 | 62.86 | 3.820 | 25.331 |
| 700 | 0.669 | 26.30 | 14.83 | 22.70 | 62.96 | 4.450 | 25.520 |
| 800 | 0.668 | 26.32 | 14.86 | 22.73 | 63.03 | 5.080 | 25.683 |

Under 30 K the mesh is too coarse for the few modes that count. By 900 K the strain from warming has passed 1.7% in the mean or 3% in one direction, and a theory of first order gives no value.

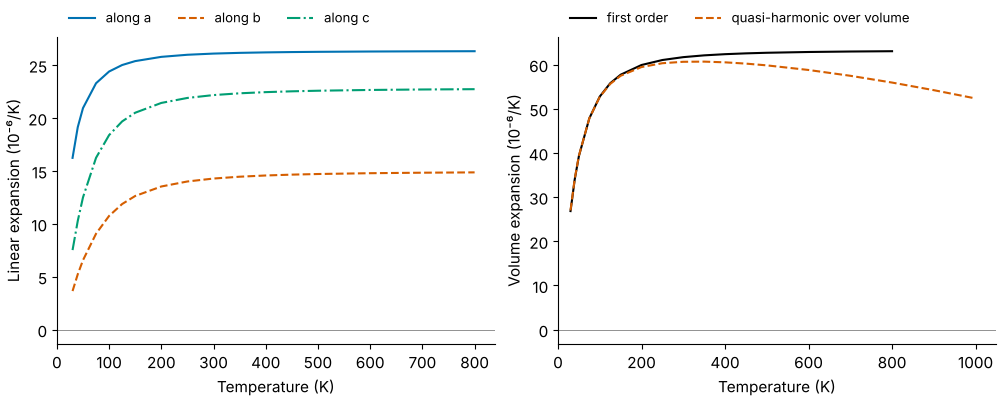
The coefficients of thermal expansion of ordering F2-53, along the conventional cell's axes to first order (left) and of its volume (right). The first-order curves end before the strain from warming passes 1.7% in the mean or 3% in one direction. The quasi-harmonic curve ends where its least free energy leaves the volumes in the fit, or at 1,000 K.

#### The quasi-harmonic approximation over volume

At each of these volumes the cell's shape and the atoms were relaxed in the static potential, and the phonons were calculated again. Energies are in meV per atom, the static one being measured from the static minimum.

| Change (%) | Volume (Å³/atom) | Static energy | Static pressure (GPa) | Lowest mode (THz) | Mean (THz) | Phonons' free energy at 0 K | 300 K | 600 K | 900 K | In the fit |
| --- | --- | --- | --- | --- | --- | --- | --- | --- | --- | --- |
| −3.5 | 27.313 | 1.87 | 0.641 | 0.11 | 4.119 | 25.55 | −44.42 | −199.08 | −393.73 | yes |
| −2.0 | 27.737 | 0.58 | 0.341 | 0.11 | 4.086 | 25.35 | −45.30 | −200.81 | −396.31 | yes |
| −1.0 | 28.020 | 0.14 | 0.162 | 0.11 | 4.065 | 25.22 | −45.87 | −201.92 | −397.97 | yes |
| 0.0 | 28.303 | 0.00 | 0.000 | 0.10 | 4.045 | 25.10 | −46.41 | −202.99 | −399.57 | yes |
| 1.0 | 28.586 | 0.13 | −0.147 | 0.10 | 4.027 | 24.98 | −46.94 | −204.02 | −401.10 | yes |
| 2.0 | 28.869 | 0.51 | −0.279 | 0.10 | 4.011 | 24.88 | −47.42 | −204.96 | −402.51 | yes |
| 3.5 | 29.294 | 1.48 | −0.451 | 0.09 | 3.988 | 24.74 | −48.11 | −206.31 | −404.53 | yes |
| 5.0 | 29.718 | 2.88 | −0.596 | 0.09 | 3.969 | 24.62 | −48.76 | −207.61 | −406.46 | yes |
| 7.0 | 30.284 | 5.26 | −0.745 | 0.09 | 3.946 | 24.48 | −49.57 | −209.19 | −408.84 | yes |
| 9.5 | 30.992 | 8.87 | −0.877 | 0.08 | 3.929 | 24.37 | −50.25 | −210.53 | −410.84 | yes |

The static energy is fitted by a third-order Birch–Murnaghan curve, which gives the calculated pressures within 0.01 GPa, and the phonons' free energy by a parabola, which misses it at 300 K by at most 0.067 meV per atom. Their sum F is least at the equilibrium volume. There B = V·∂²F/∂V², α = (∂s/∂V)/B with s the entropy, and Cp = Cv + T·V·B·α².

| T (K) | Volume (Å³/atom) | B (GPa) | α volume (10⁻⁶/K) | The same to first order | Cp (J/(K mol of atoms)) |
| --- | --- | --- | --- | --- | --- |
| 0 | 28.4200 | 15.3 | 0.0 | 0.0 | 0.000 |
| 50 | 28.4495 | 15.2 | 39.4 | 39.3 | 10.745 |
| 75 | 28.4807 | 15.1 | 47.8 | 47.8 | 15.206 |
| 100 | 28.5166 | 15.0 | 52.7 | 52.8 | 18.138 |
| 125 | 28.5552 | 14.9 | 55.6 | 55.8 | 20.056 |
| 150 | 28.5957 | 14.8 | 57.5 | 57.7 | 21.336 |
| 200 | 28.6794 | 14.6 | 59.4 | 59.9 | 22.846 |
| 250 | 28.7659 | 14.4 | 60.3 | 61.0 | 23.656 |
| 300 | 28.8523 | 14.3 | 60.6 | 61.7 | 24.143 |
| 350 | 28.9407 | 14.1 | 60.7 | 62.1 | 24.461 |
| 400 | 29.0280 | 14.0 | 60.5 | 62.4 | 24.684 |
| 450 | 29.1163 | 13.8 | 60.2 | 62.5 | 24.849 |
| 500 | 29.2037 | 13.7 | 59.8 | 62.7 | 24.977 |
| 600 | 29.3776 | 13.5 | 58.8 | 62.9 | 25.160 |
| 700 | 29.5487 | 13.3 | 57.5 | 63.0 | 25.286 |
| 800 | 29.7170 | 13.2 | 55.9 | 63.0 | 25.376 |
| 900 | 29.8807 | 13.1 | 54.2 | none | 25.442 |
| 1000 | 30.0408 | 13.0 | 52.3 | none | 25.489 |

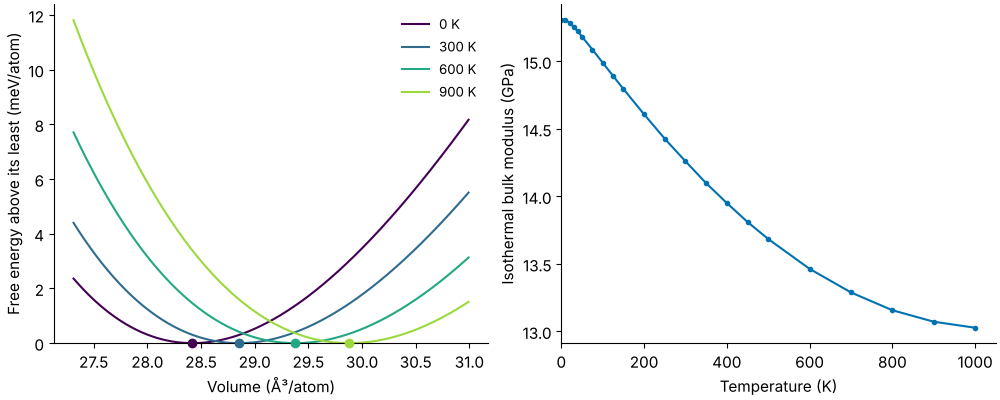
The fitted quasi-harmonic free energy of ordering F2-53 against volume, each curve measured from its own lowest value, with a dot on each minimum that lies inside the range (left). The bulk modulus is the curvature at the minimum (right).

#### Error bars

The first-order calculation was repeated with a supercell of 672 atoms, a mesh of 8×6×6 and strains of ±1.0%. Its lowest mode is 0.14 THz. At 300 K the two runs give the following.

| Run | α along a (10⁻⁶/K) | along b | along c | α volume | γ = αBV/Cv | Static B (GPa) | Cp (J/(K mol of atoms)) | Entropy (J/(K mol of atoms)) |
| --- | --- | --- | --- | --- | --- | --- | --- | --- |
| Main | 26.09 | 14.28 | 22.17 | 61.69 | 0.68 | 15.42 | 24.18 | 41.00 |
| Repeated | 26.25 | 14.13 | 22.15 | 61.73 | 0.68 | 15.45 | 24.18 | 41.00 |

The fit over volume was repeated without an outer volume.

| Fit | B (GPa) | α volume (10⁻⁶/K) |
| --- | --- | --- |
| All volumes | 14.26 | 60.64 |
| Without the smallest | 14.37 | 60.56 |
| Without the largest | 14.03 | 62.15 |

The potential was tested against r²SCAN+rVV10 (with parallel spins, and U = 2.20 eV on Cr, from the calculation of U) in a cell of 28 atoms of ordering F2-53, at rest and with every atom moved at random by about 0.06 Å along each axis, one way and then the opposite way. The part of the forces that changes sign is harmonic, and the part that keeps its sign is anharmonic.

| Part | DFT's rms force (eV/Å) | The potential's over DFT's, by least squares | Rms miss |
| --- | --- | --- | --- |
| Harmonic | 0.5066 | 0.96 | 7% |
| Anharmonic | 0.1067 | 0.95 | 23% |

DFT's energies can be held against its forces F, which give the energy's slope −Σ F·u along the displacements u.

| Point | Free energy (eV) | Slope (eV) |
| --- | --- | --- |
| At rest | −428.2664 | 0.0044 |
| Moved one way | −427.4020 | 1.7479 |
| Moved the opposite way | −427.6583 | −1.7288 |

The two moved cells' energies differ by 0.256 eV. By Simpson's rule, which weighs the slopes by 4/3, 1/3 and 1/3, they should differ by 0.012 eV. So a run probably ended in another electronic state, or hadn't settled.

Scaling each set of constants to match DFT gives a further row. The expansion goes as the cubic constants over the square of the harmonic ones, γ as their plain ratio, B as the harmonic ones, and the entropy as −1.5R times their logarithm.

| Value | Source | Arithmetic | Change |
| --- | --- | --- | --- |
| Volume expansion, first order (10⁻⁶/K) | supercell, mesh and strain | 61.73 − 61.69 | 0.04 |
| Volume expansion, first order (10⁻⁶/K) | the two theories | 60.64 − 61.69 | −1.05 |
| Volume expansion, first order (10⁻⁶/K) | the potential against DFT | 61.69 × (0.96²/0.95 − 1) | −1.84 |
| Volume expansion, quasi-harmonic over volume (10⁻⁶/K) | the two theories | 61.69 − 60.64 | 1.05 |
| Volume expansion, quasi-harmonic over volume (10⁻⁶/K) | the fit's range | 62.15 − 60.64 | 1.51 |
| Volume expansion, quasi-harmonic over volume (10⁻⁶/K) | the potential against DFT | 60.64 × (0.96²/0.95 − 1) | −1.81 |
| Grüneisen parameter, αBV/Cv | supercell, mesh and strain | 0.68 − 0.68 | 0.00 |
| Grüneisen parameter, αBV/Cv | the two theories | −1.05 × 0.0110, which is BV/Cv in 10⁶ K | −0.01 |
| Grüneisen parameter, αBV/Cv | the potential against DFT | 0.68 × (0.96/0.95 − 1) | 0.01 |
| Cp (J/(K mol of atoms)) | supercell, mesh and strain | 24.18 − 24.18 | 0.00 |
| Cp (J/(K mol of atoms)) | the expansion's bar | 2 × 2.12/61.69 × 0.32, which is Cp − Cv | 0.02 |
| Vibrational entropy (J/(K mol of atoms)) | supercell, mesh and strain | 41.00 − 41.00 | 0.00 |
| Vibrational entropy (J/(K mol of atoms)) | the potential against DFT | 1.5R × ln 0.96 | −0.51 |
| Static bulk modulus (GPa) | supercell, mesh and strain | 15.45 − 15.42 | 0.03 |
| Static bulk modulus (GPa) | the potential against DFT | 15.42 × (1/0.96 − 1) | 0.64 |
| Bulk modulus, quasi-harmonic over volume (GPa) | the fit's range | 14.03 − 14.26 | −0.23 |
| Bulk modulus, quasi-harmonic over volume (GPa) | the potential against DFT | 14.26 × (1/0.96 − 1) | 0.59 |

A value's bar is the root of the sum of the squares of its changes, and at least one in the last place that is printed.

### Ordering F2-4

The ordering (P-1, 28 atoms) was taken from DFT and relaxed again in the learned potential, since phonons need a structure at rest in the forces that are used. Its volume went from 28.330 to 27.787 Å³ per atom, a change of −1.9%, and the furthest that an atom moved within the cell was 0.053 Å. The conventional cell is then a = 7.425, b = 10.028 and c = 11.542 Å, with α = 65.4°, β = 84.7° and γ = 87.5°.

The force constants come from moving each of the 28 atoms of the primitive cell by ±0.02 Å along three axes, in a supercell of 1456 atoms whose shortest repeat is 36.2 Å. On a mesh of 10×8×8 wave vectors, which avoids Γ, the frequencies reach 8.94 THz and average 4.04 THz. The lowest is 0.11 THz, so none is imaginary.

The mesh's modes are spread as follows, per atom of the crystal. Each mode is divided among the elements by their shares of its kinetic energy.

| Frequency (THz) | All | Cr | Cu | Zn | Br | I |
| --- | --- | --- | --- | --- | --- | --- |
| 0.00 to 0.30 | 0.0023 | 0.0002 | 0.0001 | 0.0001 | 0.0013 | 0.0005 |
| 0.30 to 0.60 | 0.0184 | 0.0016 | 0.0011 | 0.0010 | 0.0103 | 0.0044 |
| 0.60 to 0.89 | 0.0607 | 0.0050 | 0.0037 | 0.0030 | 0.0337 | 0.0154 |
| 0.89 to 1.19 | 0.1110 | 0.0077 | 0.0053 | 0.0065 | 0.0620 | 0.0295 |
| 1.19 to 1.49 | 0.1396 | 0.0068 | 0.0068 | 0.0111 | 0.0774 | 0.0376 |
| 1.49 to 1.79 | 0.1700 | 0.0060 | 0.0104 | 0.0136 | 0.0928 | 0.0472 |
| 1.79 to 2.09 | 0.1753 | 0.0051 | 0.0143 | 0.0175 | 0.1002 | 0.0383 |
| 2.09 to 2.38 | 0.1679 | 0.0050 | 0.0266 | 0.0134 | 0.1028 | 0.0201 |
| 2.38 to 2.68 | 0.1927 | 0.0058 | 0.0213 | 0.0090 | 0.1287 | 0.0280 |
| 2.68 to 2.98 | 0.1988 | 0.0064 | 0.0088 | 0.0088 | 0.1417 | 0.0331 |
| 2.98 to 3.28 | 0.1666 | 0.0081 | 0.0054 | 0.0080 | 0.1112 | 0.0340 |
| 3.28 to 3.58 | 0.1782 | 0.0084 | 0.0045 | 0.0088 | 0.1005 | 0.0559 |
| 3.58 to 3.87 | 0.0969 | 0.0070 | 0.0007 | 0.0008 | 0.0690 | 0.0194 |
| 3.87 to 4.17 | 0.0872 | 0.0036 | 0.0010 | 0.0012 | 0.0684 | 0.0130 |
| 4.17 to 4.47 | 0.1406 | 0.0017 | 0.0031 | 0.0011 | 0.1107 | 0.0241 |
| 4.47 to 4.77 | 0.0936 | 0.0007 | 0.0001 | 0.0006 | 0.0898 | 0.0025 |
| 4.77 to 5.07 | 0.0357 | 0.0001 | 0.0000 | 0.0018 | 0.0317 | 0.0021 |
| 5.07 to 5.36 | 0.1429 | 0.0021 | 0.0003 | 0.0121 | 0.1264 | 0.0019 |
| 5.36 to 5.66 | 0.0676 | 0.0006 | 0.0006 | 0.0132 | 0.0530 | 0.0003 |
| 5.66 to 5.96 | 0.1109 | 0.0013 | 0.0483 | 0.0026 | 0.0504 | 0.0084 |
| 6.26 to 6.56 | 0.0368 | 0.0028 | 0.0215 | 0.0003 | 0.0101 | 0.0021 |
| 6.56 to 6.86 | 0.0703 | 0.0073 | 0.0240 | 0.0137 | 0.0232 | 0.0021 |
| 6.86 to 7.15 | 0.0714 | 0.0304 | 0.0018 | 0.0179 | 0.0192 | 0.0022 |
| 7.15 to 7.45 | 0.1123 | 0.0621 | 0.0027 | 0.0178 | 0.0259 | 0.0038 |
| 7.45 to 7.75 | 0.0746 | 0.0425 | 0.0008 | 0.0122 | 0.0171 | 0.0020 |
| 7.75 to 8.05 | 0.0377 | 0.0210 | 0.0002 | 0.0069 | 0.0093 | 0.0003 |
| 8.05 to 8.35 | 0.0791 | 0.0523 | 0.0002 | 0.0097 | 0.0168 | 0.0001 |
| 8.35 to 8.64 | 0.1097 | 0.0868 | 0.0006 | 0.0012 | 0.0207 | 0.0004 |
| 8.64 to 8.94 | 0.0509 | 0.0401 | 0.0002 | 0.0004 | 0.0101 | 0.0001 |

#### Heat capacity and entropy

With x = hν/kT, a mode adds k·x²eˣ/(eˣ − 1)² to the heat capacity, k[x/(eˣ − 1) − ln(1 − e⁻ˣ)] to the entropy, and hν/2 + kT ln(1 − e⁻ˣ) to the free energy. These are averaged over the mesh, and given per atom. The mean square frequency is 21.53 THz², which corresponds to a Debye temperature of (h/k)·√(5⟨ν²⟩/3) = 288 K.

| T (K) | Free energy (meV) | Energy (meV) | Entropy (k) | Cv (k) | Cv (J/(g K)) |
| --- | --- | --- | --- | --- | --- |
| 0 | 25.08 | 25.08 | 0.0000 | 0.0000 | 0.0000 |
| 30 | 24.80 | 25.71 | 0.3536 | 0.6860 | 0.0709 |
| 40 | 24.39 | 26.44 | 0.5959 | 1.0077 | 0.1042 |
| 50 | 23.77 | 27.44 | 0.8518 | 1.2885 | 0.1332 |
| 75 | 21.24 | 30.83 | 1.4825 | 1.8222 | 0.1884 |
| 100 | 17.42 | 35.15 | 2.0581 | 2.1713 | 0.2245 |
| 125 | 12.42 | 40.09 | 2.5688 | 2.3984 | 0.2480 |
| 150 | 6.39 | 45.43 | 3.0203 | 2.5491 | 0.2635 |
| 200 | −8.32 | 56.84 | 3.7806 | 2.7245 | 0.2817 |
| 250 | −25.98 | 68.80 | 4.3994 | 2.8163 | 0.2912 |
| 300 | −46.09 | 81.05 | 4.9180 | 2.8695 | 0.2967 |
| 350 | −68.26 | 93.49 | 5.3630 | 2.9028 | 0.3001 |
| 400 | −92.22 | 106.05 | 5.7522 | 2.9249 | 0.3024 |
| 450 | −117.76 | 118.69 | 6.0976 | 2.9402 | 0.3040 |
| 500 | −144.72 | 131.38 | 6.4080 | 2.9514 | 0.3051 |
| 600 | −202.33 | 156.88 | 6.9475 | 2.9660 | 0.3066 |
| 700 | −264.22 | 182.49 | 7.4055 | 2.9750 | 0.3076 |
| 800 | −329.79 | 208.15 | 7.8031 | 2.9808 | 0.3082 |
| 900 | −398.57 | 233.85 | 8.1545 | 2.9848 | 0.3086 |
| 1000 | −470.22 | 259.59 | 8.4691 | 2.9877 | 0.3089 |

#### Stiffness

The cell was strained by ±0.6% in each of the six Voigt directions, with shears as engineering strains, and its atoms were relaxed each time. x, y and z are the Cartesian axes in which the conventional cell's unit vectors are a = (1.000, 0.002, 0.000), b = (0.042, 0.999, 0.001), c = (0.092, 0.412, 0.907). Stresses are in GPa, and positive in tension.

| Strain | xx | yy | zz | yz | xz | xy | Energy (meV/atom) | Largest shift (Å) |
| --- | --- | --- | --- | --- | --- | --- | --- | --- |
| +xx | 0.127 | 0.057 | 0.083 | 0.004 | 0.013 | 0.006 | 0.070 | 0.017 |
| −xx | −0.139 | −0.062 | −0.087 | −0.004 | −0.013 | −0.007 | 0.074 | 0.017 |
| +yy | 0.058 | 0.297 | 0.063 | −0.019 | −0.013 | 0.018 | 0.158 | 0.012 |
| −yy | −0.061 | −0.313 | −0.066 | 0.020 | 0.013 | −0.018 | 0.164 | 0.012 |
| +zz | 0.082 | 0.062 | 0.202 | 0.005 | 0.009 | 0.008 | 0.109 | 0.025 |
| −zz | −0.089 | −0.066 | −0.214 | −0.006 | −0.010 | −0.009 | 0.113 | 0.025 |
| +yz | 0.003 | −0.021 | 0.006 | 0.066 | 0.014 | −0.024 | 0.037 | 0.010 |
| −yz | −0.004 | 0.019 | −0.006 | −0.067 | −0.013 | 0.025 | 0.037 | 0.011 |
| +xz | 0.012 | −0.014 | 0.007 | 0.014 | 0.078 | −0.002 | 0.043 | 0.010 |
| −xz | −0.014 | 0.013 | −0.011 | −0.014 | −0.078 | 0.002 | 0.043 | 0.010 |
| +xy | 0.006 | 0.017 | 0.009 | −0.024 | −0.002 | 0.049 | 0.028 | 0.011 |
| −xy | −0.007 | −0.018 | −0.009 | 0.024 | 0.002 | −0.048 | 0.028 | 0.011 |

Each column of the stiffness is the difference between two such stresses over 0.012. So C₁₁ = (0.127 − (−0.139))/0.012 = 22.2 GPa. Making the matrix symmetric and giving it the relaxed structure's symmetry changes no entry by more than 0.1 GPa.

| C (GPa) | xx | yy | zz | yz | xz | xy |
| --- | --- | --- | --- | --- | --- | --- |
| xx | 22.2 | 9.9 | 14.2 | 0.6 | 2.1 | 1.1 |
| yy | 9.9 | 50.8 | 10.7 | −3.3 | −2.2 | 3.0 |
| zz | 14.2 | 10.7 | 34.7 | 1.0 | 1.6 | 1.5 |
| yz | 0.6 | −3.3 | 1.0 | 11.1 | 2.3 | −4.0 |
| xz | 2.1 | −2.2 | 1.6 | 2.3 | 13.0 | −0.3 |
| xy | 1.1 | 3.0 | 1.5 | −4.0 | −0.3 | 8.1 |

Its least eigenvalue is 5.1 GPa, so it resists every strain. Its inverse is the compliance S, and one over the sum of S's upper left nine entries is the static bulk modulus under even pressure, 17.6 GPa.

#### Grüneisen parameters

The force constants were calculated again in each of the twelve strained cells. A mode with eigenvector e and angular frequency ω then has γᵢ = −⟨e|∂D/∂εᵢ|e⟩/(2ω²) = −∂ln ω/∂εᵢ, where D is the dynamical matrix, and its volume parameter is the mean of γ along x, y and z. The optical modes at Γ are these. Modes within 0.005 THz share their mean. No separate long-range electric term is added to the phonons, so the splitting of longitudinal from transverse optical modes is missing at Γ and rough near it.

| Mode | THz | Mostly | γ xx | γ yy | γ zz | γ volume |
| --- | --- | --- | --- | --- | --- | --- |
| 4 | 1.02 | Br 61% | 1.02 | 4.05 | 2.06 | 2.37 |
| 5 | 1.11 | Br 67% | 1.27 | 1.46 | 2.80 | 1.84 |
| 6 | 1.16 | Br 52% | 1.47 | 1.45 | 2.42 | 1.78 |
| 7 | 1.27 | Br 45% | 2.99 | 1.44 | 3.13 | 2.52 |
| 8 | 1.42 | I 44% | 1.30 | 1.67 | 1.14 | 1.37 |
| 9 | 1.43 | Br 56% | 0.82 | 0.87 | 1.46 | 1.05 |
| 10 | 1.54 | Br 55% | 0.37 | 0.41 | 0.73 | 0.50 |
| 11 | 1.59 | Br 67% | 0.34 | 1.69 | 1.12 | 1.05 |
| 12 | 1.66 | I 55% | 2.14 | 2.23 | 1.81 | 2.06 |
| 13 | 1.71 | Br 52% | 1.23 | 1.53 | 1.39 | 1.39 |
| 14 | 1.73 | Br 66% | 1.46 | 1.19 | 2.55 | 1.73 |
| 15 | 1.75 | Br 78% | 0.56 | 1.30 | 1.01 | 0.96 |
| 16 | 1.91 | Br 54% | 0.95 | 1.42 | 0.69 | 1.02 |
| 17 | 1.92 | Br 66% | 1.05 | 1.23 | 0.26 | 0.85 |
| 18 | 2.00 | Br 44% | 1.04 | 1.13 | 1.56 | 1.24 |
| 19 | 2.09 | Br 36% | 0.50 | 0.95 | 0.73 | 0.73 |
| 20 | 2.18 | Br 73% | 0.58 | 1.71 | 0.96 | 1.08 |
| 21 | 2.23 | Br 52% | 0.90 | 1.22 | 1.10 | 1.07 |
| 22 | 2.29 | Br 67% | 1.40 | 0.76 | 0.44 | 0.87 |
| 23 | 2.32 | Br 51% | 0.63 | 1.26 | 0.72 | 0.87 |
| 24 | 2.38 | Br 69% | 0.49 | 0.96 | 1.00 | 0.82 |
| 25 | 2.44 | Br 77% | 1.18 | 1.99 | 1.66 | 1.61 |
| 26 | 2.49 | Br 57% | 0.55 | 0.72 | 0.43 | 0.57 |
| 27 | 2.52 | Br 65% | 0.35 | 0.54 | 0.36 | 0.42 |
| 28 | 2.54 | Br 89% | 0.58 | 0.54 | 0.77 | 0.63 |
| 29 | 2.63 | Br 59% | 0.86 | 0.85 | 1.13 | 0.95 |
| 30 | 2.75 | Br 58% | 0.22 | 0.66 | 0.57 | 0.48 |
| 31 | 2.82 | Br 74% | 0.38 | 0.62 | 0.41 | 0.47 |
| 32 | 2.85 | Br 63% | 0.50 | 0.95 | 0.76 | 0.74 |
| 33 | 2.94 | Br 91% | 0.55 | 0.88 | 0.76 | 0.73 |
| 34 | 2.95 | Br 61% | 0.23 | 0.49 | 0.44 | 0.39 |
| 35 | 3.01 | Br 79% | 0.90 | 0.76 | 0.81 | 0.82 |
| 36 | 3.04 | Br 60% | 0.36 | 0.45 | 0.92 | 0.58 |
| 37 | 3.07 | Br 76% | 0.85 | 0.91 | 0.97 | 0.91 |
| 38 | 3.14 | Br 64% | 0.51 | 0.71 | 0.33 | 0.52 |
| 39 | 3.18 | Br 76% | 0.79 | 1.03 | 0.22 | 0.68 |
| 40 | 3.28 | Br 61% | 0.41 | 0.78 | 0.55 | 0.58 |
| 41 | 3.33 | Br 67% | 0.41 | 0.60 | 0.21 | 0.41 |
| 42 | 3.33 | Br 65% | 0.41 | 0.60 | 0.21 | 0.41 |
| 43 | 3.42 | Br 71% | 0.27 | 0.53 | 0.31 | 0.37 |
| 44 | 3.49 | I 87% | 0.00 | 1.93 | 0.12 | 0.68 |
| 45 | 3.70 | Br 50% | 0.53 | 0.52 | 0.46 | 0.51 |
| 46 | 3.76 | Br 77% | 0.25 | 0.55 | 0.50 | 0.43 |
| 47 | 3.77 | Br 84% | 0.29 | 0.53 | 0.62 | 0.48 |
| 48 | 3.99 | Br 76% | 0.25 | 0.59 | 0.37 | 0.40 |
| 49 | 4.10 | Br 72% | 0.21 | 0.52 | 0.25 | 0.33 |
| 50 | 4.16 | Br 92% | 0.58 | 0.19 | 0.57 | 0.45 |
| 51 | 4.18 | Br 69% | 0.38 | 0.57 | 0.35 | 0.43 |
| 52 | 4.33 | Br 62% | 0.40 | 0.49 | 0.46 | 0.45 |
| 53 | 4.42 | Br 91% | 0.37 | 0.99 | 0.65 | 0.67 |
| 54 | 4.54 | Br 95% | 0.53 | 0.72 | 0.95 | 0.74 |
| 55 | 4.58 | Br 98% | 0.29 | 0.91 | 0.42 | 0.54 |
| 56 | 4.58 | Br 97% | 0.29 | 0.91 | 0.42 | 0.54 |
| 57 | 4.81 | Br 89% | 0.39 | 0.20 | 0.52 | 0.37 |
| 58 | 5.15 | Br 64% | 0.25 | 0.53 | 1.24 | 0.67 |
| 59 | 5.21 | Br 95% | 0.29 | 0.46 | 0.53 | 0.43 |
| 60 | 5.22 | Br 97% | 0.29 | 0.46 | 0.53 | 0.43 |
| 61 | 5.25 | Br 98% | 0.35 | 0.48 | 0.45 | 0.43 |
| 62 | 5.46 | Br 65% | 0.19 | 0.39 | 1.00 | 0.53 |
| 63 | 5.59 | Br 94% | 0.74 | 1.06 | 0.49 | 0.77 |
| 64 | 5.80 | Cu 67% | −0.34 | −0.80 | 1.28 | 0.04 |
| 65 | 5.82 | Br 69% | 0.35 | 0.39 | 0.68 | 0.47 |
| 66 | 5.86 | Cu 45% | 0.09 | −0.27 | 1.13 | 0.32 |
| 67 | 6.50 | Cu 59% | 0.73 | 0.87 | 0.11 | 0.57 |
| 68 | 6.58 | Cu 65% | 0.73 | 0.72 | 0.07 | 0.51 |
| 69 | 6.66 | Zn 40% | 0.66 | 0.32 | 0.64 | 0.54 |
| 70 | 7.03 | Cr 79% | 0.22 | 1.27 | 0.23 | 0.57 |
| 71 | 7.07 | Zn 51% | 0.80 | 0.44 | 0.42 | 0.55 |
| 72 | 7.19 | Cr 46% | 0.48 | 1.22 | 0.48 | 0.73 |
| 73 | 7.23 | Cr 49% | 0.51 | 1.04 | 0.65 | 0.73 |
| 74 | 7.27 | Cr 79% | −0.02 | 1.58 | 0.04 | 0.53 |
| 75 | 7.43 | Cr 72% | 0.19 | 0.82 | 0.30 | 0.44 |
| 76 | 7.50 | Cr 39% | 0.36 | 1.07 | 0.49 | 0.64 |
| 77 | 7.76 | Cr 49% | 0.38 | 0.89 | 0.35 | 0.54 |
| 78 | 8.06 | Cr 71% | 0.67 | 0.34 | 1.52 | 0.84 |
| 79 | 8.11 | Cr 64% | 0.48 | 0.02 | 0.47 | 0.32 |
| 80 | 8.27 | Cr 73% | 0.34 | 0.01 | 0.28 | 0.21 |
| 81 | 8.50 | Cr 83% | 0.12 | 1.04 | 0.02 | 0.39 |
| 82 | 8.52 | Cr 77% | 0.23 | 0.53 | 0.43 | 0.40 |
| 83 | 8.54 | Cr 80% | 0.23 | 0.49 | 0.44 | 0.39 |
| 84 | 8.86 | Cr 80% | 0.09 | 0.80 | 0.16 | 0.35 |

Over the whole mesh, with the branches numbered by frequency at each wave vector:

| Branch | Range (THz) | Mean γ | Its standard deviation | Heat capacity at 300 K (k) | Mostly |
| --- | --- | --- | --- | --- | --- |
| 1 | 0.11 to 0.97 | 2.19 | 0.58 | 0.999 | Br 55% |
| 2 | 0.16 to 1.05 | 2.26 | 0.49 | 0.999 | Br 56% |
| 3 | 0.24 to 1.10 | 2.36 | 0.54 | 0.998 | Br 56% |
| 4 | 0.80 to 1.14 | 2.27 | 0.42 | 0.998 | Br 58% |
| 5 | 0.93 to 1.30 | 2.06 | 0.30 | 0.997 | Br 54% |
| 6 | 1.03 to 1.32 | 2.05 | 0.38 | 0.997 | Br 54% |
| 7 | 1.14 to 1.45 | 1.91 | 0.35 | 0.996 | Br 54% |
| 8 | 1.29 to 1.49 | 1.47 | 0.31 | 0.996 | Br 57% |
| 9 | 1.35 to 1.55 | 1.44 | 0.33 | 0.996 | Br 57% |
| 10 | 1.40 to 1.60 | 1.44 | 0.33 | 0.995 | Br 56% |
| 11 | 1.52 to 1.66 | 1.34 | 0.27 | 0.995 | Br 53% |
| 12 | 1.59 to 1.71 | 1.35 | 0.31 | 0.994 | Br 52% |
| 13 | 1.64 to 1.77 | 1.22 | 0.28 | 0.994 | Br 54% |
| 14 | 1.69 to 1.83 | 1.14 | 0.26 | 0.993 | Br 57% |
| 15 | 1.75 to 1.88 | 1.11 | 0.22 | 0.993 | Br 58% |
| 16 | 1.80 to 1.94 | 1.07 | 0.25 | 0.993 | Br 57% |
| 17 | 1.86 to 1.98 | 1.08 | 0.24 | 0.992 | Br 56% |
| 18 | 1.92 to 2.03 | 1.17 | 0.23 | 0.992 | Br 57% |
| 19 | 1.98 to 2.12 | 0.99 | 0.27 | 0.991 | Br 57% |
| 20 | 2.01 to 2.19 | 0.90 | 0.19 | 0.990 | Br 62% |
| 21 | 2.12 to 2.28 | 0.99 | 0.16 | 0.990 | Br 66% |
| 22 | 2.22 to 2.33 | 0.90 | 0.14 | 0.989 | Br 59% |
| 23 | 2.25 to 2.37 | 0.89 | 0.15 | 0.989 | Br 57% |
| 24 | 2.33 to 2.45 | 0.83 | 0.13 | 0.988 | Br 68% |
| 25 | 2.37 to 2.50 | 0.75 | 0.18 | 0.987 | Br 67% |
| 26 | 2.40 to 2.55 | 0.79 | 0.20 | 0.987 | Br 66% |
| 27 | 2.49 to 2.60 | 0.74 | 0.17 | 0.986 | Br 69% |
| 28 | 2.54 to 2.67 | 0.74 | 0.15 | 0.986 | Br 64% |
| 29 | 2.60 to 2.72 | 0.65 | 0.16 | 0.985 | Br 66% |
| 30 | 2.65 to 2.77 | 0.70 | 0.19 | 0.985 | Br 71% |
| 31 | 2.69 to 2.83 | 0.72 | 0.15 | 0.984 | Br 73% |
| 32 | 2.74 to 2.88 | 0.72 | 0.11 | 0.983 | Br 73% |
| 33 | 2.79 to 2.95 | 0.64 | 0.12 | 0.983 | Br 71% |
| 34 | 2.86 to 2.99 | 0.65 | 0.10 | 0.982 | Br 69% |
| 35 | 2.89 to 3.05 | 0.67 | 0.10 | 0.981 | Br 70% |
| 36 | 2.98 to 3.10 | 0.58 | 0.11 | 0.981 | Br 65% |
| 37 | 3.02 to 3.14 | 0.51 | 0.13 | 0.980 | Br 66% |
| 38 | 3.08 to 3.23 | 0.48 | 0.10 | 0.979 | Br 66% |
| 39 | 3.13 to 3.29 | 0.56 | 0.11 | 0.978 | Br 68% |
| 40 | 3.19 to 3.38 | 0.49 | 0.09 | 0.977 | Br 69% |
| 41 | 3.31 to 3.41 | 0.53 | 0.09 | 0.976 | Br 65% |
| 42 | 3.35 to 3.46 | 0.61 | 0.09 | 0.976 | Br 63% |
| 43 | 3.42 to 3.50 | 0.43 | 0.10 | 0.975 | Br 61% |
| 44 | 3.49 to 3.53 | 0.63 | 0.06 | 0.974 | I 68% |
| 45 | 3.51 to 3.70 | 0.51 | 0.04 | 0.973 | Br 69% |
| 46 | 3.70 to 3.78 | 0.46 | 0.04 | 0.971 | Br 67% |
| 47 | 3.75 to 3.83 | 0.53 | 0.07 | 0.970 | Br 77% |
| 48 | 3.93 to 4.00 | 0.39 | 0.03 | 0.967 | Br 80% |
| 49 | 4.09 to 4.18 | 0.36 | 0.05 | 0.964 | Br 75% |
| 50 | 4.13 to 4.24 | 0.39 | 0.06 | 0.964 | Br 77% |
| 51 | 4.19 to 4.27 | 0.36 | 0.05 | 0.963 | Br 70% |
| 52 | 4.25 to 4.33 | 0.45 | 0.03 | 0.961 | Br 66% |
| 53 | 4.40 to 4.45 | 0.68 | 0.08 | 0.959 | Br 96% |
| 54 | 4.44 to 4.53 | 0.65 | 0.10 | 0.958 | Br 96% |
| 55 | 4.54 to 4.58 | 0.64 | 0.02 | 0.957 | Br 95% |
| 56 | 4.58 to 4.61 | 0.50 | 0.08 | 0.956 | Br 97% |
| 57 | 4.79 to 4.83 | 0.39 | 0.01 | 0.952 | Br 89% |
| 58 | 5.15 to 5.17 | 0.63 | 0.05 | 0.945 | Br 69% |
| 59 | 5.20 to 5.21 | 0.37 | 0.05 | 0.944 | Br 97% |
| 60 | 5.20 to 5.23 | 0.41 | 0.06 | 0.944 | Br 96% |
| 61 | 5.22 to 5.28 | 0.52 | 0.09 | 0.943 | Br 92% |
| 62 | 5.38 to 5.46 | 0.57 | 0.03 | 0.940 | Br 65% |
| 63 | 5.53 to 5.70 | 0.72 | 0.02 | 0.935 | Br 93% |
| 64 | 5.69 to 5.81 | 0.59 | 0.09 | 0.932 | Br 88% |
| 65 | 5.79 to 5.84 | 0.07 | 0.07 | 0.931 | Cu 64% |
| 66 | 5.83 to 5.88 | 0.09 | 0.05 | 0.930 | Cu 63% |
| 67 | 6.48 to 6.55 | 0.56 | 0.01 | 0.914 | Cu 58% |
| 68 | 6.55 to 6.60 | 0.52 | 0.01 | 0.913 | Cu 63% |
| 69 | 6.66 to 6.74 | 0.53 | 0.01 | 0.909 | Br 38% |
| 70 | 6.93 to 7.04 | 0.58 | 0.02 | 0.902 | Zn 36% |
| 71 | 7.02 to 7.11 | 0.52 | 0.03 | 0.900 | Cr 59% |
| 72 | 7.17 to 7.28 | 0.63 | 0.10 | 0.896 | Cr 59% |
| 73 | 7.22 to 7.35 | 0.57 | 0.08 | 0.895 | Cr 66% |
| 74 | 7.25 to 7.50 | 0.70 | 0.10 | 0.892 | Cr 43% |
| 75 | 7.42 to 7.53 | 0.62 | 0.12 | 0.889 | Cr 47% |
| 76 | 7.46 to 7.63 | 0.49 | 0.10 | 0.887 | Cr 65% |
| 77 | 7.63 to 7.90 | 0.53 | 0.05 | 0.880 | Cr 51% |
| 78 | 7.99 to 8.09 | 0.82 | 0.03 | 0.872 | Cr 71% |
| 79 | 8.12 to 8.19 | 0.35 | 0.03 | 0.870 | Cr 59% |
| 80 | 8.27 to 8.43 | 0.23 | 0.02 | 0.864 | Cr 74% |
| 81 | 8.41 to 8.50 | 0.39 | 0.01 | 0.861 | Cr 81% |
| 82 | 8.43 to 8.54 | 0.38 | 0.01 | 0.859 | Cr 80% |
| 83 | 8.55 to 8.71 | 0.39 | 0.02 | 0.855 | Cr 77% |
| 84 | 8.78 to 8.94 | 0.37 | 0.02 | 0.848 | Cr 79% |

#### Expansion to first order

Warming at a fixed cell builds up a thermal pressure, positive in compression, whose slope with temperature is Σ c·γᵢ/V over the modes, where c is a mode's heat capacity. Letting the cell yield turns that into α = S·Σ c·γ/V. At 300 K, Cv = 2.8695 k per atom and V = 27.787 Å³ per atom, so Cv/V = 1.4258 MPa/K.

| Direction | γ, weighted by heat capacity | Thermal pressure's slope (MPa/K) | α (10⁻⁶/K) |
| --- | --- | --- | --- |
| xx | 0.706 | 1.006 | 27.89 |
| yy | 0.921 | 1.313 | 17.24 |
| zz | 0.783 | 1.117 | 15.91 |
| yz | −0.027 | −0.038 | −4.46 |
| xz | 0.028 | 0.040 | 0.09 |
| xy | 0.037 | 0.053 | −8.54 |

The first three add up to a volume coefficient of 61.0×10⁻⁶/K, and the shears are engineering strains. The tensor's principal values are 13.7, 17.9, 29.4×10⁻⁶/K. Zero-point motion alone swells the static cell by 0.44% in volume. The heat capacity at constant pressure adds T·V·α·C·α, which is 0.0412 k per atom at 300 K.

| T (K) | γ = αBV/Cv | α along a (10⁻⁶/K) | along b | along c | α volume | Volume over the static one (%) | Cp (J/(K mol of atoms)) |
| --- | --- | --- | --- | --- | --- | --- | --- |
| 30 | 1.334 | 15.90 | 5.17 | 3.03 | 25.78 | 0.470 | 5.710 |
| 40 | 1.157 | 19.00 | 7.21 | 4.64 | 32.84 | 0.500 | 8.391 |
| 50 | 1.050 | 21.03 | 8.83 | 6.08 | 38.10 | 0.535 | 10.735 |
| 75 | 0.910 | 23.89 | 11.65 | 8.89 | 46.70 | 0.642 | 15.200 |
| 100 | 0.846 | 25.37 | 13.41 | 10.72 | 51.73 | 0.766 | 18.134 |
| 125 | 0.812 | 26.23 | 14.55 | 11.89 | 54.85 | 0.899 | 20.056 |
| 150 | 0.792 | 26.78 | 15.30 | 12.66 | 56.86 | 1.039 | 21.342 |
| 200 | 0.771 | 27.39 | 16.18 | 13.54 | 59.17 | 1.330 | 22.867 |
| 250 | 0.761 | 27.70 | 16.63 | 13.99 | 60.35 | 1.629 | 23.695 |
| 300 | 0.755 | 27.87 | 16.90 | 14.26 | 61.04 | 1.933 | 24.201 |
| 350 | 0.752 | 27.98 | 17.07 | 14.42 | 61.46 | 2.239 | 24.540 |
| 400 | 0.749 | 28.06 | 17.18 | 14.53 | 61.75 | 2.547 | 24.786 |
| 450 | 0.748 | 28.11 | 17.25 | 14.60 | 61.94 | 2.856 | 24.976 |
| 500 | 0.747 | 28.14 | 17.31 | 14.66 | 62.08 | 3.166 | 25.130 |
| 600 | 0.745 | 28.19 | 17.38 | 14.73 | 62.27 | 3.788 | 25.375 |
| 700 | 0.744 | 28.22 | 17.43 | 14.77 | 62.38 | 4.412 | 25.571 |
| 800 | 0.744 | 28.24 | 17.46 | 14.80 | 62.46 | 5.036 | 25.741 |

Under 30 K the mesh is too coarse for the few modes that count. By 900 K the strain from warming has passed 1.7% in the mean or 3% in one direction, and a theory of first order gives no value.

#### The quasi-harmonic approximation over volume

At each of these volumes the cell's shape and the atoms were relaxed in the static potential, and the phonons were calculated again. Energies are in meV per atom, the static one being measured from the static minimum.

| Change (%) | Volume (Å³/atom) | Static energy | Static pressure (GPa) | Lowest mode (THz) | Mean (THz) | Phonons' free energy at 0 K | 300 K | 600 K | 900 K | In the fit |
| --- | --- | --- | --- | --- | --- | --- | --- | --- | --- | --- |
| −3.5 | 26.815 | 2.10 | 0.731 | 0.13 | 4.125 | 25.59 | −43.97 | −198.18 | −392.38 | yes |
| −2.0 | 27.231 | 0.65 | 0.389 | 0.12 | 4.089 | 25.37 | −44.86 | −199.94 | −395.00 | yes |
| −1.0 | 27.509 | 0.16 | 0.185 | 0.12 | 4.066 | 25.22 | −45.48 | −201.15 | −396.81 | yes |
| 0.0 | 27.787 | 0.00 | 0.000 | 0.11 | 4.043 | 25.08 | −46.09 | −202.33 | −398.57 | yes |
| 1.0 | 28.065 | 0.15 | −0.168 | 0.11 | 4.022 | 24.95 | −46.67 | −203.46 | −400.27 | yes |
| 2.0 | 28.343 | 0.57 | −0.319 | 0.10 | 4.003 | 24.83 | −47.22 | −204.56 | −401.90 | yes |
| 3.5 | 28.760 | 1.66 | −0.514 | 0.09 | 3.977 | 24.67 | −48.01 | −206.10 | −404.20 | yes |
| 5.0 | 29.176 | 3.22 | −0.674 | 0.08 | 3.953 | 24.52 | −48.77 | −207.60 | −406.45 | yes |
| 7.0 | 29.732 | 5.85 | −0.836 | 0.07 | 3.933 | 24.40 | −49.46 | −208.95 | −408.46 | yes |
| 9.5 | 30.427 | 9.77 | −0.962 | 0.05 | 3.911 | 24.26 | −50.40 | −210.81 | −411.24 | yes |

The static energy is fitted by a third-order Birch–Murnaghan curve, which gives the calculated pressures within 0.02 GPa, and the phonons' free energy by a parabola, which misses it at 300 K by at most 0.092 meV per atom. Their sum F is least at the equilibrium volume. There B = V·∂²F/∂V², α = (∂s/∂V)/B with s the entropy, and Cp = Cv + T·V·B·α².

| T (K) | Volume (Å³/atom) | B (GPa) | α volume (10⁻⁶/K) | The same to first order | Cp (J/(K mol of atoms)) |
| --- | --- | --- | --- | --- | --- |
| 0 | 27.8992 | 17.5 | 0.0 | 0.0 | 0.000 |
| 50 | 27.9263 | 17.3 | 37.5 | 38.1 | 10.769 |
| 75 | 27.9561 | 17.2 | 46.0 | 46.7 | 15.232 |
| 100 | 27.9904 | 17.1 | 51.0 | 51.7 | 18.161 |
| 125 | 28.0265 | 16.9 | 54.1 | 54.8 | 20.077 |
| 150 | 28.0654 | 16.8 | 56.1 | 56.9 | 21.357 |
| 200 | 28.1466 | 16.5 | 58.5 | 59.2 | 22.867 |
| 250 | 28.2297 | 16.3 | 59.6 | 60.4 | 23.682 |
| 300 | 28.3146 | 16.0 | 60.3 | 61.0 | 24.173 |
| 350 | 28.4004 | 15.8 | 60.6 | 61.5 | 24.496 |
| 400 | 28.4862 | 15.6 | 60.7 | 61.7 | 24.725 |
| 450 | 28.5729 | 15.4 | 60.7 | 61.9 | 24.896 |
| 500 | 28.6596 | 15.2 | 60.6 | 62.1 | 25.030 |
| 600 | 28.8339 | 14.8 | 60.2 | 62.3 | 25.227 |
| 700 | 29.0064 | 14.5 | 59.4 | 62.4 | 25.367 |
| 800 | 29.1780 | 14.2 | 58.4 | 62.5 | 25.471 |
| 900 | 29.3477 | 14.0 | 57.2 | none | 25.549 |
| 1000 | 29.5139 | 13.8 | 55.8 | none | 25.607 |

#### Error bars

The first-order calculation was repeated with a supercell of 672 atoms, a mesh of 8×6×6 and strains of ±1.0%. Its lowest mode is 0.15 THz. At 300 K the two runs give the following.

| Run | α along a (10⁻⁶/K) | along b | along c | α volume | γ = αBV/Cv | Static B (GPa) | Cp (J/(K mol of atoms)) | Entropy (J/(K mol of atoms)) |
| --- | --- | --- | --- | --- | --- | --- | --- | --- |
| Main | 27.87 | 16.90 | 14.26 | 61.04 | 0.76 | 17.64 | 24.20 | 40.89 |
| Repeated | 27.76 | 16.74 | 13.95 | 60.53 | 0.75 | 17.67 | 24.20 | 40.89 |

The fit over volume was repeated without an outer volume.

| Fit | B (GPa) | α volume (10⁻⁶/K) |
| --- | --- | --- |
| All volumes | 16.04 | 60.26 |
| Without the smallest | 16.31 | 60.16 |
| Without the largest | 16.07 | 60.16 |

The potential was tested against r²SCAN+rVV10 (with parallel spins, and U = 2.20 eV on Cr, from the calculation of U) in a cell of 28 atoms of ordering F2-4, at rest and with every atom moved at random by about 0.06 Å along each axis, one way and then the opposite way. The part of the forces that changes sign is harmonic, and the part that keeps its sign is anharmonic.

| Part | DFT's rms force (eV/Å) | The potential's over DFT's, by least squares | Rms miss |
| --- | --- | --- | --- |
| Harmonic | 0.4617 | 1.02 | 8% |
| Anharmonic | 0.0965 | 1.04 | 28% |

DFT's energies can be held against its forces F, which give the energy's slope −Σ F·u along the displacements u.

| Point | Free energy (eV) | Slope (eV) |
| --- | --- | --- |
| At rest | −428.3462 | −0.0651 |
| Moved one way | −427.6474 | 1.4188 |
| Moved the opposite way | −427.6265 | −1.8434 |

The two moved cells' energies differ by −0.021 eV. By Simpson's rule, which weighs the slopes by 4/3, 1/3 and 1/3, they should differ by −0.228 eV. So a run probably ended in another electronic state, or hadn't settled.

Scaling each set of constants to match DFT gives a further row. The expansion goes as the cubic constants over the square of the harmonic ones, γ as their plain ratio, B as the harmonic ones, and the entropy as −1.5R times their logarithm.

| Value | Source | Arithmetic | Change |
| --- | --- | --- | --- |
| Volume expansion, first order (10⁻⁶/K) | supercell, mesh and strain | 60.53 − 61.04 | −0.51 |
| Volume expansion, first order (10⁻⁶/K) | the two theories | 60.26 − 61.04 | −0.78 |
| Volume expansion, first order (10⁻⁶/K) | the potential against DFT | 61.04 × (1.02²/1.04 − 1) | 0.02 |
| Volume expansion, quasi-harmonic over volume (10⁻⁶/K) | the two theories | 61.04 − 60.26 | 0.78 |
| Volume expansion, quasi-harmonic over volume (10⁻⁶/K) | the fit's range | 60.16 − 60.26 | −0.10 |
| Volume expansion, quasi-harmonic over volume (10⁻⁶/K) | the potential against DFT | 60.26 × (1.02²/1.04 − 1) | 0.02 |
| Grüneisen parameter, αBV/Cv | supercell, mesh and strain | 0.75 − 0.76 | −0.01 |
| Grüneisen parameter, αBV/Cv | the two theories | −0.78 × 0.0124, which is BV/Cv in 10⁶ K | −0.01 |
| Grüneisen parameter, αBV/Cv | the potential against DFT | 0.76 × (1.02/1.04 − 1) | −0.01 |
| Cp (J/(K mol of atoms)) | supercell, mesh and strain | 24.20 − 24.20 | 0.00 |
| Cp (J/(K mol of atoms)) | the expansion's bar | 2 × 0.93/61.04 × 0.34, which is Cp − Cv | 0.01 |
| Vibrational entropy (J/(K mol of atoms)) | supercell, mesh and strain | 40.89 − 40.89 | 0.00 |
| Vibrational entropy (J/(K mol of atoms)) | the potential against DFT | 1.5R × ln 1.02 | 0.25 |
| Static bulk modulus (GPa) | supercell, mesh and strain | 17.67 − 17.64 | 0.03 |
| Static bulk modulus (GPa) | the potential against DFT | 17.64 × (1/1.02 − 1) | −0.35 |
| Bulk modulus, quasi-harmonic over volume (GPa) | the fit's range | 16.31 − 16.04 | 0.27 |
| Bulk modulus, quasi-harmonic over volume (GPa) | the potential against DFT | 16.04 × (1/1.02 − 1) | −0.31 |

A value's bar is the root of the sum of the squares of its changes, and at least one in the last place that is printed.

### Ordering F2-1

The ordering (P-1, 28 atoms) was taken from DFT and relaxed again in the learned potential, since phonons need a structure at rest in the forces that are used. Its volume went from 28.519 to 28.004 Å³ per atom, a change of −1.8%, and the furthest that an atom moved within the cell was 0.041 Å. The conventional cell is then a = 7.527, b = 9.935 and c = 11.583 Å, with α = 65.3°, β = 85.3° and γ = 86.4°.

The force constants come from moving each of the 28 atoms of the primitive cell by ±0.02 Å along three axes, in a supercell of 1456 atoms whose shortest repeat is 36.5 Å. On a mesh of 10×8×8 wave vectors, which avoids Γ, the frequencies reach 8.96 THz and average 4.05 THz. The lowest is 0.11 THz, so none is imaginary.

The mesh's modes are spread as follows, per atom of the crystal. Each mode is divided among the elements by their shares of its kinetic energy.

| Frequency (THz) | All | Cr | Cu | Zn | Br | I |
| --- | --- | --- | --- | --- | --- | --- |
| 0.00 to 0.30 | 0.0031 | 0.0003 | 0.0002 | 0.0002 | 0.0018 | 0.0007 |
| 0.30 to 0.60 | 0.0237 | 0.0020 | 0.0014 | 0.0012 | 0.0128 | 0.0062 |
| 0.60 to 0.90 | 0.0698 | 0.0055 | 0.0042 | 0.0032 | 0.0360 | 0.0210 |
| 0.90 to 1.20 | 0.1008 | 0.0071 | 0.0045 | 0.0069 | 0.0553 | 0.0270 |
| 1.20 to 1.49 | 0.1388 | 0.0066 | 0.0068 | 0.0120 | 0.0784 | 0.0349 |
| 1.49 to 1.79 | 0.1882 | 0.0059 | 0.0102 | 0.0128 | 0.0881 | 0.0711 |
| 1.79 to 2.09 | 0.1482 | 0.0049 | 0.0096 | 0.0151 | 0.0884 | 0.0302 |
| 2.09 to 2.39 | 0.1846 | 0.0060 | 0.0286 | 0.0159 | 0.1120 | 0.0220 |
| 2.39 to 2.69 | 0.1782 | 0.0062 | 0.0226 | 0.0090 | 0.1159 | 0.0244 |
| 2.69 to 2.99 | 0.1974 | 0.0070 | 0.0113 | 0.0107 | 0.1409 | 0.0276 |
| 2.99 to 3.29 | 0.1533 | 0.0069 | 0.0050 | 0.0058 | 0.1030 | 0.0327 |
| 3.29 to 3.59 | 0.1423 | 0.0074 | 0.0035 | 0.0058 | 0.0990 | 0.0266 |
| 3.59 to 3.88 | 0.1235 | 0.0081 | 0.0007 | 0.0023 | 0.0938 | 0.0186 |
| 3.88 to 4.18 | 0.0715 | 0.0020 | 0.0001 | 0.0007 | 0.0584 | 0.0104 |
| 4.18 to 4.48 | 0.2196 | 0.0029 | 0.0020 | 0.0026 | 0.1722 | 0.0399 |
| 4.48 to 4.78 | 0.0568 | 0.0002 | 0.0001 | 0.0008 | 0.0538 | 0.0019 |
| 4.78 to 5.08 | 0.0714 | 0.0009 | 0.0000 | 0.0000 | 0.0625 | 0.0080 |
| 5.08 to 5.38 | 0.1071 | 0.0020 | 0.0007 | 0.0147 | 0.0895 | 0.0004 |
| 5.38 to 5.68 | 0.1400 | 0.0012 | 0.0465 | 0.0140 | 0.0697 | 0.0085 |
| 5.68 to 5.98 | 0.0386 | 0.0002 | 0.0019 | 0.0010 | 0.0352 | 0.0004 |
| 6.27 to 6.57 | 0.0414 | 0.0022 | 0.0229 | 0.0031 | 0.0098 | 0.0035 |
| 6.57 to 6.87 | 0.0881 | 0.0048 | 0.0274 | 0.0232 | 0.0291 | 0.0037 |
| 6.87 to 7.17 | 0.0507 | 0.0290 | 0.0010 | 0.0074 | 0.0114 | 0.0019 |
| 7.17 to 7.47 | 0.0920 | 0.0530 | 0.0009 | 0.0131 | 0.0231 | 0.0019 |
| 7.47 to 7.77 | 0.0702 | 0.0369 | 0.0004 | 0.0137 | 0.0174 | 0.0018 |
| 7.77 to 8.07 | 0.0506 | 0.0299 | 0.0002 | 0.0090 | 0.0112 | 0.0004 |
| 8.07 to 8.37 | 0.1326 | 0.0965 | 0.0012 | 0.0086 | 0.0242 | 0.0020 |
| 8.37 to 8.66 | 0.0663 | 0.0535 | 0.0002 | 0.0009 | 0.0113 | 0.0005 |
| 8.66 to 8.96 | 0.0511 | 0.0397 | 0.0001 | 0.0009 | 0.0102 | 0.0001 |

#### Heat capacity and entropy

With x = hν/kT, a mode adds k·x²eˣ/(eˣ − 1)² to the heat capacity, k[x/(eˣ − 1) − ln(1 − e⁻ˣ)] to the entropy, and hν/2 + kT ln(1 − e⁻ˣ) to the free energy. These are averaged over the mesh, and given per atom. The mean square frequency is 21.58 THz², which corresponds to a Debye temperature of (h/k)·√(5⟨ν²⟩/3) = 288 K.

| T (K) | Free energy (meV) | Energy (meV) | Entropy (k) | Cv (k) | Cv (J/(g K)) |
| --- | --- | --- | --- | --- | --- |
| 0 | 25.10 | 25.10 | 0.0000 | 0.0000 | 0.0000 |
| 30 | 24.80 | 25.74 | 0.3625 | 0.6867 | 0.0710 |
| 40 | 24.39 | 26.47 | 0.6045 | 1.0057 | 0.1040 |
| 50 | 23.76 | 27.46 | 0.8598 | 1.2860 | 0.1329 |
| 75 | 21.22 | 30.85 | 1.4897 | 1.8204 | 0.1882 |
| 100 | 17.38 | 35.17 | 2.0649 | 2.1701 | 0.2243 |
| 125 | 12.37 | 40.11 | 2.5753 | 2.3975 | 0.2479 |
| 150 | 6.32 | 45.45 | 3.0267 | 2.5484 | 0.2635 |
| 200 | −8.42 | 56.85 | 3.7868 | 2.7240 | 0.2816 |
| 250 | −26.11 | 68.80 | 4.4055 | 2.8160 | 0.2911 |
| 300 | −46.24 | 81.06 | 4.9241 | 2.8693 | 0.2966 |
| 350 | −68.43 | 93.50 | 5.3690 | 2.9026 | 0.3001 |
| 400 | −92.42 | 106.06 | 5.7582 | 2.9247 | 0.3024 |
| 450 | −117.99 | 118.69 | 6.1036 | 2.9401 | 0.3040 |
| 500 | −144.97 | 131.39 | 6.4140 | 2.9513 | 0.3051 |
| 600 | −202.63 | 156.89 | 6.9535 | 2.9660 | 0.3066 |
| 700 | −264.58 | 182.49 | 7.4114 | 2.9749 | 0.3075 |
| 800 | −330.19 | 208.15 | 7.8090 | 2.9807 | 0.3082 |
| 900 | −399.03 | 233.86 | 8.1604 | 2.9848 | 0.3086 |
| 1000 | −470.73 | 259.59 | 8.4750 | 2.9876 | 0.3089 |

#### Stiffness

The cell was strained by ±0.6% in each of the six Voigt directions, with shears as engineering strains, and its atoms were relaxed each time. x, y and z are the Cartesian axes in which the conventional cell's unit vectors are a = (1.000, 0.000, 0.000), b = (0.062, 0.998, 0.000), c = (0.081, 0.413, 0.907). Stresses are in GPa, and positive in tension.

| Strain | xx | yy | zz | yz | xz | xy | Energy (meV/atom) | Largest shift (Å) |
| --- | --- | --- | --- | --- | --- | --- | --- | --- |
| +xx | 0.108 | 0.071 | 0.063 | 0.003 | 0.016 | −0.003 | 0.058 | 0.020 |
| −xx | −0.117 | −0.075 | −0.066 | −0.004 | −0.017 | 0.003 | 0.063 | 0.020 |
| +yy | 0.072 | 0.274 | 0.074 | −0.022 | −0.019 | 0.029 | 0.145 | 0.012 |
| −yy | −0.075 | −0.288 | −0.077 | 0.023 | 0.020 | −0.029 | 0.150 | 0.012 |
| +zz | 0.062 | 0.073 | 0.185 | 0.015 | 0.016 | 0.005 | 0.101 | 0.022 |
| −zz | −0.068 | −0.077 | −0.197 | −0.017 | −0.020 | −0.006 | 0.104 | 0.021 |
| +yz | 0.003 | −0.023 | 0.016 | 0.067 | 0.013 | −0.025 | 0.038 | 0.011 |
| −yz | −0.004 | 0.021 | −0.016 | −0.068 | −0.012 | 0.025 | 0.038 | 0.011 |
| +xz | 0.016 | −0.020 | 0.016 | 0.013 | 0.064 | −0.002 | 0.036 | 0.011 |
| −xz | −0.017 | 0.019 | −0.019 | −0.013 | −0.064 | 0.002 | 0.036 | 0.011 |
| +xy | −0.003 | 0.028 | 0.005 | −0.025 | −0.001 | 0.055 | 0.031 | 0.010 |
| −xy | 0.002 | −0.029 | −0.006 | 0.025 | 0.002 | −0.054 | 0.031 | 0.010 |

Each column of the stiffness is the difference between two such stresses over 0.012. So C₁₁ = (0.108 − (−0.117))/0.012 = 18.8 GPa. Making the matrix symmetric and giving it the relaxed structure's symmetry changes no entry by more than 0.1 GPa.

| C (GPa) | xx | yy | zz | yz | xz | xy |
| --- | --- | --- | --- | --- | --- | --- |
| xx | 18.8 | 12.2 | 10.8 | 0.6 | 2.8 | −0.5 |
| yy | 12.2 | 46.8 | 12.5 | −3.7 | −3.3 | 4.8 |
| zz | 10.8 | 12.5 | 31.8 | 2.7 | 3.0 | 0.9 |
| yz | 0.6 | −3.7 | 2.7 | 11.3 | 2.1 | −4.2 |
| xz | 2.8 | −3.3 | 3.0 | 2.1 | 10.7 | −0.3 |
| xy | −0.5 | 4.8 | 0.9 | −4.2 | −0.3 | 9.0 |

Its least eigenvalue is 5.1 GPa, so it resists every strain. Its inverse is the compliance S, and one over the sum of S's upper left nine entries is the static bulk modulus under even pressure, 15.6 GPa.

#### Grüneisen parameters

The force constants were calculated again in each of the twelve strained cells. A mode with eigenvector e and angular frequency ω then has γᵢ = −⟨e|∂D/∂εᵢ|e⟩/(2ω²) = −∂ln ω/∂εᵢ, where D is the dynamical matrix, and its volume parameter is the mean of γ along x, y and z. The optical modes at Γ are these. Modes within 0.005 THz share their mean. No separate long-range electric term is added to the phonons, so the splitting of longitudinal from transverse optical modes is missing at Γ and rough near it.

| Mode | THz | Mostly | γ xx | γ yy | γ zz | γ volume |
| --- | --- | --- | --- | --- | --- | --- |
| 4 | 1.04 | Br 66% | 1.88 | 3.11 | 2.16 | 2.38 |
| 5 | 1.08 | I 42% | 1.21 | 1.13 | 3.21 | 1.85 |
| 6 | 1.15 | Br 58% | 1.39 | 1.57 | 2.16 | 1.71 |
| 7 | 1.30 | Br 62% | 1.82 | 1.04 | 2.76 | 1.87 |
| 8 | 1.34 | Br 56% | 0.85 | 0.91 | 1.46 | 1.07 |
| 9 | 1.49 | Br 53% | 0.85 | 1.89 | 1.13 | 1.29 |
| 10 | 1.54 | I 46% | 0.62 | 0.86 | 1.69 | 1.06 |
| 11 | 1.55 | I 79% | 1.58 | 1.13 | 1.64 | 1.45 |
| 12 | 1.59 | Br 54% | 1.21 | 0.69 | 1.16 | 1.02 |
| 13 | 1.65 | Br 64% | 0.82 | 1.79 | 0.92 | 1.18 |
| 14 | 1.68 | Br 57% | 1.34 | 2.27 | 1.01 | 1.54 |
| 15 | 1.69 | Br 47% | 1.26 | 1.50 | 1.55 | 1.44 |
| 16 | 1.88 | Br 58% | 0.85 | 1.33 | 0.31 | 0.83 |
| 17 | 1.94 | Br 70% | 0.71 | 1.23 | 0.34 | 0.76 |
| 18 | 2.01 | Br 47% | 1.10 | 1.44 | 1.09 | 1.21 |
| 19 | 2.10 | Br 49% | 0.84 | 0.96 | 1.01 | 0.94 |
| 20 | 2.21 | Br 63% | 1.02 | 0.81 | 0.68 | 0.83 |
| 21 | 2.25 | Br 71% | 0.65 | 1.74 | 0.49 | 0.96 |
| 22 | 2.26 | Br 59% | 1.13 | 1.12 | 0.79 | 1.01 |
| 23 | 2.35 | Br 47% | 0.38 | 0.73 | 0.76 | 0.62 |
| 24 | 2.35 | Br 62% | 0.38 | 0.73 | 0.76 | 0.62 |
| 25 | 2.44 | Br 64% | 0.29 | 0.81 | 0.64 | 0.58 |
| 26 | 2.47 | Br 78% | 0.53 | 1.30 | 0.89 | 0.91 |
| 27 | 2.50 | Br 52% | 1.22 | 1.18 | 1.12 | 1.17 |
| 28 | 2.54 | Br 92% | 0.82 | 1.07 | 0.71 | 0.87 |
| 29 | 2.68 | Br 60% | 0.40 | 0.69 | 0.77 | 0.62 |
| 30 | 2.81 | Br 66% | 0.41 | 0.80 | 0.53 | 0.58 |
| 31 | 2.81 | Br 60% | 0.41 | 0.80 | 0.53 | 0.58 |
| 32 | 2.84 | Br 49% | 0.11 | 0.44 | 0.65 | 0.40 |
| 33 | 2.89 | Br 79% | 0.48 | 0.57 | 1.17 | 0.74 |
| 34 | 2.92 | Br 81% | 0.69 | 0.99 | 0.56 | 0.75 |
| 35 | 2.96 | Br 71% | −0.10 | 0.35 | 0.62 | 0.29 |
| 36 | 3.01 | Br 81% | 0.51 | 0.64 | 0.59 | 0.58 |
| 37 | 3.17 | Br 81% | 0.79 | 0.89 | 0.55 | 0.74 |
| 38 | 3.23 | Br 67% | 0.58 | 1.15 | 0.57 | 0.77 |
| 39 | 3.30 | Br 56% | 0.48 | 0.44 | 0.54 | 0.49 |
| 40 | 3.31 | Br 74% | 0.18 | 0.42 | 0.52 | 0.37 |
| 41 | 3.35 | Br 90% | 0.45 | 0.65 | 0.57 | 0.56 |
| 42 | 3.50 | I 50% | 0.22 | 0.43 | 1.20 | 0.62 |
| 43 | 3.53 | Br 75% | 0.03 | 0.11 | 0.34 | 0.16 |
| 44 | 3.66 | Br 89% | 0.36 | 0.81 | 0.21 | 0.46 |
| 45 | 3.68 | Br 63% | 0.26 | 0.72 | 0.41 | 0.46 |
| 46 | 3.73 | Br 77% | 0.16 | 0.50 | 0.61 | 0.42 |
| 47 | 3.96 | Br 72% | 0.18 | 0.93 | 0.33 | 0.48 |
| 48 | 4.12 | Br 83% | 0.19 | 0.53 | 0.30 | 0.34 |
| 49 | 4.17 | Br 96% | 0.47 | 0.24 | 0.61 | 0.44 |
| 50 | 4.20 | Br 61% | 0.14 | 0.54 | 0.59 | 0.42 |
| 51 | 4.26 | Br 90% | 0.33 | 0.80 | 0.68 | 0.60 |
| 52 | 4.31 | Br 67% | 0.17 | 0.81 | 0.51 | 0.49 |
| 53 | 4.38 | Br 92% | 0.33 | 0.88 | 0.50 | 0.57 |
| 54 | 4.41 | Br 67% | 0.27 | 0.66 | 0.60 | 0.51 |
| 55 | 4.52 | Br 92% | 0.44 | 0.59 | 1.03 | 0.68 |
| 56 | 4.62 | Br 95% | 0.20 | 1.34 | 0.35 | 0.63 |
| 57 | 4.84 | Br 87% | 0.21 | 0.82 | 0.31 | 0.45 |
| 58 | 4.96 | Br 89% | 0.21 | 0.56 | 0.21 | 0.33 |
| 59 | 5.14 | Br 95% | 0.21 | 0.73 | 0.36 | 0.43 |
| 60 | 5.20 | Br 61% | 0.30 | 0.56 | 1.20 | 0.68 |
| 61 | 5.27 | Br 95% | 0.28 | 0.62 | 0.44 | 0.45 |
| 62 | 5.51 | Br 49% | −0.04 | 0.00 | 0.83 | 0.26 |
| 63 | 5.55 | Br 66% | 0.12 | 0.31 | 0.71 | 0.38 |
| 64 | 5.60 | Cu 59% | −0.44 | −0.71 | 1.19 | 0.01 |
| 65 | 5.61 | Br 63% | 0.31 | −0.03 | 0.83 | 0.37 |
| 66 | 5.83 | Br 92% | 0.72 | 0.72 | 0.42 | 0.62 |
| 67 | 6.49 | Cu 65% | 0.30 | 1.22 | 0.13 | 0.55 |
| 68 | 6.57 | Zn 42% | 0.65 | 0.27 | 0.45 | 0.46 |
| 69 | 6.59 | Cu 68% | 0.30 | 1.03 | 0.14 | 0.49 |
| 70 | 6.93 | Zn 48% | 0.73 | 0.47 | 0.22 | 0.47 |
| 71 | 7.07 | Cr 76% | 0.19 | 1.19 | 0.28 | 0.55 |
| 72 | 7.16 | Br 38% | 0.82 | 0.76 | 0.86 | 0.81 |
| 73 | 7.23 | Cr 75% | 0.17 | 1.13 | 0.27 | 0.52 |
| 74 | 7.34 | Cr 78% | 0.15 | 0.81 | 0.25 | 0.41 |
| 75 | 7.50 | Cr 54% | 0.35 | 0.83 | 0.50 | 0.56 |
| 76 | 7.73 | Zn 40% | 0.53 | 0.80 | 0.53 | 0.62 |
| 77 | 7.97 | Cr 73% | 0.46 | 0.34 | 1.15 | 0.65 |
| 78 | 8.11 | Cr 77% | 0.06 | 1.06 | 0.21 | 0.44 |
| 79 | 8.19 | Cr 68% | 0.36 | 0.31 | 0.47 | 0.38 |
| 80 | 8.26 | Cr 67% | 0.24 | 0.53 | 0.59 | 0.46 |
| 81 | 8.27 | Cr 84% | 0.24 | 0.53 | 0.59 | 0.46 |
| 82 | 8.51 | Cr 77% | 0.15 | 0.29 | 0.13 | 0.19 |
| 83 | 8.58 | Cr 83% | 0.10 | 1.07 | 0.02 | 0.40 |
| 84 | 8.85 | Cr 80% | 0.04 | 0.84 | 0.17 | 0.35 |

Over the whole mesh, with the branches numbered by frequency at each wave vector:

| Branch | Range (THz) | Mean γ | Its standard deviation | Heat capacity at 300 K (k) | Mostly |
| --- | --- | --- | --- | --- | --- |
| 1 | 0.11 to 0.89 | 2.07 | 0.65 | 0.999 | Br 52% |
| 2 | 0.13 to 0.94 | 2.11 | 0.60 | 0.999 | Br 53% |
| 3 | 0.24 to 1.04 | 2.25 | 0.58 | 0.998 | Br 50% |
| 4 | 0.74 to 1.12 | 2.09 | 0.38 | 0.998 | Br 55% |
| 5 | 0.90 to 1.35 | 1.86 | 0.41 | 0.997 | Br 57% |
| 6 | 1.02 to 1.38 | 1.87 | 0.40 | 0.997 | Br 57% |
| 7 | 1.08 to 1.42 | 1.78 | 0.31 | 0.997 | Br 57% |
| 8 | 1.25 to 1.47 | 1.60 | 0.34 | 0.996 | Br 57% |
| 9 | 1.31 to 1.53 | 1.37 | 0.30 | 0.996 | Br 55% |
| 10 | 1.40 to 1.61 | 1.38 | 0.27 | 0.995 | Br 49% |
| 11 | 1.49 to 1.62 | 1.45 | 0.27 | 0.995 | I 53% |
| 12 | 1.54 to 1.68 | 1.40 | 0.31 | 0.995 | I 44% |
| 13 | 1.59 to 1.75 | 1.26 | 0.27 | 0.994 | Br 49% |
| 14 | 1.65 to 1.79 | 1.19 | 0.35 | 0.994 | Br 55% |
| 15 | 1.69 to 1.87 | 1.06 | 0.23 | 0.993 | Br 56% |
| 16 | 1.73 to 1.91 | 1.00 | 0.21 | 0.993 | Br 59% |
| 17 | 1.84 to 2.04 | 0.99 | 0.22 | 0.992 | Br 61% |
| 18 | 1.88 to 2.07 | 1.08 | 0.30 | 0.992 | Br 57% |
| 19 | 1.99 to 2.16 | 0.92 | 0.23 | 0.991 | Br 62% |
| 20 | 2.05 to 2.22 | 0.88 | 0.19 | 0.990 | Br 61% |
| 21 | 2.14 to 2.28 | 0.79 | 0.14 | 0.990 | Br 61% |
| 22 | 2.24 to 2.32 | 0.75 | 0.14 | 0.989 | Br 60% |
| 23 | 2.30 to 2.36 | 0.79 | 0.14 | 0.989 | Br 61% |
| 24 | 2.33 to 2.43 | 0.87 | 0.16 | 0.988 | Br 62% |
| 25 | 2.37 to 2.49 | 0.74 | 0.18 | 0.988 | Br 62% |
| 26 | 2.41 to 2.55 | 0.74 | 0.18 | 0.987 | Br 63% |
| 27 | 2.49 to 2.63 | 0.73 | 0.19 | 0.986 | Br 65% |
| 28 | 2.54 to 2.68 | 0.70 | 0.20 | 0.986 | Br 69% |
| 29 | 2.57 to 2.71 | 0.64 | 0.19 | 0.985 | Br 66% |
| 30 | 2.65 to 2.80 | 0.72 | 0.13 | 0.984 | Br 67% |
| 31 | 2.70 to 2.83 | 0.74 | 0.13 | 0.984 | Br 69% |
| 32 | 2.77 to 2.87 | 0.76 | 0.19 | 0.983 | Br 75% |
| 33 | 2.83 to 2.93 | 0.63 | 0.17 | 0.982 | Br 74% |
| 34 | 2.86 to 2.99 | 0.52 | 0.13 | 0.982 | Br 71% |
| 35 | 2.92 to 3.04 | 0.54 | 0.10 | 0.981 | Br 72% |
| 36 | 2.99 to 3.14 | 0.52 | 0.10 | 0.980 | Br 70% |
| 37 | 3.05 to 3.19 | 0.56 | 0.10 | 0.979 | Br 66% |
| 38 | 3.11 to 3.26 | 0.57 | 0.08 | 0.979 | Br 65% |
| 39 | 3.23 to 3.32 | 0.47 | 0.09 | 0.978 | Br 65% |
| 40 | 3.27 to 3.36 | 0.49 | 0.08 | 0.977 | Br 73% |
| 41 | 3.30 to 3.41 | 0.54 | 0.08 | 0.976 | Br 73% |
| 42 | 3.34 to 3.50 | 0.54 | 0.07 | 0.976 | Br 60% |
| 43 | 3.53 to 3.61 | 0.30 | 0.04 | 0.973 | Br 74% |
| 44 | 3.65 to 3.70 | 0.43 | 0.05 | 0.972 | Br 81% |
| 45 | 3.67 to 3.78 | 0.46 | 0.04 | 0.971 | Br 75% |
| 46 | 3.69 to 3.83 | 0.49 | 0.03 | 0.970 | Br 74% |
| 47 | 3.85 to 3.97 | 0.53 | 0.03 | 0.968 | Br 71% |
| 48 | 4.12 to 4.20 | 0.40 | 0.07 | 0.964 | Br 87% |
| 49 | 4.15 to 4.22 | 0.46 | 0.10 | 0.963 | Br 86% |
| 50 | 4.20 to 4.26 | 0.55 | 0.11 | 0.963 | Br 74% |
| 51 | 4.25 to 4.31 | 0.47 | 0.08 | 0.962 | Br 81% |
| 52 | 4.29 to 4.33 | 0.44 | 0.05 | 0.961 | Br 72% |
| 53 | 4.32 to 4.39 | 0.47 | 0.06 | 0.961 | Br 75% |
| 54 | 4.34 to 4.43 | 0.50 | 0.06 | 0.960 | Br 80% |
| 55 | 4.44 to 4.54 | 0.64 | 0.04 | 0.958 | Br 93% |
| 56 | 4.58 to 4.62 | 0.62 | 0.01 | 0.956 | Br 95% |
| 57 | 4.84 to 4.89 | 0.49 | 0.03 | 0.951 | Br 86% |
| 58 | 4.93 to 4.96 | 0.30 | 0.02 | 0.949 | Br 89% |
| 59 | 5.13 to 5.17 | 0.43 | 0.01 | 0.945 | Br 92% |
| 60 | 5.19 to 5.21 | 0.59 | 0.07 | 0.944 | Br 71% |
| 61 | 5.22 to 5.30 | 0.54 | 0.10 | 0.943 | Br 87% |
| 62 | 5.45 to 5.55 | 0.38 | 0.10 | 0.938 | Br 63% |
| 63 | 5.49 to 5.59 | 0.22 | 0.13 | 0.937 | Br 43% |
| 64 | 5.56 to 5.61 | 0.09 | 0.08 | 0.936 | Cu 51% |
| 65 | 5.60 to 5.71 | 0.34 | 0.18 | 0.935 | Br 61% |
| 66 | 5.68 to 5.82 | 0.56 | 0.03 | 0.932 | Br 92% |
| 67 | 6.47 to 6.52 | 0.54 | 0.01 | 0.915 | Cu 63% |
| 68 | 6.56 to 6.61 | 0.49 | 0.02 | 0.912 | Cu 44% |
| 69 | 6.59 to 6.69 | 0.46 | 0.01 | 0.911 | Br 32% |
| 70 | 6.76 to 6.93 | 0.50 | 0.02 | 0.906 | Zn 47% |
| 71 | 7.05 to 7.11 | 0.49 | 0.02 | 0.900 | Cr 79% |
| 72 | 7.16 to 7.29 | 0.64 | 0.13 | 0.896 | Cr 52% |
| 73 | 7.21 to 7.36 | 0.60 | 0.08 | 0.894 | Cr 54% |
| 74 | 7.34 to 7.52 | 0.48 | 0.09 | 0.890 | Cr 68% |
| 75 | 7.48 to 7.60 | 0.57 | 0.09 | 0.887 | Cr 52% |
| 76 | 7.59 to 7.87 | 0.56 | 0.06 | 0.881 | Cr 43% |
| 77 | 7.93 to 8.05 | 0.66 | 0.02 | 0.874 | Cr 68% |
| 78 | 8.07 to 8.16 | 0.45 | 0.02 | 0.871 | Cr 78% |
| 79 | 8.12 to 8.25 | 0.42 | 0.02 | 0.869 | Cr 73% |
| 80 | 8.22 to 8.29 | 0.42 | 0.02 | 0.866 | Cr 65% |
| 81 | 8.27 to 8.44 | 0.42 | 0.03 | 0.864 | Cr 77% |
| 82 | 8.51 to 8.59 | 0.34 | 0.10 | 0.858 | Cr 81% |
| 83 | 8.58 to 8.76 | 0.25 | 0.10 | 0.855 | Cr 78% |
| 84 | 8.78 to 8.96 | 0.37 | 0.01 | 0.848 | Cr 79% |

#### Expansion to first order

Warming at a fixed cell builds up a thermal pressure, positive in compression, whose slope with temperature is Σ c·γᵢ/V over the modes, where c is a mode's heat capacity. Letting the cell yield turns that into α = S·Σ c·γ/V. At 300 K, Cv = 2.8693 k per atom and V = 28.004 Å³ per atom, so Cv/V = 1.4146 MPa/K.

| Direction | γ, weighted by heat capacity | Thermal pressure's slope (MPa/K) | α (10⁻⁶/K) |
| --- | --- | --- | --- |
| xx | 0.626 | 0.885 | 28.48 |
| yy | 0.896 | 1.267 | 12.95 |
| zz | 0.776 | 1.097 | 21.97 |
| yz | −0.029 | −0.041 | −6.07 |
| xz | −0.060 | −0.085 | −16.45 |
| xy | 0.016 | 0.023 | −8.38 |

The first three add up to a volume coefficient of 63.4×10⁻⁶/K, and the shears are engineering strains. The tensor's principal values are 9.4, 19.8, 34.2×10⁻⁶/K. Zero-point motion alone swells the static cell by 0.43% in volume. The heat capacity at constant pressure adds T·V·α·C·α, which is 0.0409 k per atom at 300 K.

| T (K) | γ = αBV/Cv | α along a (10⁻⁶/K) | along b | along c | α volume | Volume over the static one (%) | Cp (J/(K mol of atoms)) |
| --- | --- | --- | --- | --- | --- | --- | --- |
| 30 | 1.281 | 17.99 | 2.39 | 4.39 | 27.81 | 0.470 | 5.715 |
| 40 | 1.107 | 21.29 | 3.75 | 6.24 | 35.19 | 0.502 | 8.375 |
| 50 | 1.000 | 23.29 | 4.95 | 7.88 | 40.63 | 0.540 | 10.714 |
| 75 | 0.858 | 25.77 | 7.31 | 10.98 | 49.36 | 0.654 | 15.186 |
| 100 | 0.793 | 26.88 | 8.96 | 12.96 | 54.35 | 0.784 | 18.125 |
| 125 | 0.758 | 27.47 | 10.07 | 14.21 | 57.41 | 0.924 | 20.049 |
| 150 | 0.737 | 27.82 | 10.83 | 15.03 | 59.37 | 1.070 | 21.336 |
| 200 | 0.716 | 28.19 | 11.73 | 15.96 | 61.60 | 1.373 | 22.862 |
| 250 | 0.705 | 28.37 | 12.21 | 16.44 | 62.75 | 1.684 | 23.691 |
| 300 | 0.699 | 28.47 | 12.49 | 16.72 | 63.41 | 2.000 | 24.196 |
| 350 | 0.696 | 28.54 | 12.67 | 16.89 | 63.82 | 2.318 | 24.536 |
| 400 | 0.693 | 28.58 | 12.79 | 17.01 | 64.09 | 2.638 | 24.781 |
| 450 | 0.692 | 28.60 | 12.87 | 17.09 | 64.28 | 2.959 | 24.971 |
| 500 | 0.691 | 28.62 | 12.93 | 17.14 | 64.41 | 3.280 | 25.125 |
| 600 | 0.689 | 28.65 | 13.01 | 17.22 | 64.59 | 3.926 | 25.368 |
| 700 | 0.688 | 28.67 | 13.05 | 17.27 | 64.70 | 4.572 | 25.563 |
| 800 | 0.688 | 28.68 | 13.08 | 17.30 | 64.77 | 5.219 | 25.733 |

Under 30 K the mesh is too coarse for the few modes that count. By 900 K the strain from warming has passed 1.7% in the mean or 3% in one direction, and a theory of first order gives no value.

#### The quasi-harmonic approximation over volume

At each of these volumes the cell's shape and the atoms were relaxed in the static potential, and the phonons were calculated again. Energies are in meV per atom, the static one being measured from the static minimum.

| Change (%) | Volume (Å³/atom) | Static energy | Static pressure (GPa) | Lowest mode (THz) | Mean (THz) | Phonons' free energy at 0 K | 300 K | 600 K | 900 K | In the fit |
| --- | --- | --- | --- | --- | --- | --- | --- | --- | --- | --- |
| −3.5 | 27.024 | 1.88 | 0.649 | 0.12 | 4.124 | 25.58 | −44.13 | −198.50 | −392.85 | yes |
| −2.0 | 27.444 | 0.58 | 0.344 | 0.12 | 4.089 | 25.36 | −45.05 | −200.31 | −395.55 | yes |
| −1.0 | 27.724 | 0.14 | 0.164 | 0.12 | 4.067 | 25.23 | −45.66 | −201.50 | −397.33 | yes |
| 0.0 | 28.004 | 0.00 | 0.000 | 0.11 | 4.046 | 25.10 | −46.24 | −202.63 | −399.03 | yes |
| 1.0 | 28.284 | 0.13 | −0.148 | 0.11 | 4.028 | 24.98 | −46.77 | −203.68 | −400.59 | yes |
| 2.0 | 28.564 | 0.51 | −0.282 | 0.11 | 4.011 | 24.88 | −47.28 | −204.68 | −402.09 | yes |
| 3.5 | 28.984 | 1.49 | −0.458 | 0.10 | 3.986 | 24.73 | −48.03 | −206.16 | −404.30 | yes |
| 5.0 | 29.404 | 2.89 | −0.606 | 0.10 | 3.965 | 24.60 | −48.71 | −207.49 | −406.30 | yes |
| 7.0 | 29.964 | 5.29 | −0.765 | 0.09 | 3.941 | 24.45 | −49.55 | −209.15 | −408.76 | yes |
| 9.5 | 30.664 | 8.97 | −0.911 | 0.08 | 3.922 | 24.33 | −50.25 | −210.53 | −410.83 | yes |

The static energy is fitted by a third-order Birch–Murnaghan curve, which gives the calculated pressures within 0.01 GPa, and the phonons' free energy by a parabola, which misses it at 300 K by at most 0.073 meV per atom. Their sum F is least at the equilibrium volume. There B = V·∂²F/∂V², α = (∂s/∂V)/B with s the entropy, and Cp = Cv + T·V·B·α².

| T (K) | Volume (Å³/atom) | B (GPa) | α volume (10⁻⁶/K) | The same to first order | Cp (J/(K mol of atoms)) |
| --- | --- | --- | --- | --- | --- |
| 0 | 28.1266 | 15.5 | 0.0 | 0.0 | 0.000 |
| 50 | 28.1575 | 15.3 | 41.7 | 40.6 | 10.748 |
| 75 | 28.1903 | 15.3 | 50.6 | 49.4 | 15.218 |
| 100 | 28.2276 | 15.2 | 55.6 | 54.4 | 18.153 |
| 125 | 28.2677 | 15.1 | 58.6 | 57.4 | 20.073 |
| 150 | 28.3104 | 15.0 | 60.4 | 59.4 | 21.354 |
| 200 | 28.3969 | 14.8 | 62.3 | 61.6 | 22.867 |
| 250 | 28.4861 | 14.7 | 63.0 | 62.7 | 23.681 |
| 300 | 28.5762 | 14.5 | 63.2 | 63.4 | 24.170 |
| 350 | 28.6672 | 14.4 | 63.0 | 63.8 | 24.491 |
| 400 | 28.7573 | 14.2 | 62.7 | 64.1 | 24.716 |
| 450 | 28.8474 | 14.1 | 62.2 | 64.3 | 24.882 |
| 500 | 28.9366 | 14.0 | 61.5 | 64.4 | 25.010 |
| 600 | 29.1132 | 13.9 | 60.0 | 64.6 | 25.193 |
| 700 | 29.2852 | 13.7 | 58.3 | 64.7 | 25.316 |
| 800 | 29.4536 | 13.7 | 56.3 | 64.8 | 25.402 |
| 900 | 29.6165 | 13.7 | 54.1 | none | 25.463 |
| 1000 | 29.7739 | 13.7 | 51.8 | none | 25.504 |

#### Error bars

The first-order calculation was repeated with a supercell of 672 atoms, a mesh of 8×6×6 and strains of ±1.0%. Its lowest mode is 0.14 THz. At 300 K the two runs give the following.

| Run | α along a (10⁻⁶/K) | along b | along c | α volume | γ = αBV/Cv | Static B (GPa) | Cp (J/(K mol of atoms)) | Entropy (J/(K mol of atoms)) |
| --- | --- | --- | --- | --- | --- | --- | --- | --- |
| Main | 28.47 | 12.49 | 16.72 | 63.41 | 0.70 | 15.60 | 24.20 | 40.94 |
| Repeated | 28.79 | 12.22 | 16.36 | 64.10 | 0.71 | 15.63 | 24.20 | 40.94 |

The fit over volume was repeated without an outer volume.

| Fit | B (GPa) | α volume (10⁻⁶/K) |
| --- | --- | --- |
| All volumes | 14.50 | 63.18 |
| Without the smallest | 14.59 | 63.27 |
| Without the largest | 14.20 | 65.17 |

The potential was tested against r²SCAN+rVV10 (with parallel spins, and U = 2.20 eV on Cr, from the calculation of U) in a cell of 28 atoms of ordering F2-1, at rest and with every atom moved at random by about 0.06 Å along each axis, one way and then the opposite way. The part of the forces that changes sign is harmonic, and the part that keeps its sign is anharmonic.

| Part | DFT's rms force (eV/Å) | The potential's over DFT's, by least squares | Rms miss |
| --- | --- | --- | --- |
| Harmonic | 0.3955 | 0.97 | 9% |
| Anharmonic | 0.1047 | 0.92 | 26% |

DFT's energies can be held against its forces F, which give the energy's slope −Σ F·u along the displacements u.

| Point | Free energy (eV) | Slope (eV) |
| --- | --- | --- |
| At rest | −428.3996 | −0.0333 |
| Moved one way | −427.7987 | 1.1829 |
| Moved the opposite way | −427.8440 | −1.6104 |

The two moved cells' energies differ by 0.045 eV. By Simpson's rule, which weighs the slopes by 4/3, 1/3 and 1/3, they should differ by −0.187 eV. So a run probably ended in another electronic state, or hadn't settled.

Scaling each set of constants to match DFT gives a further row. The expansion goes as the cubic constants over the square of the harmonic ones, γ as their plain ratio, B as the harmonic ones, and the entropy as −1.5R times their logarithm.

| Value | Source | Arithmetic | Change |
| --- | --- | --- | --- |
| Volume expansion, first order (10⁻⁶/K) | supercell, mesh and strain | 64.10 − 63.41 | 0.69 |
| Volume expansion, first order (10⁻⁶/K) | the two theories | 63.18 − 63.41 | −0.23 |
| Volume expansion, first order (10⁻⁶/K) | the potential against DFT | 63.41 × (0.97²/0.92 − 1) | 1.44 |
| Volume expansion, quasi-harmonic over volume (10⁻⁶/K) | the two theories | 63.41 − 63.18 | 0.23 |
| Volume expansion, quasi-harmonic over volume (10⁻⁶/K) | the fit's range | 65.17 − 63.18 | 1.99 |
| Volume expansion, quasi-harmonic over volume (10⁻⁶/K) | the potential against DFT | 63.18 × (0.97²/0.92 − 1) | 1.44 |
| Grüneisen parameter, αBV/Cv | supercell, mesh and strain | 0.71 − 0.70 | 0.01 |
| Grüneisen parameter, αBV/Cv | the two theories | −0.23 × 0.0110, which is BV/Cv in 10⁶ K | 0.00 |
| Grüneisen parameter, αBV/Cv | the potential against DFT | 0.70 × (0.97/0.92 − 1) | 0.04 |
| Cp (J/(K mol of atoms)) | supercell, mesh and strain | 24.20 − 24.20 | 0.00 |
| Cp (J/(K mol of atoms)) | the expansion's bar | 2 × 1.61/63.41 × 0.34, which is Cp − Cv | 0.02 |
| Vibrational entropy (J/(K mol of atoms)) | supercell, mesh and strain | 40.94 − 40.94 | 0.00 |
| Vibrational entropy (J/(K mol of atoms)) | the potential against DFT | 1.5R × ln 0.97 | −0.38 |
| Static bulk modulus (GPa) | supercell, mesh and strain | 15.63 − 15.60 | 0.03 |
| Static bulk modulus (GPa) | the potential against DFT | 15.60 × (1/0.97 − 1) | 0.48 |
| Bulk modulus, quasi-harmonic over volume (GPa) | the fit's range | 14.20 − 14.50 | −0.30 |
| Bulk modulus, quasi-harmonic over volume (GPa) | the potential against DFT | 14.50 × (1/0.97 − 1) | 0.45 |

A value's bar is the root of the sum of the squares of its changes, and at least one in the last place that is printed.

### Ordering F2-219

The ordering (P1, 28 atoms) was taken from DFT and relaxed again in the learned potential, since phonons need a structure at rest in the forces that are used. Its volume went from 28.480 to 28.111 Å³ per atom, a change of −1.3%, and the furthest that an atom moved within the cell was 0.037 Å. The conventional cell is then a = 7.582, b = 10.034 and c = 11.527 Å, with α = 115.4°, β = 93.3° and γ = 93.5°.

The force constants come from moving each of the 28 atoms of the primitive cell by ±0.02 Å along three axes, in a supercell of 1400 atoms whose shortest repeat is 36.5 Å. On a mesh of 10×8×8 wave vectors, which avoids Γ, the frequencies reach 8.96 THz and average 4.05 THz. The lowest is 0.11 THz, so none is imaginary.

The mesh's modes are spread as follows, per atom of the crystal. Each mode is divided among the elements by their shares of its kinetic energy.

| Frequency (THz) | All | Cr | Zn | I | Br | Cu |
| --- | --- | --- | --- | --- | --- | --- |
| 0.00 to 0.30 | 0.0025 | 0.0002 | 0.0001 | 0.0006 | 0.0014 | 0.0001 |
| 0.30 to 0.60 | 0.0221 | 0.0019 | 0.0011 | 0.0052 | 0.0125 | 0.0013 |
| 0.60 to 0.90 | 0.0653 | 0.0053 | 0.0029 | 0.0166 | 0.0366 | 0.0040 |
| 0.90 to 1.19 | 0.1062 | 0.0069 | 0.0069 | 0.0284 | 0.0586 | 0.0055 |
| 1.19 to 1.49 | 0.1378 | 0.0067 | 0.0122 | 0.0394 | 0.0728 | 0.0067 |
| 1.49 to 1.79 | 0.1692 | 0.0060 | 0.0128 | 0.0480 | 0.0937 | 0.0087 |
| 1.79 to 2.09 | 0.1781 | 0.0050 | 0.0186 | 0.0295 | 0.1141 | 0.0110 |
| 2.09 to 2.39 | 0.1612 | 0.0052 | 0.0127 | 0.0278 | 0.1000 | 0.0154 |
| 2.39 to 2.69 | 0.1853 | 0.0061 | 0.0079 | 0.0272 | 0.1154 | 0.0287 |
| 2.69 to 2.99 | 0.1869 | 0.0063 | 0.0100 | 0.0293 | 0.1260 | 0.0154 |
| 2.99 to 3.29 | 0.1700 | 0.0075 | 0.0061 | 0.0315 | 0.1190 | 0.0060 |
| 3.29 to 3.58 | 0.1738 | 0.0090 | 0.0049 | 0.0332 | 0.1196 | 0.0071 |
| 3.58 to 3.88 | 0.1348 | 0.0072 | 0.0017 | 0.0369 | 0.0873 | 0.0016 |
| 3.88 to 4.18 | 0.0925 | 0.0045 | 0.0009 | 0.0186 | 0.0680 | 0.0005 |
| 4.18 to 4.48 | 0.0714 | 0.0008 | 0.0007 | 0.0031 | 0.0667 | 0.0001 |
| 4.48 to 4.78 | 0.1786 | 0.0011 | 0.0039 | 0.0198 | 0.1505 | 0.0032 |
| 4.78 to 5.08 | 0.0565 | 0.0009 | 0.0042 | 0.0058 | 0.0454 | 0.0002 |
| 5.08 to 5.38 | 0.1277 | 0.0025 | 0.0140 | 0.0081 | 0.1027 | 0.0004 |
| 5.38 to 5.68 | 0.0623 | 0.0003 | 0.0105 | 0.0005 | 0.0505 | 0.0005 |
| 5.68 to 5.97 | 0.0036 | 0.0000 | 0.0001 | 0.0001 | 0.0033 | 0.0000 |
| 5.97 to 6.27 | 0.0714 | 0.0030 | 0.0125 | 0.0016 | 0.0266 | 0.0277 |
| 6.27 to 6.57 | 0.0577 | 0.0050 | 0.0046 | 0.0037 | 0.0141 | 0.0303 |
| 6.57 to 6.87 | 0.0852 | 0.0055 | 0.0178 | 0.0032 | 0.0267 | 0.0320 |
| 6.87 to 7.17 | 0.0641 | 0.0341 | 0.0103 | 0.0019 | 0.0158 | 0.0020 |
| 7.17 to 7.47 | 0.0503 | 0.0209 | 0.0130 | 0.0014 | 0.0143 | 0.0008 |
| 7.47 to 7.77 | 0.0789 | 0.0527 | 0.0057 | 0.0017 | 0.0166 | 0.0022 |
| 7.77 to 8.07 | 0.1267 | 0.0845 | 0.0150 | 0.0048 | 0.0211 | 0.0013 |
| 8.07 to 8.36 | 0.0557 | 0.0410 | 0.0023 | 0.0003 | 0.0114 | 0.0007 |
| 8.36 to 8.66 | 0.0886 | 0.0703 | 0.0008 | 0.0003 | 0.0165 | 0.0008 |
| 8.66 to 8.96 | 0.0357 | 0.0280 | 0.0003 | 0.0001 | 0.0072 | 0.0001 |

#### Heat capacity and entropy

With x = hν/kT, a mode adds k·x²eˣ/(eˣ − 1)² to the heat capacity, k[x/(eˣ − 1) − ln(1 − e⁻ˣ)] to the entropy, and hν/2 + kT ln(1 − e⁻ˣ) to the free energy. These are averaged over the mesh, and given per atom. The mean square frequency is 21.57 THz², which corresponds to a Debye temperature of (h/k)·√(5⟨ν²⟩/3) = 288 K.

| T (K) | Free energy (meV) | Energy (meV) | Entropy (k) | Cv (k) | Cv (J/(g K)) |
| --- | --- | --- | --- | --- | --- |
| 0 | 25.13 | 25.13 | 0.0000 | 0.0000 | 0.0000 |
| 30 | 24.83 | 25.76 | 0.3565 | 0.6818 | 0.0705 |
| 40 | 24.42 | 26.48 | 0.5973 | 1.0018 | 0.1036 |
| 50 | 23.80 | 27.47 | 0.8518 | 1.2827 | 0.1326 |
| 75 | 21.28 | 30.85 | 1.4806 | 1.8184 | 0.1880 |
| 100 | 17.46 | 35.17 | 2.0554 | 2.1689 | 0.2242 |
| 125 | 12.47 | 40.11 | 2.5656 | 2.3969 | 0.2478 |
| 150 | 6.45 | 45.45 | 3.0169 | 2.5481 | 0.2634 |
| 200 | −8.25 | 56.85 | 3.7770 | 2.7240 | 0.2816 |
| 250 | −25.90 | 68.80 | 4.3957 | 2.8160 | 0.2911 |
| 300 | −45.98 | 81.06 | 4.9142 | 2.8693 | 0.2966 |
| 350 | −68.14 | 93.50 | 5.3592 | 2.9026 | 0.3001 |
| 400 | −92.09 | 106.06 | 5.7483 | 2.9247 | 0.3024 |
| 450 | −117.61 | 118.69 | 6.0938 | 2.9401 | 0.3040 |
| 500 | −144.55 | 131.39 | 6.4042 | 2.9513 | 0.3051 |
| 600 | −202.13 | 156.89 | 6.9437 | 2.9660 | 0.3066 |
| 700 | −263.99 | 182.49 | 7.4016 | 2.9749 | 0.3075 |
| 800 | −329.52 | 208.15 | 7.7992 | 2.9807 | 0.3082 |
| 900 | −398.27 | 233.85 | 8.1506 | 2.9848 | 0.3086 |
| 1000 | −469.89 | 259.59 | 8.4652 | 2.9876 | 0.3089 |

#### Stiffness

The cell was strained by ±0.6% in each of the six Voigt directions, with shears as engineering strains, and its atoms were relaxed each time. x, y and z are the Cartesian axes in which the conventional cell's unit vectors are a = (−0.998, 0.059, 0.034), b = (0.121, 0.991, 0.052), c = (0.003, −0.386, −0.923). Stresses are in GPa, and positive in tension.

| Strain | xx | yy | zz | yz | xz | xy | Energy (meV/atom) | Largest shift (Å) |
| --- | --- | --- | --- | --- | --- | --- | --- | --- |
| +xx | 0.103 | 0.065 | 0.080 | 0.000 | −0.008 | 0.007 | 0.058 | 0.021 |
| −xx | −0.111 | −0.069 | −0.084 | 0.000 | 0.008 | −0.006 | 0.060 | 0.021 |
| +yy | 0.066 | 0.274 | 0.062 | 0.020 | 0.012 | 0.027 | 0.148 | 0.012 |
| −yy | −0.069 | −0.289 | −0.065 | −0.022 | −0.013 | −0.028 | 0.153 | 0.012 |
| +zz | 0.078 | 0.062 | 0.187 | −0.012 | 0.002 | 0.012 | 0.102 | 0.022 |
| −zz | −0.086 | −0.065 | −0.198 | 0.014 | −0.002 | −0.014 | 0.106 | 0.022 |
| +yz | −0.001 | 0.020 | −0.013 | 0.066 | 0.017 | 0.022 | 0.037 | 0.013 |
| −yz | 0.000 | −0.022 | 0.012 | −0.066 | −0.017 | −0.021 | 0.037 | 0.013 |
| +xz | −0.009 | 0.012 | 0.000 | 0.017 | 0.080 | 0.003 | 0.045 | 0.013 |
| −xz | 0.007 | −0.013 | −0.004 | −0.017 | −0.081 | −0.003 | 0.045 | 0.013 |
| +xy | 0.006 | 0.027 | 0.012 | 0.021 | 0.003 | 0.055 | 0.032 | 0.011 |
| −xy | −0.007 | −0.028 | −0.013 | −0.022 | −0.003 | −0.055 | 0.031 | 0.011 |

Each column of the stiffness is the difference between two such stresses over 0.012. So C₁₁ = (0.103 − (−0.111))/0.012 = 17.8 GPa. Making the matrix symmetric and giving it the relaxed structure's symmetry changes no entry by more than 0.1 GPa.

| C (GPa) | xx | yy | zz | yz | xz | xy |
| --- | --- | --- | --- | --- | --- | --- |
| xx | 17.8 | 11.2 | 13.7 | 0.0 | −1.4 | 1.1 |
| yy | 11.2 | 46.9 | 10.6 | 3.5 | 2.1 | 4.6 |
| zz | 13.7 | 10.6 | 32.1 | −2.1 | 0.3 | 2.1 |
| yz | 0.0 | 3.5 | −2.1 | 11.1 | 2.8 | 3.6 |
| xz | −1.4 | 2.1 | 0.3 | 2.8 | 13.4 | 0.5 |
| xy | 1.1 | 4.6 | 2.1 | 3.6 | 0.5 | 9.2 |

Its least eigenvalue is 5.5 GPa, so it resists every strain. Its inverse is the compliance S, and one over the sum of S's upper left nine entries is the static bulk modulus under even pressure, 15.8 GPa.

#### Grüneisen parameters

The force constants were calculated again in each of the twelve strained cells. A mode with eigenvector e and angular frequency ω then has γᵢ = −⟨e|∂D/∂εᵢ|e⟩/(2ω²) = −∂ln ω/∂εᵢ, where D is the dynamical matrix, and its volume parameter is the mean of γ along x, y and z. The optical modes at Γ are these. Modes within 0.005 THz share their mean. No separate long-range electric term is added to the phonons, so the splitting of longitudinal from transverse optical modes is missing at Γ and rough near it.

| Mode | THz | Mostly | γ xx | γ yy | γ zz | γ volume |
| --- | --- | --- | --- | --- | --- | --- |
| 4 | 1.03 | Br 56% | 1.04 | 2.80 | 1.52 | 1.79 |
| 5 | 1.15 | Br 50% | 1.33 | 1.22 | 3.21 | 1.92 |
| 6 | 1.18 | Br 52% | 2.00 | 2.16 | 3.05 | 2.40 |
| 7 | 1.25 | Br 55% | 2.21 | 1.90 | 1.98 | 2.03 |
| 8 | 1.42 | Br 46% | 1.25 | 1.84 | 1.17 | 1.42 |
| 9 | 1.45 | Br 45% | 0.98 | 0.97 | 1.55 | 1.17 |
| 10 | 1.56 | Br 57% | 0.53 | 0.69 | 1.05 | 0.75 |
| 11 | 1.60 | Br 53% | 1.08 | 1.98 | 0.89 | 1.32 |
| 12 | 1.67 | Br 67% | 1.13 | 1.82 | 1.50 | 1.48 |
| 13 | 1.73 | Br 60% | 1.01 | 1.18 | 1.19 | 1.12 |
| 14 | 1.75 | Br 62% | 1.64 | 1.08 | 1.88 | 1.53 |
| 15 | 1.80 | Br 70% | 0.82 | 1.25 | 0.94 | 1.00 |
| 16 | 1.89 | Br 56% | 1.03 | 1.40 | 0.59 | 1.01 |
| 17 | 1.90 | Br 73% | 1.40 | 1.37 | 0.47 | 1.08 |
| 18 | 2.01 | Br 58% | 0.29 | 1.08 | 0.63 | 0.66 |
| 19 | 2.09 | Br 52% | 1.16 | 1.30 | 0.82 | 1.09 |
| 20 | 2.13 | Br 47% | 0.77 | 1.19 | 1.13 | 1.03 |
| 21 | 2.20 | Br 65% | 1.19 | 1.12 | 0.89 | 1.07 |
| 22 | 2.25 | Br 73% | 0.65 | 1.56 | 0.63 | 0.95 |
| 23 | 2.30 | Br 66% | 0.86 | 1.44 | 0.91 | 1.07 |
| 24 | 2.43 | Br 76% | 0.69 | 1.15 | 0.30 | 0.71 |
| 25 | 2.46 | Br 76% | 0.43 | 1.25 | 1.06 | 0.91 |
| 26 | 2.50 | Br 62% | 0.60 | 0.65 | 0.79 | 0.68 |
| 27 | 2.53 | Br 61% | 0.45 | 1.00 | 0.88 | 0.78 |
| 28 | 2.56 | Cu 44% | 0.56 | 0.81 | 0.65 | 0.67 |
| 29 | 2.72 | Br 65% | 1.03 | 1.06 | 0.83 | 0.97 |
| 30 | 2.76 | Br 62% | 0.68 | 0.68 | 1.00 | 0.79 |
| 31 | 2.84 | Br 67% | 0.34 | 0.62 | 0.27 | 0.41 |
| 32 | 2.92 | Br 72% | 0.44 | 0.55 | 0.36 | 0.45 |
| 33 | 2.92 | Br 79% | 0.50 | 0.58 | 1.01 | 0.70 |
| 34 | 2.98 | Br 70% | 0.50 | 0.83 | 0.72 | 0.68 |
| 35 | 3.04 | Br 63% | 0.30 | 0.59 | 0.45 | 0.45 |
| 36 | 3.07 | Br 71% | 0.71 | 0.78 | 0.56 | 0.68 |
| 37 | 3.14 | Br 70% | 0.31 | 0.75 | 0.54 | 0.54 |
| 38 | 3.22 | Br 70% | 0.34 | 0.39 | 0.49 | 0.41 |
| 39 | 3.25 | Br 74% | 0.46 | 0.60 | 0.43 | 0.50 |
| 40 | 3.30 | Br 65% | 0.48 | 0.68 | 0.42 | 0.52 |
| 41 | 3.33 | Br 58% | 0.37 | 1.00 | 0.29 | 0.55 |
| 42 | 3.44 | Br 74% | 0.28 | 0.39 | 0.28 | 0.32 |
| 43 | 3.49 | Br 79% | 0.09 | 0.22 | 0.41 | 0.24 |
| 44 | 3.59 | Br 65% | 0.25 | 0.37 | 0.74 | 0.45 |
| 45 | 3.71 | I 53% | 0.47 | 0.55 | 0.94 | 0.65 |
| 46 | 3.77 | Br 78% | 0.37 | 0.39 | 0.69 | 0.49 |
| 47 | 3.84 | Br 62% | 0.43 | 0.43 | 0.77 | 0.55 |
| 48 | 3.86 | Br 68% | 0.31 | 0.39 | 0.56 | 0.42 |
| 49 | 4.09 | Br 77% | 0.15 | 0.28 | 0.29 | 0.24 |
| 50 | 4.12 | Br 75% | 0.21 | 1.19 | 0.28 | 0.56 |
| 51 | 4.34 | Br 95% | 0.28 | 1.11 | 0.54 | 0.64 |
| 52 | 4.39 | Br 95% | 0.54 | 0.90 | 0.97 | 0.81 |
| 53 | 4.51 | Br 74% | 0.03 | 0.01 | 0.43 | 0.16 |
| 54 | 4.56 | Br 94% | 0.26 | 0.99 | 0.59 | 0.61 |
| 55 | 4.60 | Br 80% | 0.15 | 0.32 | 0.36 | 0.27 |
| 56 | 4.68 | Br 95% | 0.20 | 0.54 | 0.51 | 0.42 |
| 57 | 4.77 | Br 79% | 0.23 | 0.55 | 0.52 | 0.43 |
| 58 | 4.96 | Br 92% | 0.20 | 0.78 | 0.39 | 0.46 |
| 59 | 5.08 | Br 54% | 0.51 | 0.76 | 0.90 | 0.73 |
| 60 | 5.12 | Br 77% | 0.45 | 0.66 | 0.58 | 0.56 |
| 61 | 5.21 | Br 94% | 0.19 | 0.47 | 0.58 | 0.41 |
| 62 | 5.29 | Br 90% | 0.41 | 0.69 | 0.46 | 0.52 |
| 63 | 5.45 | Br 65% | 0.27 | 0.43 | 0.78 | 0.49 |
| 64 | 5.69 | Br 92% | 0.67 | 0.78 | 0.32 | 0.59 |
| 65 | 6.07 | Br 40% | −0.01 | −0.23 | 0.71 | 0.16 |
| 66 | 6.21 | Cu 39% | 0.05 | −0.15 | 0.41 | 0.10 |
| 67 | 6.48 | Cu 63% | 0.51 | 0.75 | 0.21 | 0.49 |
| 68 | 6.52 | Cu 34% | 0.03 | −0.17 | 0.51 | 0.12 |
| 69 | 6.61 | Cu 64% | 0.53 | 0.64 | 0.53 | 0.57 |
| 70 | 6.84 | Zn 42% | 0.50 | 0.26 | 0.34 | 0.37 |
| 71 | 7.01 | Br 34% | 0.81 | 0.74 | 0.70 | 0.75 |
| 72 | 7.06 | Cr 71% | 0.27 | 1.19 | 0.34 | 0.60 |
| 73 | 7.37 | Cr 54% | 0.29 | 0.97 | 0.36 | 0.54 |
| 74 | 7.45 | Cr 59% | 0.29 | 0.85 | 0.35 | 0.49 |
| 75 | 7.53 | Cr 51% | 0.34 | 0.91 | 0.36 | 0.54 |
| 76 | 7.75 | Cr 77% | 0.08 | 1.34 | 0.19 | 0.54 |
| 77 | 7.84 | Cr 52% | 0.57 | 0.26 | 0.75 | 0.53 |
| 78 | 7.94 | Cr 75% | 0.39 | 0.48 | 0.77 | 0.55 |
| 79 | 8.04 | Cr 74% | 0.50 | 0.45 | 1.00 | 0.65 |
| 80 | 8.13 | Cr 73% | 0.22 | 0.58 | 0.41 | 0.40 |
| 81 | 8.27 | Cr 77% | 0.18 | 0.13 | 0.28 | 0.20 |
| 82 | 8.44 | Cr 77% | 0.07 | 0.48 | 0.57 | 0.37 |
| 83 | 8.65 | Cr 84% | 0.08 | 0.89 | 0.10 | 0.36 |
| 84 | 8.85 | Cr 79% | 0.05 | 0.80 | 0.20 | 0.35 |

Over the whole mesh, with the branches numbered by frequency at each wave vector:

| Branch | Range (THz) | Mean γ | Its standard deviation | Heat capacity at 300 K (k) | Mostly |
| --- | --- | --- | --- | --- | --- |
| 1 | 0.11 to 0.84 | 2.14 | 0.66 | 0.999 | Br 56% |
| 2 | 0.16 to 0.95 | 2.16 | 0.51 | 0.999 | Br 56% |
| 3 | 0.23 to 1.03 | 2.33 | 0.59 | 0.998 | Br 57% |
| 4 | 0.81 to 1.12 | 2.14 | 0.37 | 0.998 | Br 56% |
| 5 | 0.97 to 1.25 | 1.90 | 0.32 | 0.997 | Br 54% |
| 6 | 1.05 to 1.36 | 1.85 | 0.32 | 0.997 | Br 53% |
| 7 | 1.13 to 1.41 | 1.79 | 0.23 | 0.996 | Br 51% |
| 8 | 1.24 to 1.46 | 1.58 | 0.27 | 0.996 | Br 52% |
| 9 | 1.34 to 1.51 | 1.42 | 0.25 | 0.996 | Br 54% |
| 10 | 1.40 to 1.58 | 1.42 | 0.24 | 0.995 | Br 55% |
| 11 | 1.49 to 1.64 | 1.29 | 0.22 | 0.995 | Br 54% |
| 12 | 1.59 to 1.70 | 1.30 | 0.20 | 0.994 | Br 53% |
| 13 | 1.64 to 1.76 | 1.22 | 0.22 | 0.994 | Br 56% |
| 14 | 1.71 to 1.81 | 1.12 | 0.21 | 0.993 | Br 58% |
| 15 | 1.77 to 1.89 | 1.13 | 0.19 | 0.993 | Br 66% |
| 16 | 1.82 to 1.94 | 1.05 | 0.18 | 0.993 | Br 64% |
| 17 | 1.87 to 2.02 | 1.04 | 0.23 | 0.992 | Br 63% |
| 18 | 1.94 to 2.07 | 1.04 | 0.22 | 0.991 | Br 64% |
| 19 | 2.00 to 2.12 | 0.99 | 0.16 | 0.991 | Br 63% |
| 20 | 2.06 to 2.18 | 0.92 | 0.17 | 0.990 | Br 63% |
| 21 | 2.11 to 2.23 | 0.86 | 0.12 | 0.990 | Br 60% |
| 22 | 2.20 to 2.33 | 0.94 | 0.13 | 0.989 | Br 66% |
| 23 | 2.28 to 2.38 | 0.83 | 0.11 | 0.989 | Br 62% |
| 24 | 2.33 to 2.44 | 0.77 | 0.12 | 0.988 | Br 60% |
| 25 | 2.41 to 2.49 | 0.76 | 0.10 | 0.987 | Br 62% |
| 26 | 2.45 to 2.59 | 0.76 | 0.12 | 0.987 | Br 62% |
| 27 | 2.51 to 2.62 | 0.77 | 0.15 | 0.986 | Br 60% |
| 28 | 2.56 to 2.68 | 0.72 | 0.14 | 0.986 | Br 62% |
| 29 | 2.62 to 2.73 | 0.77 | 0.15 | 0.985 | Br 67% |
| 30 | 2.67 to 2.78 | 0.78 | 0.13 | 0.984 | Br 68% |
| 31 | 2.73 to 2.85 | 0.70 | 0.13 | 0.984 | Br 68% |
| 32 | 2.77 to 2.90 | 0.61 | 0.11 | 0.983 | Br 67% |
| 33 | 2.83 to 2.95 | 0.53 | 0.09 | 0.982 | Br 66% |
| 34 | 2.90 to 3.02 | 0.61 | 0.08 | 0.982 | Br 69% |
| 35 | 2.95 to 3.06 | 0.57 | 0.08 | 0.981 | Br 70% |
| 36 | 3.02 to 3.17 | 0.53 | 0.07 | 0.980 | Br 73% |
| 37 | 3.10 to 3.21 | 0.54 | 0.07 | 0.979 | Br 70% |
| 38 | 3.18 to 3.27 | 0.44 | 0.06 | 0.978 | Br 68% |
| 39 | 3.24 to 3.32 | 0.46 | 0.08 | 0.977 | Br 69% |
| 40 | 3.30 to 3.39 | 0.58 | 0.09 | 0.977 | Br 66% |
| 41 | 3.33 to 3.44 | 0.63 | 0.08 | 0.976 | Br 64% |
| 42 | 3.42 to 3.49 | 0.32 | 0.07 | 0.975 | Br 73% |
| 43 | 3.45 to 3.54 | 0.34 | 0.08 | 0.974 | Br 70% |
| 44 | 3.55 to 3.60 | 0.47 | 0.04 | 0.973 | Br 74% |
| 45 | 3.63 to 3.73 | 0.60 | 0.05 | 0.972 | Br 50% |
| 46 | 3.74 to 3.80 | 0.52 | 0.04 | 0.970 | Br 71% |
| 47 | 3.80 to 3.88 | 0.46 | 0.05 | 0.969 | Br 69% |
| 48 | 3.86 to 3.95 | 0.46 | 0.07 | 0.968 | Br 60% |
| 49 | 4.07 to 4.10 | 0.30 | 0.07 | 0.965 | Br 81% |
| 50 | 4.10 to 4.16 | 0.51 | 0.07 | 0.965 | Br 77% |
| 51 | 4.29 to 4.33 | 0.61 | 0.07 | 0.961 | Br 94% |
| 52 | 4.35 to 4.39 | 0.76 | 0.06 | 0.960 | Br 93% |
| 53 | 4.50 to 4.53 | 0.21 | 0.02 | 0.958 | Br 76% |
| 54 | 4.55 to 4.58 | 0.40 | 0.11 | 0.957 | Br 86% |
| 55 | 4.57 to 4.60 | 0.39 | 0.10 | 0.956 | Br 87% |
| 56 | 4.67 to 4.69 | 0.44 | 0.01 | 0.955 | Br 96% |
| 57 | 4.73 to 4.78 | 0.44 | 0.02 | 0.953 | Br 77% |
| 58 | 4.95 to 4.97 | 0.42 | 0.02 | 0.949 | Br 93% |
| 59 | 5.05 to 5.10 | 0.68 | 0.04 | 0.947 | Br 58% |
| 60 | 5.10 to 5.15 | 0.57 | 0.03 | 0.946 | Br 75% |
| 61 | 5.20 to 5.22 | 0.42 | 0.01 | 0.944 | Br 95% |
| 62 | 5.27 to 5.34 | 0.53 | 0.04 | 0.942 | Br 84% |
| 63 | 5.36 to 5.45 | 0.53 | 0.03 | 0.940 | Br 66% |
| 64 | 5.62 to 5.68 | 0.56 | 0.02 | 0.934 | Br 95% |
| 65 | 6.07 to 6.11 | 0.12 | 0.03 | 0.925 | Cu 42% |
| 66 | 6.19 to 6.23 | 0.13 | 0.01 | 0.922 | Cu 36% |
| 67 | 6.47 to 6.51 | 0.44 | 0.03 | 0.915 | Cu 61% |
| 68 | 6.52 to 6.60 | 0.32 | 0.13 | 0.913 | Cu 41% |
| 69 | 6.61 to 6.67 | 0.43 | 0.12 | 0.911 | Cu 54% |
| 70 | 6.70 to 6.84 | 0.36 | 0.02 | 0.908 | Zn 37% |
| 71 | 7.00 to 7.11 | 0.64 | 0.07 | 0.900 | Cr 50% |
| 72 | 7.07 to 7.22 | 0.60 | 0.05 | 0.898 | Cr 54% |
| 73 | 7.29 to 7.41 | 0.63 | 0.09 | 0.892 | Cr 39% |
| 74 | 7.37 to 7.59 | 0.50 | 0.04 | 0.888 | Cr 63% |
| 75 | 7.49 to 7.69 | 0.47 | 0.04 | 0.886 | Cr 65% |
| 76 | 7.74 to 7.86 | 0.51 | 0.02 | 0.880 | Cr 71% |
| 77 | 7.80 to 7.93 | 0.57 | 0.05 | 0.878 | Cr 61% |
| 78 | 7.94 to 8.00 | 0.54 | 0.04 | 0.875 | Cr 70% |
| 79 | 8.01 to 8.09 | 0.60 | 0.02 | 0.873 | Cr 70% |
| 80 | 8.13 to 8.23 | 0.40 | 0.02 | 0.869 | Cr 72% |
| 81 | 8.27 to 8.43 | 0.24 | 0.03 | 0.864 | Cr 76% |
| 82 | 8.44 to 8.55 | 0.34 | 0.04 | 0.860 | Cr 77% |
| 83 | 8.60 to 8.66 | 0.35 | 0.00 | 0.855 | Cr 84% |
| 84 | 8.80 to 8.96 | 0.36 | 0.01 | 0.848 | Cr 79% |

#### Expansion to first order

Warming at a fixed cell builds up a thermal pressure, positive in compression, whose slope with temperature is Σ c·γᵢ/V over the modes, where c is a mode's heat capacity. Letting the cell yield turns that into α = S·Σ c·γ/V. At 300 K, Cv = 2.8693 k per atom and V = 28.111 Å³ per atom, so Cv/V = 1.4092 MPa/K.

| Direction | γ, weighted by heat capacity | Thermal pressure's slope (MPa/K) | α (10⁻⁶/K) |
| --- | --- | --- | --- |
| xx | 0.646 | 0.910 | 29.24 |
| yy | 0.905 | 1.276 | 17.15 |
| zz | 0.754 | 1.062 | 15.61 |
| yz | 0.021 | 0.030 | 1.82 |
| xz | 0.049 | 0.069 | 5.09 |
| xy | 0.053 | 0.075 | −8.52 |

The first three add up to a volume coefficient of 62.0×10⁻⁶/K, and the shears are engineering strains. The tensor's principal values are 13.9, 17.2, 30.9×10⁻⁶/K. Zero-point motion alone swells the static cell by 0.43% in volume. The heat capacity at constant pressure adds T·V·α·C·α, which is 0.0396 k per atom at 300 K.

| T (K) | γ = αBV/Cv | α along a (10⁻⁶/K) | along b | along c | α volume | Volume over the static one (%) | Cp (J/(K mol of atoms)) |
| --- | --- | --- | --- | --- | --- | --- | --- |
| 30 | 1.276 | 18.13 | 4.98 | 4.39 | 27.04 | 0.461 | 5.675 |
| 40 | 1.100 | 21.61 | 6.94 | 6.33 | 34.27 | 0.492 | 8.342 |
| 50 | 0.993 | 23.78 | 8.50 | 7.98 | 39.60 | 0.529 | 10.687 |
| 75 | 0.852 | 26.57 | 11.25 | 10.97 | 48.17 | 0.640 | 15.168 |
| 100 | 0.787 | 27.80 | 12.98 | 12.84 | 53.08 | 0.767 | 18.112 |
| 125 | 0.753 | 28.45 | 14.10 | 14.03 | 56.09 | 0.904 | 20.040 |
| 150 | 0.733 | 28.83 | 14.84 | 14.82 | 58.02 | 1.047 | 21.329 |
| 200 | 0.711 | 29.22 | 15.71 | 15.73 | 60.22 | 1.343 | 22.854 |
| 250 | 0.701 | 29.40 | 16.16 | 16.21 | 61.35 | 1.647 | 23.682 |
| 300 | 0.695 | 29.50 | 16.42 | 16.48 | 61.99 | 1.956 | 24.186 |
| 350 | 0.692 | 29.57 | 16.59 | 16.65 | 62.40 | 2.267 | 24.523 |
| 400 | 0.689 | 29.61 | 16.70 | 16.77 | 62.66 | 2.579 | 24.767 |
| 450 | 0.688 | 29.64 | 16.78 | 16.85 | 62.85 | 2.893 | 24.954 |
| 500 | 0.687 | 29.66 | 16.83 | 16.90 | 62.98 | 3.208 | 25.106 |
| 600 | 0.685 | 29.68 | 16.91 | 16.98 | 63.16 | 3.839 | 25.346 |
| 700 | 0.684 | 29.70 | 16.95 | 17.03 | 63.27 | 4.471 | 25.538 |
| 800 | 0.684 | 29.71 | 16.98 | 17.06 | 63.34 | 5.104 | 25.703 |

Under 30 K the mesh is too coarse for the few modes that count. By 900 K the strain from warming has passed 1.7% in the mean or 3% in one direction, and a theory of first order gives no value.

#### The quasi-harmonic approximation over volume

At each of these volumes the cell's shape and the atoms were relaxed in the static potential, and the phonons were calculated again. Energies are in meV per atom, the static one being measured from the static minimum.

| Change (%) | Volume (Å³/atom) | Static energy | Static pressure (GPa) | Lowest mode (THz) | Mean (THz) | Phonons' free energy at 0 K | 300 K | 600 K | 900 K | In the fit |
| --- | --- | --- | --- | --- | --- | --- | --- | --- | --- | --- |
| −3.5 | 27.127 | 1.92 | 0.661 | 0.12 | 4.126 | 25.59 | −43.95 | −198.15 | −392.33 | yes |
| −2.0 | 27.548 | 0.59 | 0.350 | 0.12 | 4.091 | 25.38 | −44.86 | −199.92 | −394.97 | yes |
| −1.0 | 27.830 | 0.14 | 0.167 | 0.11 | 4.070 | 25.25 | −45.43 | −201.04 | −396.65 | yes |
| 0.0 | 28.111 | 0.00 | 0.000 | 0.11 | 4.050 | 25.13 | −45.98 | −202.13 | −398.27 | yes |
| 1.0 | 28.392 | 0.13 | −0.150 | 0.11 | 4.032 | 25.01 | −46.51 | −203.16 | −399.82 | yes |
| 2.0 | 28.673 | 0.52 | −0.284 | 0.11 | 4.015 | 24.91 | −47.01 | −204.14 | −401.29 | yes |
| 3.5 | 29.094 | 1.50 | −0.458 | 0.10 | 3.993 | 24.77 | −47.71 | −205.53 | −403.35 | yes |
| 5.0 | 29.516 | 2.90 | −0.602 | 0.10 | 3.973 | 24.64 | −48.39 | −206.86 | −405.34 | yes |
| 7.0 | 30.078 | 5.29 | −0.751 | 0.09 | 3.950 | 24.50 | −49.23 | −208.51 | −407.81 | yes |
| 9.5 | 30.781 | 8.89 | −0.880 | 0.09 | 3.932 | 24.39 | −49.96 | −209.95 | −409.97 | yes |

The static energy is fitted by a third-order Birch–Murnaghan curve, which gives the calculated pressures within 0.01 GPa, and the phonons' free energy by a parabola, which misses it at 300 K by at most 0.067 meV per atom. Their sum F is least at the equilibrium volume. There B = V·∂²F/∂V², α = (∂s/∂V)/B with s the entropy, and Cp = Cv + T·V·B·α².

| T (K) | Volume (Å³/atom) | B (GPa) | α volume (10⁻⁶/K) | The same to first order | Cp (J/(K mol of atoms)) |
| --- | --- | --- | --- | --- | --- |
| 0 | 28.2267 | 15.6 | 0.0 | 0.0 | 0.000 |
| 50 | 28.2559 | 15.5 | 39.9 | 39.6 | 10.717 |
| 75 | 28.2870 | 15.4 | 48.4 | 48.2 | 15.195 |
| 100 | 28.3236 | 15.3 | 53.4 | 53.1 | 18.136 |
| 125 | 28.3628 | 15.1 | 56.4 | 56.1 | 20.058 |
| 150 | 28.4030 | 15.0 | 58.3 | 58.0 | 21.341 |
| 200 | 28.4880 | 14.8 | 60.5 | 60.2 | 22.854 |
| 250 | 28.5748 | 14.6 | 61.6 | 61.3 | 23.667 |
| 300 | 28.6634 | 14.4 | 62.1 | 62.0 | 24.157 |
| 350 | 28.7529 | 14.2 | 62.4 | 62.4 | 24.479 |
| 400 | 28.8425 | 14.0 | 62.4 | 62.7 | 24.706 |
| 450 | 28.9329 | 13.8 | 62.4 | 62.9 | 24.875 |
| 500 | 29.0234 | 13.6 | 62.2 | 63.0 | 25.006 |
| 600 | 29.2033 | 13.3 | 61.6 | 63.2 | 25.199 |
| 700 | 29.3824 | 13.0 | 60.7 | 63.3 | 25.334 |
| 800 | 29.5596 | 12.8 | 59.5 | 63.3 | 25.433 |
| 900 | 29.7341 | 12.6 | 58.1 | none | 25.507 |
| 1000 | 29.9050 | 12.5 | 56.5 | none | 25.561 |

#### Error bars

The first-order calculation was repeated with a supercell of 672 atoms, a mesh of 8×6×6 and strains of ±1.0%. Its lowest mode is 0.14 THz. At 300 K the two runs give the following.

| Run | α along a (10⁻⁶/K) | along b | along c | α volume | γ = αBV/Cv | Static B (GPa) | Cp (J/(K mol of atoms)) | Entropy (J/(K mol of atoms)) |
| --- | --- | --- | --- | --- | --- | --- | --- | --- |
| Main | 29.50 | 16.42 | 16.48 | 61.99 | 0.70 | 15.80 | 24.19 | 40.86 |
| Repeated | 28.53 | 16.51 | 17.13 | 61.73 | 0.69 | 15.84 | 24.19 | 40.86 |

The fit over volume was repeated without an outer volume.

| Fit | B (GPa) | α volume (10⁻⁶/K) |
| --- | --- | --- |
| All volumes | 14.36 | 62.11 |
| Without the smallest | 14.44 | 62.04 |
| Without the largest | 14.12 | 63.63 |

The potential was tested against r²SCAN+rVV10 (with parallel spins, and U = 2.20 eV on Cr, from the calculation of U) in a cell of 28 atoms of ordering F2-219, at rest and with every atom moved at random by about 0.06 Å along each axis, one way and then the opposite way. The part of the forces that changes sign is harmonic, and the part that keeps its sign is anharmonic.

| Part | DFT's rms force (eV/Å) | The potential's over DFT's, by least squares | Rms miss |
| --- | --- | --- | --- |
| Harmonic | 0.4920 | 1.00 | 5% |
| Anharmonic | 0.0969 | 1.00 | 5% |

Scaling each set of constants to match DFT gives a further row. The expansion goes as the cubic constants over the square of the harmonic ones, γ as their plain ratio, B as the harmonic ones, and the entropy as −1.5R times their logarithm.

| Value | Source | Arithmetic | Change |
| --- | --- | --- | --- |
| Volume expansion, first order (10⁻⁶/K) | supercell, mesh and strain | 61.73 − 61.99 | −0.26 |
| Volume expansion, first order (10⁻⁶/K) | the two theories | 62.11 − 61.99 | 0.12 |
| Volume expansion, first order (10⁻⁶/K) | the potential against DFT | 61.99 × (1.00²/1.00 − 1) | 0.00 |
| Volume expansion, quasi-harmonic over volume (10⁻⁶/K) | the two theories | 61.99 − 62.11 | −0.12 |
| Volume expansion, quasi-harmonic over volume (10⁻⁶/K) | the fit's range | 63.63 − 62.11 | 1.52 |
| Volume expansion, quasi-harmonic over volume (10⁻⁶/K) | the potential against DFT | 62.11 × (1.00²/1.00 − 1) | 0.00 |
| Grüneisen parameter, αBV/Cv | supercell, mesh and strain | 0.69 − 0.70 | −0.01 |
| Grüneisen parameter, αBV/Cv | the two theories | 0.12 × 0.0112, which is BV/Cv in 10⁶ K | 0.00 |
| Grüneisen parameter, αBV/Cv | the potential against DFT | 0.70 × (1.00/1.00 − 1) | 0.00 |
| Cp (J/(K mol of atoms)) | supercell, mesh and strain | 24.19 − 24.19 | 0.00 |
| Cp (J/(K mol of atoms)) | the expansion's bar | 2 × 0.29/61.99 × 0.33, which is Cp − Cv | 0.00 |
| Vibrational entropy (J/(K mol of atoms)) | supercell, mesh and strain | 40.86 − 40.86 | 0.00 |
| Vibrational entropy (J/(K mol of atoms)) | the potential against DFT | 1.5R × ln 1.00 | 0.00 |
| Static bulk modulus (GPa) | supercell, mesh and strain | 15.84 − 15.80 | 0.04 |
| Static bulk modulus (GPa) | the potential against DFT | 15.80 × (1/1.00 − 1) | 0.00 |
| Bulk modulus, quasi-harmonic over volume (GPa) | the fit's range | 14.12 − 14.36 | −0.24 |
| Bulk modulus, quasi-harmonic over volume (GPa) | the potential against DFT | 14.36 × (1/1.00 − 1) | 0.00 |

A value's bar is the root of the sum of the squares of its changes, and at least one in the last place that is printed.

### The polymorph's values

| At 300 K | Value | Error bar | The bar covers | Spread among orderings |
| --- | --- | --- | --- | --- |
| Volume expansion, first order (10⁻⁶/K) | 61.8 | ±1.6 | supercell, mesh and strain; the two theories; the potential against DFT | 0.7 |
| Volume expansion, quasi-harmonic over volume (10⁻⁶/K) | 61.1 | ±2.1 | the two theories; the fit's range; the potential against DFT | 1.0 |
| Grüneisen parameter, αBV/Cv | 0.70 | ±0.02 | supercell, mesh and strain; the two theories; the potential against DFT | 0.03 |
| Cp (J/(K mol of atoms)) | 24.19 | ±0.02 | supercell, mesh and strain; the expansion's bar | 0.01 |
| Vibrational entropy (J/(K mol of atoms)) | 40.95 | ±0.37 | supercell, mesh and strain; the potential against DFT | 0.06 |
| Static bulk modulus (GPa) | 16.0 | ±0.5 | supercell, mesh and strain; the potential against DFT | 0.9 |
| Bulk modulus, quasi-harmonic over volume (GPa) | 14.7 | ±0.5 | the fit's range; the potential against DFT | 0.7 |
| Cp (J/(g K)) | 0.301 | ±0.001 | supercell, mesh and strain; the expansion's bar | 0.000 |
| Debye temperature of the hot limit, from the mean square frequency (K) | 288 | not calculated | nothing | 0 |

The linear expansion of ordering F2-53 at 300 K, to first order and in 10⁻⁶/K, is:

| Run | Along a | Along b | Along c | Least principal value | Middle | Greatest |
| --- | --- | --- | --- | --- | --- | --- |
| Main | 26.1 | 14.3 | 22.2 | 10.7 | 22.0 | 29.1 |
| Repeated with other settings | 26.3 | 14.1 | 22.1 | 10.4 | 21.7 | 29.5 |

As a test, six supercells were drawn from the harmonic phonons' own distribution of displacements, with zero-point motion. This is the rms force that the harmonic constants miss in them, as a share of the whole, at the first of 100, 300 and 600 K where it passes 40%. The test's supercell is smaller than the phonons', and has harmonic constants of its own. A large share need not shift an element's mean frequency much.

| T (K) | All atoms of ordering F2-53 | Cu | Cr | Zn | Br | I |
| --- | --- | --- | --- | --- | --- | --- |
| 600 | 35% | 46% | 29% | 40% | 35% | 33% |

| T (K) | All atoms of ordering F2-4 | Cr | Cu | Zn | Br | I |
| --- | --- | --- | --- | --- | --- | --- |
| 600 | 35% | 30% | 42% | 42% | 35% | 32% |

| T (K) | All atoms of ordering F2-219 | Cr | Zn | I | Br | Cu |
| --- | --- | --- | --- | --- | --- | --- |
| 600 | 35% | 33% | 38% | 33% | 35% | 43% |

Each error bar is the weighted mean of the orderings' own. No bar covers anharmonicity beyond the quasi-harmonic level or the functional's error. The test against DFT enters only as overall ratios of the forces in a fixed cell, and strains nothing, so the potential's error can be far over these bars, most of all in the bulk modulus. The potential has no spins, so magnetic order, its heat capacity and its coupling to the lattice are left out. For Cu in ordering F2-53 46% of the rms force isn't harmonic at 600 K, so that element's motion is rough from there. For Cu in ordering F2-4 42% of the rms force isn't harmonic at 600 K, so that element's motion is rough from there. For Cu in ordering F2-219 43% of the rms force isn't harmonic at 600 K, so that element's motion is rough from there. No separate long-range electric term is added to the phonons, so the splitting of longitudinal from transverse optical modes is missing at Γ and rough near it. In the tests of the potential in orderings F2-1, F2-4 and F2-53, DFT's energies don't match its forces, so a run probably ended in another electronic state, or hadn't settled. The force ratios there, and the bars that use them, are rough. Values above room temperature assume that the phase survives.

In DFT's test of the forces in ordering F2-4, the cell's net moment changed by 2.0 μB between the three points. So part of the potential's difference from DFT comes from that, and the bars that use it are rough.

In DFT's test of the forces in ordering F2-1, the cell's net moment changed by 2.0 μB between the three points. So part of the potential's difference from DFT comes from that, and the bars that use it are rough.

## Thermal conductivity of the lattice of polymorph F2

The phonons here are calculated in the learned interatomic potential that was used for the structure search.

Phonons carry heat in two ways. Each mode travels as a particle until it is scattered, which gives κ = Σ c·v·v·τ/V from its heat capacity c, group velocity v and lifetime τ. Where branches lie closer together than their widths, heat also passes between them like a wave. That second part, the coherence, comes from the terms of the Green–Kubo formula that join two different branches at one wave vector, each weighted by a Lorentzian of their difference in frequency with the sum of their widths. It is negligible in simple crystals, but its share grows with temperature, and it can dominate in large or soft cells. Both need the modes' widths, and so the cubic part of the energy.

Polymorph F2 is an ensemble of orderings. The values are for ordering F2-53 (P1, 28 atoms), ordering F2-4 (P-1, 28 atoms), ordering F2-1 (P-1, 28 atoms) and ordering F2-219 (P1, 28 atoms), which stand for 52%, 21%, 14% and 13% of its weight at 300 K, each for itself and for any uncalculated orderings that are assigned to it. Its values are their averages with those weights, scaled to add up to one, at every temperature, and a spread is their weighted standard deviation. Each is a periodic ordering, so disorder within a crystal isn't included.

### Ordering F2-53

The structure (28 atoms in the primitive cell) is at rest in the potential, and its harmonic constants come from a supercell of 1400 atoms.

#### How anharmonic it is

Six supercells were drawn at each temperature from the harmonic phonons' own distribution of displacements, with zero-point motion and without modes under 0.3 THz. The measure is the rms of the force that the harmonic constants miss, over the rms of the whole force. The test's supercell is smaller than the phonons', and has harmonic constants of its own. Perturbation theory is taken here to be rough where that passes 0.4.

| T (K) | All atoms | Cu | Cr | Zn | Br | I |
| --- | --- | --- | --- | --- | --- | --- |
| 100 | 0.167 | 0.216 | 0.132 | 0.201 | 0.178 | 0.154 |
| 300 | 0.255 | 0.356 | 0.214 | 0.299 | 0.251 | 0.242 |
| 600 | 0.349 | 0.459 | 0.290 | 0.402 | 0.350 | 0.333 |

#### Third-order force constants

Each atom of the primitive cell was moved by ±0.03 Å along each axis, together with each atom within 6.74 Å of it, in a supercell of 140 atoms. That took 47,232 supercells. From the force F on a third atom, Φ = −[F(+,+) − F(+,−) − F(−,+) + F(−,−)]/(4h²), where h is the step. The constants were kept for the 30,100 ordered sets of three atoms, the first in the primitive cell, that all lie within that range of one another. They should not depend on the order of the three, and averaging over the orders changed them by 1.14%. They should also sum to zero over any one atom, since moving the whole crystal costs nothing. The cut-off breaks that rule slightly, and restoring it changed them by 0.68%.

#### Widths

A mode decays into two others, or merges with one, at a rate given by the golden rule, and its width is that rate over 2π. The sum runs over a mesh of 210 wave vectors, of which 106 are distinct, with tetrahedra for the conservation of energy. Natural isotopes add a width that doesn't depend on temperature. Widths here are full widths in THz, and a lifetime is τ = 1/(2π × width). These are the optical modes at Γ. The rule fails for a mode that is wider than its frequency, and overstates the isotopes' width in a flat branch. No separate long-range electric term is added to the phonons, so the splitting of longitudinal from transverse optical modes is missing at Γ and rough near it.

| Mode | THz | Width at 100 K | 300 K | 600 K | From isotopes | Lifetime at 300 K (ps) |
| --- | --- | --- | --- | --- | --- | --- |
| 4 | 0.95 | 0.0060 | 0.0194 | 0.0392 | 0.0000 | 8.18 |
| 5 | 1.09 | 0.0053 | 0.0181 | 0.0367 | 0.0001 | 8.77 |
| 6 | 1.09 | 0.0044 | 0.0150 | 0.0304 | 0.0000 | 10.6 |
| 7 | 1.28 | 0.0078 | 0.0257 | 0.0518 | 0.0001 | 6.18 |
| 8 | 1.35 | 0.0049 | 0.0163 | 0.0330 | 0.0001 | 9.69 |
| 9 | 1.43 | 0.0069 | 0.0228 | 0.0460 | 0.0001 | 6.96 |
| 10 | 1.51 | 0.0075 | 0.0246 | 0.0496 | 0.0000 | 6.47 |
| 11 | 1.55 | 0.0076 | 0.0252 | 0.0509 | 0.0001 | 6.30 |
| 12 | 1.59 | 0.0069 | 0.0229 | 0.0465 | 0.0002 | 6.88 |
| 13 | 1.66 | 0.0092 | 0.0289 | 0.0582 | 0.0001 | 5.47 |
| 14 | 1.70 | 0.0075 | 0.0242 | 0.0489 | 0.0001 | 6.54 |
| 15 | 1.72 | 0.0078 | 0.0251 | 0.0506 | 0.0002 | 6.28 |
| 16 | 1.91 | 0.0095 | 0.0316 | 0.0640 | 0.0003 | 4.98 |
| 17 | 1.95 | 0.0108 | 0.0349 | 0.0705 | 0.0003 | 4.51 |
| 18 | 2.00 | 0.0101 | 0.0325 | 0.0656 | 0.0003 | 4.85 |
| 19 | 2.12 | 0.0087 | 0.0285 | 0.0577 | 0.0006 | 5.46 |
| 20 | 2.17 | 0.0116 | 0.0368 | 0.0740 | 0.0007 | 4.24 |
| 21 | 2.20 | 0.0121 | 0.0403 | 0.0816 | 0.0004 | 3.91 |
| 22 | 2.28 | 0.0126 | 0.0405 | 0.0817 | 0.0009 | 3.85 |
| 23 | 2.31 | 0.0101 | 0.0334 | 0.0674 | 0.0012 | 4.60 |
| 24 | 2.37 | 0.0074 | 0.0246 | 0.0497 | 0.0010 | 6.22 |
| 25 | 2.44 | 0.0116 | 0.0373 | 0.0753 | 0.0007 | 4.19 |
| 26 | 2.49 | 0.0120 | 0.0398 | 0.0805 | 0.0007 | 3.93 |
| 27 | 2.51 | 0.0113 | 0.0385 | 0.0782 | 0.0014 | 3.99 |
| 28 | 2.56 | 0.0105 | 0.0342 | 0.0690 | 0.0013 | 4.48 |
| 29 | 2.69 | 0.0156 | 0.0520 | 0.1053 | 0.0010 | 3.00 |
| 30 | 2.77 | 0.0103 | 0.0338 | 0.0682 | 0.0010 | 4.58 |
| 31 | 2.81 | 0.0119 | 0.0388 | 0.0783 | 0.0008 | 4.03 |
| 32 | 2.84 | 0.0135 | 0.0441 | 0.0890 | 0.0010 | 3.53 |
| 33 | 2.88 | 0.0124 | 0.0407 | 0.0822 | 0.0006 | 3.85 |
| 34 | 2.93 | 0.0107 | 0.0342 | 0.0690 | 0.0016 | 4.44 |
| 35 | 2.97 | 0.0114 | 0.0362 | 0.0729 | 0.0009 | 4.30 |
| 36 | 3.02 | 0.0161 | 0.0538 | 0.1090 | 0.0004 | 2.94 |
| 37 | 3.14 | 0.0201 | 0.0647 | 0.1304 | 0.0013 | 2.41 |
| 38 | 3.22 | 0.0117 | 0.0381 | 0.0770 | 0.0003 | 4.14 |
| 39 | 3.28 | 0.0174 | 0.0560 | 0.1130 | 0.0019 | 2.75 |
| 40 | 3.33 | 0.0161 | 0.0515 | 0.1037 | 0.0011 | 3.03 |
| 41 | 3.36 | 0.0134 | 0.0425 | 0.0857 | 0.0026 | 3.53 |
| 42 | 3.46 | 0.0135 | 0.0435 | 0.0879 | 0.0007 | 3.60 |
| 43 | 3.57 | 0.0114 | 0.0386 | 0.0784 | 0.0017 | 3.95 |
| 44 | 3.62 | 0.0170 | 0.0553 | 0.1117 | 0.0019 | 2.78 |
| 45 | 3.66 | 0.0138 | 0.0429 | 0.0862 | 0.0000 | 3.71 |
| 46 | 3.70 | 0.0151 | 0.0472 | 0.0949 | 0.0029 | 3.18 |
| 47 | 3.96 | 0.0124 | 0.0419 | 0.0852 | 0.0047 | 3.42 |
| 48 | 4.09 | 0.0214 | 0.0720 | 0.1462 | 0.0143 | 1.84 |
| 49 | 4.12 | 0.0116 | 0.0368 | 0.0742 | 0.0008 | 4.23 |
| 50 | 4.20 | 0.0143 | 0.0452 | 0.0911 | 0.0203 | 2.43 |
| 51 | 4.28 | 0.0170 | 0.0536 | 0.1079 | 0.0037 | 2.78 |
| 52 | 4.36 | 0.0329 | 0.0986 | 0.1977 | 0.0226 | 1.31 |
| 53 | 4.42 | 0.0241 | 0.0800 | 0.1622 | 0.0125 | 1.72 |
| 54 | 4.52 | 0.0152 | 0.0490 | 0.0991 | 0.1486 | 0.805 |
| 55 | 4.60 | 0.0174 | 0.0562 | 0.1137 | 0.0000 | 2.83 |
| 56 | 4.68 | 0.0494 | 0.1427 | 0.2846 | 0.0000 | 1.12 |
| 57 | 4.89 | 0.0169 | 0.0537 | 0.1083 | 0.0832 | 1.16 |
| 58 | 5.07 | 0.0267 | 0.0801 | 0.1606 | 0.0075 | 1.82 |
| 59 | 5.16 | 0.0175 | 0.0553 | 0.1116 | 0.0735 | 1.24 |
| 60 | 5.20 | 0.0354 | 0.1055 | 0.2113 | 0.0338 | 1.14 |
| 61 | 5.21 | 0.0219 | 0.0648 | 0.1297 | 0.0115 | 2.08 |
| 62 | 5.32 | 0.0362 | 0.1048 | 0.2090 | 0.0077 | 1.42 |
| 63 | 5.54 | 0.0483 | 0.1412 | 0.2821 | 0.0043 | 1.09 |
| 64 | 5.62 | 0.0368 | 0.1055 | 0.2103 | 0.0270 | 1.20 |
| 65 | 5.67 | 0.0385 | 0.1106 | 0.2205 | 0.0810 | 0.830 |
| 66 | 5.72 | 0.0352 | 0.1009 | 0.2010 | 0.1125 | 0.746 |
| 67 | 6.60 | 0.0207 | 0.0569 | 0.1128 | 0.2278 | 0.559 |
| 68 | 6.62 | 0.0513 | 0.1508 | 0.3012 | 0.0153 | 0.958 |
| 69 | 6.85 | 0.0325 | 0.0882 | 0.1747 | 0.0713 | 0.997 |
| 70 | 6.91 | 0.0366 | 0.1011 | 0.2006 | 0.0864 | 0.849 |
| 71 | 7.04 | 0.0441 | 0.1219 | 0.2417 | 0.0668 | 0.844 |
| 72 | 7.06 | 0.0199 | 0.0548 | 0.1088 | 0.0564 | 1.43 |
| 73 | 7.25 | 0.0241 | 0.0703 | 0.1403 | 0.0000 | 2.27 |
| 74 | 7.40 | 0.0273 | 0.0734 | 0.1451 | 0.0355 | 1.46 |
| 75 | 7.46 | 0.0329 | 0.0880 | 0.1739 | 0.0228 | 1.44 |
| 76 | 7.67 | 0.0584 | 0.1467 | 0.2878 | 0.0193 | 0.958 |
| 77 | 7.85 | 0.0254 | 0.0660 | 0.1300 | 0.0432 | 1.46 |
| 78 | 8.09 | 0.0554 | 0.1357 | 0.2652 | 0.1104 | 0.647 |
| 79 | 8.15 | 0.0437 | 0.1130 | 0.2222 | 0.0778 | 0.834 |
| 80 | 8.21 | 0.0235 | 0.0598 | 0.1174 | 0.0177 | 2.05 |
| 81 | 8.45 | 0.0324 | 0.0796 | 0.1557 | 0.0576 | 1.16 |
| 82 | 8.46 | 0.0293 | 0.0722 | 0.1413 | 0.0328 | 1.51 |
| 83 | 8.55 | 0.0268 | 0.0647 | 0.1263 | 0.0069 | 2.22 |
| 84 | 8.83 | 0.0269 | 0.0672 | 0.1315 | 0.0303 | 1.63 |

Over the whole mesh at 300 K, with the branches numbered by frequency and the means weighted by heat capacity:

| Branch | Mean THz | Heat capacity (kJ/(m³ K)) | Mean speed (km/s) | Mean width (THz) | Particle conductivity (mW/(m K)) |
| --- | --- | --- | --- | --- | --- |
| 1 | 0.57 | 17.3 | 0.995 | 0.0081 | 187.3 |
| 2 | 0.67 | 17.3 | 1.008 | 0.0094 | 190.8 |
| 3 | 0.82 | 17.3 | 0.894 | 0.0123 | 139.6 |
| 4 | 0.95 | 17.4 | 0.584 | 0.0154 | 31.7 |
| 5 | 1.06 | 17.4 | 0.608 | 0.0166 | 29.0 |
| 6 | 1.16 | 17.4 | 0.585 | 0.0181 | 22.6 |
| 7 | 1.26 | 17.4 | 0.610 | 0.0200 | 26.9 |
| 8 | 1.34 | 17.4 | 0.382 | 0.0204 | 8.4 |
| 9 | 1.42 | 17.3 | 0.417 | 0.0215 | 10.3 |
| 10 | 1.49 | 17.3 | 0.363 | 0.0239 | 6.9 |
| 11 | 1.55 | 17.3 | 0.254 | 0.0249 | 3.5 |
| 12 | 1.61 | 17.3 | 0.289 | 0.0237 | 3.9 |
| 13 | 1.66 | 17.3 | 0.295 | 0.0237 | 4.2 |
| 14 | 1.73 | 17.3 | 0.334 | 0.0247 | 5.1 |
| 15 | 1.79 | 17.3 | 0.268 | 0.0255 | 3.3 |
| 16 | 1.85 | 17.3 | 0.232 | 0.0275 | 2.2 |
| 17 | 1.92 | 17.3 | 0.295 | 0.0295 | 3.4 |
| 18 | 1.99 | 17.3 | 0.279 | 0.0311 | 2.8 |
| 19 | 2.06 | 17.3 | 0.310 | 0.0299 | 3.4 |
| 20 | 2.13 | 17.3 | 0.282 | 0.0314 | 3.0 |
| 21 | 2.19 | 17.2 | 0.241 | 0.0345 | 1.8 |
| 22 | 2.26 | 17.2 | 0.159 | 0.0326 | 0.9 |
| 23 | 2.33 | 17.2 | 0.189 | 0.0347 | 1.2 |
| 24 | 2.38 | 17.2 | 0.134 | 0.0374 | 0.6 |
| 25 | 2.43 | 17.2 | 0.206 | 0.0360 | 1.3 |
| 26 | 2.50 | 17.2 | 0.220 | 0.0385 | 1.6 |
| 27 | 2.56 | 17.2 | 0.227 | 0.0403 | 1.5 |
| 28 | 2.61 | 17.2 | 0.218 | 0.0400 | 1.4 |
| 29 | 2.67 | 17.2 | 0.184 | 0.0411 | 1.0 |
| 30 | 2.71 | 17.2 | 0.174 | 0.0411 | 0.9 |
| 31 | 2.77 | 17.1 | 0.173 | 0.0493 | 0.7 |
| 32 | 2.82 | 17.1 | 0.195 | 0.0491 | 0.9 |
| 33 | 2.87 | 17.1 | 0.224 | 0.0390 | 1.4 |
| 34 | 2.92 | 17.1 | 0.220 | 0.0381 | 1.4 |
| 35 | 2.99 | 17.1 | 0.197 | 0.0405 | 1.1 |
| 36 | 3.06 | 17.1 | 0.302 | 0.0484 | 2.8 |
| 37 | 3.13 | 17.1 | 0.201 | 0.0574 | 0.9 |
| 38 | 3.19 | 17.0 | 0.215 | 0.0532 | 1.0 |
| 39 | 3.27 | 17.0 | 0.179 | 0.0512 | 0.7 |
| 40 | 3.33 | 17.0 | 0.171 | 0.0517 | 0.6 |
| 41 | 3.37 | 17.0 | 0.200 | 0.0482 | 0.9 |
| 42 | 3.43 | 17.0 | 0.194 | 0.0451 | 0.9 |
| 43 | 3.56 | 17.0 | 0.091 | 0.0518 | 0.2 |
| 44 | 3.62 | 16.9 | 0.125 | 0.0469 | 0.4 |
| 45 | 3.68 | 16.9 | 0.092 | 0.0662 | 0.2 |
| 46 | 3.75 | 16.9 | 0.214 | 0.0481 | 1.3 |
| 47 | 3.92 | 16.9 | 0.167 | 0.0543 | 0.6 |
| 48 | 4.09 | 16.8 | 0.201 | 0.0782 | 0.6 |
| 49 | 4.16 | 16.8 | 0.121 | 0.0498 | 0.4 |
| 50 | 4.20 | 16.8 | 0.068 | 0.0642 | 0.1 |
| 51 | 4.27 | 16.8 | 0.029 | 0.1152 | 0.0 |
| 52 | 4.37 | 16.7 | 0.039 | 0.1387 | 0.0 |
| 53 | 4.41 | 16.7 | 0.134 | 0.0780 | 0.2 |
| 54 | 4.52 | 16.7 | 0.021 | 0.1365 | 0.0 |
| 55 | 4.57 | 16.7 | 0.071 | 0.0797 | 0.1 |
| 56 | 4.67 | 16.6 | 0.027 | 0.2262 | 0.0 |
| 57 | 4.90 | 16.6 | 0.023 | 0.1437 | 0.0 |
| 58 | 5.09 | 16.5 | 0.119 | 0.0804 | 0.2 |
| 59 | 5.15 | 16.5 | 0.041 | 0.0973 | 0.0 |
| 60 | 5.18 | 16.5 | 0.060 | 0.0893 | 0.0 |
| 61 | 5.22 | 16.4 | 0.101 | 0.1234 | 0.1 |
| 62 | 5.31 | 16.4 | 0.134 | 0.0983 | 0.2 |
| 63 | 5.50 | 16.3 | 0.135 | 0.1533 | 0.1 |
| 64 | 5.60 | 16.3 | 0.087 | 0.1104 | 0.1 |
| 65 | 5.67 | 16.3 | 0.055 | 0.2074 | 0.0 |
| 66 | 5.72 | 16.3 | 0.068 | 0.2007 | 0.0 |
| 67 | 6.60 | 15.9 | 0.051 | 0.2597 | 0.0 |
| 68 | 6.66 | 15.9 | 0.180 | 0.1785 | 0.2 |
| 69 | 6.84 | 15.8 | 0.141 | 0.1915 | 0.1 |
| 70 | 6.89 | 15.8 | 0.109 | 0.1901 | 0.1 |
| 71 | 7.05 | 15.7 | 0.103 | 0.1217 | 0.1 |
| 72 | 7.11 | 15.7 | 0.287 | 0.1163 | 0.7 |
| 73 | 7.28 | 15.6 | 0.148 | 0.1059 | 0.3 |
| 74 | 7.43 | 15.5 | 0.239 | 0.1380 | 0.4 |
| 75 | 7.54 | 15.5 | 0.322 | 0.0736 | 1.6 |
| 76 | 7.71 | 15.4 | 0.291 | 0.1127 | 0.8 |
| 77 | 7.87 | 15.3 | 0.145 | 0.1673 | 0.2 |
| 78 | 8.10 | 15.2 | 0.147 | 0.1503 | 0.2 |
| 79 | 8.16 | 15.1 | 0.126 | 0.1479 | 0.1 |
| 80 | 8.23 | 15.1 | 0.133 | 0.1188 | 0.1 |
| 81 | 8.44 | 15.0 | 0.101 | 0.1393 | 0.1 |
| 82 | 8.50 | 15.0 | 0.158 | 0.0966 | 0.3 |
| 83 | 8.65 | 14.9 | 0.308 | 0.1270 | 0.8 |
| 84 | 8.83 | 14.8 | 0.257 | 0.1056 | 0.6 |

The heat capacity comes to 1.40 MJ/(m³ K), and the last column to 0.725 W/(m K). The mean mode moves at 0.23 km/s and has a width of 0.075 THz, against a mean spacing between branches of 8.92/84 = 0.11 THz. Weighted by the particle conductivity, the median speed is 1.29 km/s, the median lifetime 20 ps and the median mean free path 30 nm.

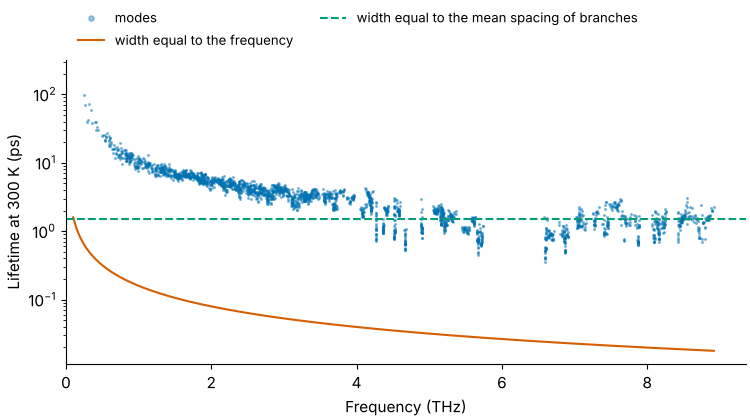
The lifetimes at 300 K of 2,500 modes of ordering F2-53, picked at random from the mesh's distinct wave vectors. Modes below the dashed line overlap their neighbours, as do some above it where branches crowd. Below the solid line a mode would hardly oscillate, and none of those drawn lies there.

#### The conductivity

Conductivities are in W/(m K). x, y and z are the Cartesian axes in which the conventional cell's unit vectors are a = (−0.998, 0.063, 0.024), b = (0.118, 0.991, 0.055), c = (−0.004, −0.379, −0.925).

| T (K) | xx | yy | zz | yz | xz | xy | Mean as particles | Mean between branches | Mean in total | Width ÷ frequency, capped at 100%, mean by heat capacity |
| --- | --- | --- | --- | --- | --- | --- | --- | --- | --- | --- |
| 50 | 3.634 | 6.542 | 5.378 | 1.143 | 0.930 | 1.491 | 5.170 | 0.015 | 5.185 | 0.2% |
| 100 | 1.631 | 2.950 | 2.403 | 0.512 | 0.406 | 0.671 | 2.285 | 0.043 | 2.328 | 0.5% |
| 150 | 1.079 | 1.962 | 1.584 | 0.337 | 0.263 | 0.446 | 1.478 | 0.064 | 1.542 | 0.7% |
| 200 | 0.821 | 1.502 | 1.204 | 0.256 | 0.197 | 0.342 | 1.096 | 0.079 | 1.175 | 1.0% |
| 300 | 0.575 | 1.063 | 0.842 | 0.178 | 0.134 | 0.244 | 0.725 | 0.101 | 0.827 | 1.4% |
| 400 | 0.457 | 0.853 | 0.669 | 0.141 | 0.104 | 0.197 | 0.543 | 0.117 | 0.660 | 1.9% |
| 500 | 0.389 | 0.730 | 0.568 | 0.118 | 0.087 | 0.170 | 0.434 | 0.128 | 0.563 | 2.4% |
| 600 | 0.345 | 0.650 | 0.503 | 0.103 | 0.075 | 0.152 | 0.362 | 0.138 | 0.499 | 2.9% |
| 750 | 0.303 | 0.571 | 0.440 | 0.088 | 0.064 | 0.134 | 0.289 | 0.148 | 0.438 | 3.6% |
| 900 | 0.276 | 0.519 | 0.399 | 0.078 | 0.057 | 0.122 | 0.241 | 0.157 | 0.398 | 4.3% |

At 300 K the principal values are 0.464, 0.743 and 1.27, and the terms between branches give 12% of the mean. From 300 to 600 K the mean goes as T to the power −0.73, where particles with a classical heat capacity would give −1. The value at 50 K hangs on few modes, and is the least sure.

With the heat capacity C, the mean conductivity gives the diffusivity κ/C, which sets how fast a change of temperature spreads, and the effusivity √(κC), which sets how much heat a surface takes up.

| T (K) | κ (W/(m K)) | C (MJ/(m³ K)) | Diffusivity (mm²/s) | Effusivity (W √s/(m² K)) |
| --- | --- | --- | --- | --- |
| 100 | 2.33 | 1.06 | 2.20 | 1570 |
| 300 | 0.827 | 1.40 | 0.591 | 1080 |
| 600 | 0.499 | 1.45 | 0.345 | 850 |

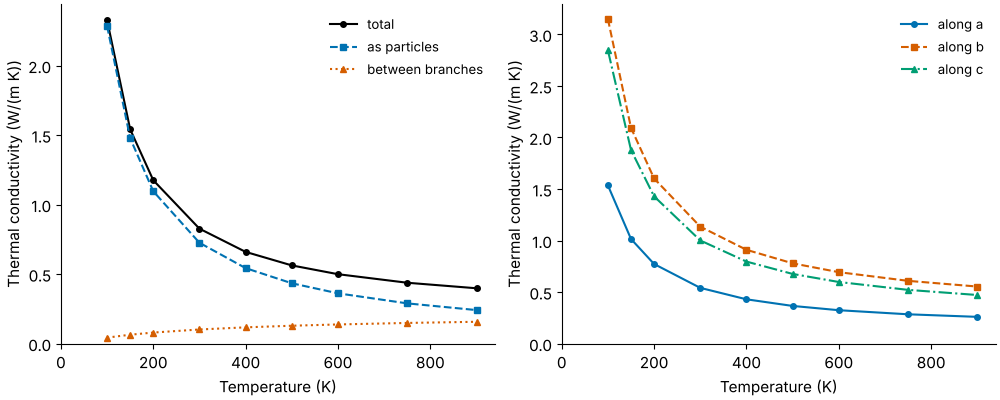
The lattice's thermal conductivity of ordering F2-53, from the first run (on a mesh, with Lorentzian lines), as the mean over directions with its two parts (left), and in total along the conventional cell's axes (right).

#### Which phonons carry it

| Frequency (THz) | Particle conductivity at 300 K (mW/(m K)) |
| --- | --- |
| 0.00 to 0.45 | 163.3 |
| 0.45 to 0.89 | 357.6 |
| 0.89 to 1.34 | 109.2 |
| 1.34 to 1.78 | 41.8 |
| 1.78 to 2.23 | 18.1 |
| 2.23 to 2.68 | 9.3 |
| 2.68 to 3.12 | 9.7 |
| 3.12 to 3.57 | 5.1 |
| 3.57 to 4.01 | 2.5 |
| 4.01 to 4.46 | 1.3 |
| 4.46 to 4.90 | 0.1 |
| 4.90 to 5.35 | 0.5 |
| 5.35 to 5.80 | 0.2 |
| 5.80 to 6.24 | 0.0 |
| 6.24 to 6.69 | 0.2 |
| 6.69 to 7.13 | 0.9 |
| 7.13 to 7.58 | 2.1 |
| 7.58 to 8.03 | 1.2 |
| 8.03 to 8.47 | 0.5 |
| 8.47 to 8.92 | 1.7 |

| Mean free path up to (nm) | Share of the particle conductivity |
| --- | --- |
| 0.24 | 0.2% |
| 0.48 | 0.8% |
| 0.96 | 2.6% |
| 1.9 | 6.3% |
| 3.9 | 11.6% |
| 7.7 | 20.1% |
| 15 | 33.0% |
| 31 | 51.4% |
| 62 | 76.6% |
| 124 | 90.2% |

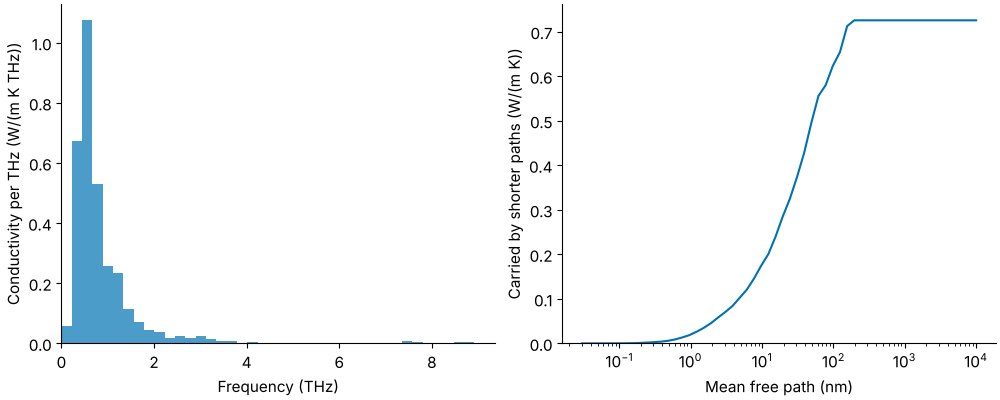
Which phonons of ordering F2-53 carry the particle part of the conductivity at 300 K, by frequency (left) and accumulated over mean free path (right). Half of it comes from under 0.6 THz, and half from paths shorter than 30 nm.

Walls a distance L apart add a rate of about v/L to each mode. This is the mean conductivity with them, taking the terms between branches as unchanged, beside that of an isotopically pure crystal.

| T (K) | Large crystal | L = 10 nm | L = 30 nm | L = 100 nm | L = 1,000 nm | No isotopes |
| --- | --- | --- | --- | --- | --- | --- |
| 100 | 2.33 | 0.432 | 0.767 | 1.26 | 2.07 | 2.35 |
| 300 | 0.827 | 0.347 | 0.489 | 0.644 | 0.798 | 0.831 |
| 600 | 0.499 | 0.305 | 0.378 | 0.443 | 0.492 | 0.501 |

#### Convergence

At 300 K, as means over directions in W/(m K):

| Run | Wave vectors | Range of the constants (Å) | As particles | Between branches | Total |
| --- | --- | --- | --- | --- | --- |
| Main | 210 | 6.74 | 0.725 | 0.101 | 0.827 |
| Coarser mesh | 80 | 6.74 | 0.657 | 0.104 | 0.761 |
| Coarser mesh and shorter range | 80 | 5.53 | 0.626 | 0.106 | 0.732 |

The bar below also uses the test against r²SCAN+rVV10 that was made for the thermal expansion, in which the potential's harmonic forces were 0.96 times DFT's, and its anharmonic ones 0.95 times.

The runs' differences give an error bar on the mean at 300 K. Where the finer mesh gives more, what a mesh misses is taken to go as its spacing. The particle part goes as the harmonic constants to the power 3.5, over the square of the cubic ones, and the coherence roughly as the root of the harmonic ones. Scaling each set to match DFT's forces gives the last two rows.

| Source | Arithmetic | Change (W/(m K)) |
| --- | --- | --- |
| Mesh, carried on to an endless one | (0.827 − 0.761)/(∛(210/80) − 1) | 0.174 |
| Range of the constants | 0.732 − 0.761 | −0.029 |
| The potential against DFT, in the particle part | 0.725 × (0.95²/0.96^3.5 − 1) | 0.030 |
| The potential against DFT, in the coherence | 0.101 × (1/√0.96 − 1) | 0.002 |

The root of the sum of their squares is 0.179 W/(m K).

A finite mesh misses the longest sound waves, and relaxation times treat collisions that keep the crystal momentum as if they resisted the flow. Both tend to make the value too low, and leaving out four-phonon scattering and defects makes it too high.

### Ordering F2-4

The structure (28 atoms in the primitive cell) is at rest in the potential, and its harmonic constants come from a supercell of 1456 atoms.

#### How anharmonic it is

Six supercells were drawn at each temperature from the harmonic phonons' own distribution of displacements, with zero-point motion and without modes under 0.3 THz. The measure is the rms of the force that the harmonic constants miss, over the rms of the whole force. The test's supercell is smaller than the phonons', and has harmonic constants of its own. Perturbation theory is taken here to be rough where that passes 0.4.

| T (K) | All atoms | Cr | Cu | Zn | Br | I |
| --- | --- | --- | --- | --- | --- | --- |
| 100 | 0.168 | 0.127 | 0.197 | 0.227 | 0.173 | 0.148 |
| 300 | 0.283 | 0.231 | 0.375 | 0.346 | 0.282 | 0.243 |
| 600 | 0.346 | 0.298 | 0.423 | 0.420 | 0.346 | 0.323 |

#### Third-order force constants

Each atom of the primitive cell was moved by ±0.03 Å along each axis, together with each atom within 6.84 Å of it, in a supercell of 168 atoms. That took 50,112 supercells. From the force F on a third atom, Φ = −[F(+,+) − F(+,−) − F(−,+) + F(−,−)]/(4h²), where h is the step. The constants were kept for the 32,824 ordered sets of three atoms, the first in the primitive cell, that all lie within that range of one another. They should not depend on the order of the three, and averaging over the orders changed them by 0.68%. They should also sum to zero over any one atom, since moving the whole crystal costs nothing. The cut-off breaks that rule slightly, and restoring it changed them by 0.66%.

#### Widths

A mode decays into two others, or merges with one, at a rate given by the golden rule, and its width is that rate over 2π. The sum runs over a mesh of 210 wave vectors, of which 106 are distinct, with tetrahedra for the conservation of energy. Natural isotopes add a width that doesn't depend on temperature. Widths here are full widths in THz, and a lifetime is τ = 1/(2π × width). These are the optical modes at Γ. The rule fails for a mode that is wider than its frequency, and overstates the isotopes' width in a flat branch. No separate long-range electric term is added to the phonons, so the splitting of longitudinal from transverse optical modes is missing at Γ and rough near it.

| Mode | THz | Width at 100 K | 300 K | 600 K | From isotopes | Lifetime at 300 K (ps) |
| --- | --- | --- | --- | --- | --- | --- |
| 4 | 1.02 | 0.0056 | 0.0181 | 0.0365 | 0.0000 | 8.78 |
| 5 | 1.11 | 0.0055 | 0.0182 | 0.0368 | 0.0001 | 8.71 |
| 6 | 1.16 | 0.0043 | 0.0144 | 0.0291 | 0.0000 | 11.1 |
| 7 | 1.27 | 0.0069 | 0.0224 | 0.0452 | 0.0001 | 7.08 |
| 8 | 1.42 | 0.0061 | 0.0203 | 0.0411 | 0.0001 | 7.78 |
| 9 | 1.43 | 0.0044 | 0.0152 | 0.0307 | 0.0001 | 10.4 |
| 10 | 1.54 | 0.0051 | 0.0171 | 0.0346 | 0.0001 | 9.26 |
| 11 | 1.59 | 0.0070 | 0.0234 | 0.0473 | 0.0003 | 6.73 |
| 12 | 1.66 | 0.0088 | 0.0295 | 0.0598 | 0.0001 | 5.37 |
| 13 | 1.71 | 0.0066 | 0.0217 | 0.0439 | 0.0002 | 7.26 |
| 14 | 1.73 | 0.0080 | 0.0256 | 0.0516 | 0.0002 | 6.16 |
| 15 | 1.75 | 0.0076 | 0.0247 | 0.0498 | 0.0006 | 6.29 |
| 16 | 1.91 | 0.0072 | 0.0245 | 0.0497 | 0.0004 | 6.38 |
| 17 | 1.92 | 0.0084 | 0.0276 | 0.0559 | 0.0006 | 5.63 |
| 18 | 2.00 | 0.0094 | 0.0311 | 0.0628 | 0.0008 | 4.99 |
| 19 | 2.09 | 0.0074 | 0.0243 | 0.0491 | 0.0005 | 6.41 |
| 20 | 2.18 | 0.0119 | 0.0385 | 0.0776 | 0.0004 | 4.09 |
| 21 | 2.23 | 0.0109 | 0.0361 | 0.0730 | 0.0009 | 4.30 |
| 22 | 2.29 | 0.0107 | 0.0348 | 0.0701 | 0.0008 | 4.48 |
| 23 | 2.32 | 0.0109 | 0.0356 | 0.0719 | 0.0022 | 4.20 |
| 24 | 2.38 | 0.0096 | 0.0320 | 0.0648 | 0.0006 | 4.87 |
| 25 | 2.44 | 0.0120 | 0.0383 | 0.0771 | 0.0012 | 4.04 |
| 26 | 2.49 | 0.0079 | 0.0260 | 0.0526 | 0.0011 | 5.86 |
| 27 | 2.52 | 0.0083 | 0.0269 | 0.0543 | 0.0007 | 5.77 |
| 28 | 2.54 | 0.0068 | 0.0224 | 0.0452 | 0.0011 | 6.77 |
| 29 | 2.63 | 0.0149 | 0.0488 | 0.0985 | 0.0007 | 3.21 |
| 30 | 2.75 | 0.0116 | 0.0375 | 0.0757 | 0.0010 | 4.13 |
| 31 | 2.82 | 0.0092 | 0.0311 | 0.0630 | 0.0007 | 5.00 |
| 32 | 2.85 | 0.0135 | 0.0453 | 0.0918 | 0.0005 | 3.47 |
| 33 | 2.94 | 0.0114 | 0.0372 | 0.0751 | 0.0010 | 4.17 |
| 34 | 2.95 | 0.0126 | 0.0415 | 0.0839 | 0.0003 | 3.80 |
| 35 | 3.01 | 0.0128 | 0.0415 | 0.0838 | 0.0004 | 3.80 |
| 36 | 3.04 | 0.0162 | 0.0533 | 0.1078 | 0.0008 | 2.94 |
| 37 | 3.07 | 0.0175 | 0.0556 | 0.1119 | 0.0009 | 2.82 |
| 38 | 3.14 | 0.0098 | 0.0303 | 0.0610 | 0.0007 | 5.12 |
| 39 | 3.18 | 0.0167 | 0.0525 | 0.1055 | 0.0009 | 2.98 |
| 40 | 3.28 | 0.0132 | 0.0424 | 0.0855 | 0.0008 | 3.69 |
| 41 | 3.33 | 0.0182 | 0.0614 | 0.1246 | 0.0008 | 2.56 |
| 42 | 3.33 | 0.0163 | 0.0535 | 0.1082 | 0.0008 | 2.93 |
| 43 | 3.42 | 0.0128 | 0.0409 | 0.0824 | 0.0027 | 3.65 |
| 44 | 3.49 | 0.0094 | 0.0296 | 0.0595 | 0.0003 | 5.32 |
| 45 | 3.70 | 0.0132 | 0.0404 | 0.0812 | 0.0003 | 3.90 |
| 46 | 3.76 | 0.0125 | 0.0425 | 0.0864 | 0.0021 | 3.56 |
| 47 | 3.77 | 0.0175 | 0.0541 | 0.1087 | 0.0018 | 2.85 |
| 48 | 3.99 | 0.0124 | 0.0446 | 0.0912 | 0.0071 | 3.08 |
| 49 | 4.10 | 0.0217 | 0.0678 | 0.1365 | 0.0003 | 2.34 |
| 50 | 4.16 | 0.0175 | 0.0567 | 0.1146 | 0.0061 | 2.53 |
| 51 | 4.18 | 0.0263 | 0.0822 | 0.1653 | 0.0016 | 1.90 |
| 52 | 4.33 | 0.0325 | 0.0968 | 0.1937 | 0.0005 | 1.64 |
| 53 | 4.42 | 0.0258 | 0.0779 | 0.1562 | 0.0267 | 1.52 |
| 54 | 4.54 | 0.0246 | 0.0744 | 0.1492 | 0.0000 | 2.14 |
| 55 | 4.58 | 0.0142 | 0.0431 | 0.0864 | 0.0035 | 3.42 |
| 56 | 4.58 | 0.0199 | 0.0635 | 0.1284 | 0.0030 | 2.39 |
| 57 | 4.81 | 0.0217 | 0.0717 | 0.1454 | 0.0525 | 1.28 |
| 58 | 5.15 | 0.0289 | 0.0894 | 0.1798 | 0.0113 | 1.58 |
| 59 | 5.21 | 0.0171 | 0.0520 | 0.1043 | 0.0251 | 2.06 |
| 60 | 5.22 | 0.0177 | 0.0529 | 0.1060 | 0.0522 | 1.51 |
| 61 | 5.25 | 0.0172 | 0.0510 | 0.1020 | 0.0150 | 2.41 |
| 62 | 5.46 | 0.0348 | 0.1040 | 0.2082 | 0.0000 | 1.53 |
| 63 | 5.59 | 0.0338 | 0.0961 | 0.1913 | 0.0098 | 1.50 |
| 64 | 5.80 | 0.0288 | 0.0819 | 0.1631 | 0.0740 | 1.02 |
| 65 | 5.82 | 0.0322 | 0.0931 | 0.1857 | 0.0225 | 1.38 |
| 66 | 5.86 | 0.0291 | 0.0823 | 0.1636 | 0.0388 | 1.31 |
| 67 | 6.50 | 0.0292 | 0.0787 | 0.1558 | 0.1261 | 0.777 |
| 68 | 6.58 | 0.0352 | 0.0937 | 0.1850 | 0.1747 | 0.593 |
| 69 | 6.66 | 0.0483 | 0.1449 | 0.2901 | 0.0000 | 1.10 |
| 70 | 7.03 | 0.0267 | 0.0720 | 0.1426 | 0.0027 | 2.13 |
| 71 | 7.07 | 0.0364 | 0.1000 | 0.1983 | 0.0369 | 1.16 |
| 72 | 7.19 | 0.0262 | 0.0741 | 0.1475 | 0.0047 | 2.02 |
| 73 | 7.23 | 0.0252 | 0.0714 | 0.1422 | 0.0101 | 1.95 |
| 74 | 7.27 | 0.0147 | 0.0392 | 0.0774 | 0.0376 | 2.07 |
| 75 | 7.43 | 0.0161 | 0.0435 | 0.0860 | 0.0018 | 3.52 |
| 76 | 7.50 | 0.0346 | 0.0915 | 0.1806 | 0.0469 | 1.15 |
| 77 | 7.76 | 0.0537 | 0.1358 | 0.2664 | 0.0222 | 1.01 |
| 78 | 8.06 | 0.0184 | 0.0479 | 0.0943 | 0.2937 | 0.466 |
| 79 | 8.11 | 0.0523 | 0.1326 | 0.2603 | 0.0000 | 1.20 |
| 80 | 8.27 | 0.1458 | 0.3518 | 0.6865 | 0.0122 | 0.437 |
| 81 | 8.50 | 0.0747 | 0.1782 | 0.3471 | 0.0305 | 0.763 |
| 82 | 8.52 | 0.0294 | 0.0715 | 0.1397 | 0.0321 | 1.54 |
| 83 | 8.54 | 0.0218 | 0.0539 | 0.1054 | 0.0004 | 2.93 |
| 84 | 8.86 | 0.0219 | 0.0560 | 0.1100 | 0.0372 | 1.71 |

Over the whole mesh at 300 K, with the branches numbered by frequency and the means weighted by heat capacity:

| Branch | Mean THz | Heat capacity (kJ/(m³ K)) | Mean speed (km/s) | Mean width (THz) | Particle conductivity (mW/(m K)) |
| --- | --- | --- | --- | --- | --- |
| 1 | 0.63 | 17.6 | 1.088 | 0.0089 | 203.9 |
| 2 | 0.74 | 17.6 | 1.126 | 0.0102 | 218.1 |
| 3 | 0.89 | 17.6 | 0.992 | 0.0130 | 159.6 |
| 4 | 1.02 | 17.7 | 0.665 | 0.0158 | 37.4 |
| 5 | 1.11 | 17.7 | 0.604 | 0.0169 | 28.3 |
| 6 | 1.20 | 17.7 | 0.540 | 0.0182 | 25.0 |
| 7 | 1.29 | 17.7 | 0.532 | 0.0191 | 23.0 |
| 8 | 1.37 | 17.7 | 0.359 | 0.0188 | 8.6 |
| 9 | 1.44 | 17.7 | 0.471 | 0.0207 | 14.1 |
| 10 | 1.50 | 17.7 | 0.494 | 0.0206 | 13.7 |
| 11 | 1.59 | 17.7 | 0.434 | 0.0216 | 10.4 |
| 12 | 1.66 | 17.6 | 0.302 | 0.0238 | 5.3 |
| 13 | 1.71 | 17.6 | 0.316 | 0.0229 | 5.3 |
| 14 | 1.76 | 17.6 | 0.313 | 0.0230 | 4.8 |
| 15 | 1.81 | 17.6 | 0.327 | 0.0229 | 5.6 |
| 16 | 1.86 | 17.6 | 0.296 | 0.0238 | 4.3 |
| 17 | 1.92 | 17.6 | 0.268 | 0.0248 | 3.5 |
| 18 | 1.98 | 17.6 | 0.246 | 0.0274 | 2.9 |
| 19 | 2.05 | 17.6 | 0.320 | 0.0272 | 4.5 |
| 20 | 2.12 | 17.6 | 0.357 | 0.0278 | 5.4 |
| 21 | 2.21 | 17.6 | 0.296 | 0.0326 | 3.1 |
| 22 | 2.28 | 17.5 | 0.206 | 0.0358 | 1.3 |
| 23 | 2.32 | 17.5 | 0.218 | 0.0347 | 1.5 |
| 24 | 2.38 | 17.5 | 0.257 | 0.0312 | 2.2 |
| 25 | 2.44 | 17.5 | 0.224 | 0.0316 | 1.9 |
| 26 | 2.49 | 17.5 | 0.258 | 0.0332 | 2.5 |
| 27 | 2.54 | 17.5 | 0.226 | 0.0336 | 1.9 |
| 28 | 2.59 | 17.5 | 0.244 | 0.0353 | 2.0 |
| 29 | 2.65 | 17.5 | 0.278 | 0.0348 | 2.6 |
| 30 | 2.71 | 17.5 | 0.245 | 0.0391 | 1.8 |
| 31 | 2.75 | 17.5 | 0.232 | 0.0389 | 1.7 |
| 32 | 2.81 | 17.5 | 0.287 | 0.0370 | 2.5 |
| 33 | 2.87 | 17.4 | 0.294 | 0.0389 | 2.5 |
| 34 | 2.92 | 17.4 | 0.253 | 0.0392 | 1.9 |
| 35 | 2.96 | 17.4 | 0.301 | 0.0368 | 3.1 |
| 36 | 3.04 | 17.4 | 0.273 | 0.0415 | 2.2 |
| 37 | 3.09 | 17.4 | 0.259 | 0.0427 | 2.0 |
| 38 | 3.13 | 17.4 | 0.277 | 0.0424 | 2.5 |
| 39 | 3.20 | 17.4 | 0.358 | 0.0481 | 3.1 |
| 40 | 3.29 | 17.3 | 0.320 | 0.0493 | 2.5 |
| 41 | 3.36 | 17.3 | 0.237 | 0.0564 | 1.3 |
| 42 | 3.41 | 17.3 | 0.175 | 0.0553 | 0.8 |
| 43 | 3.47 | 17.3 | 0.158 | 0.0545 | 0.6 |
| 44 | 3.50 | 17.3 | 0.081 | 0.0405 | 0.2 |
| 45 | 3.61 | 17.3 | 0.329 | 0.0479 | 2.5 |
| 46 | 3.74 | 17.2 | 0.176 | 0.0390 | 1.0 |
| 47 | 3.80 | 17.2 | 0.149 | 0.0507 | 0.6 |
| 48 | 3.97 | 17.2 | 0.115 | 0.0638 | 0.2 |
| 49 | 4.13 | 17.1 | 0.151 | 0.0780 | 0.3 |
| 50 | 4.18 | 17.1 | 0.191 | 0.0737 | 0.6 |
| 51 | 4.23 | 17.1 | 0.160 | 0.0894 | 0.3 |
| 52 | 4.30 | 17.1 | 0.138 | 0.1097 | 0.2 |
| 53 | 4.42 | 17.0 | 0.069 | 0.0791 | 0.1 |
| 54 | 4.48 | 17.0 | 0.147 | 0.0666 | 0.4 |
| 55 | 4.56 | 17.0 | 0.062 | 0.0920 | 0.0 |
| 56 | 4.59 | 17.0 | 0.061 | 0.0745 | 0.1 |
| 57 | 4.81 | 16.9 | 0.063 | 0.1173 | 0.0 |
| 58 | 5.16 | 16.8 | 0.035 | 0.1708 | 0.0 |
| 59 | 5.21 | 16.8 | 0.027 | 0.1185 | 0.0 |
| 60 | 5.22 | 16.7 | 0.038 | 0.1044 | 0.0 |
| 61 | 5.24 | 16.7 | 0.080 | 0.0835 | 0.1 |
| 62 | 5.42 | 16.7 | 0.101 | 0.1431 | 0.1 |
| 63 | 5.61 | 16.6 | 0.248 | 0.1015 | 0.6 |
| 64 | 5.76 | 16.5 | 0.187 | 0.0918 | 0.4 |
| 65 | 5.81 | 16.5 | 0.083 | 0.1333 | 0.1 |
| 66 | 5.86 | 16.5 | 0.085 | 0.1378 | 0.1 |
| 67 | 6.51 | 16.2 | 0.098 | 0.1538 | 0.1 |
| 68 | 6.58 | 16.2 | 0.075 | 0.1922 | 0.0 |
| 69 | 6.71 | 16.1 | 0.124 | 0.2180 | 0.1 |
| 70 | 6.98 | 16.0 | 0.198 | 0.1318 | 0.4 |
| 71 | 7.06 | 16.0 | 0.172 | 0.0962 | 0.3 |
| 72 | 7.22 | 15.9 | 0.198 | 0.0935 | 0.4 |
| 73 | 7.27 | 15.9 | 0.178 | 0.0880 | 0.5 |
| 74 | 7.36 | 15.8 | 0.405 | 0.0932 | 1.8 |
| 75 | 7.48 | 15.8 | 0.234 | 0.1030 | 0.6 |
| 76 | 7.54 | 15.7 | 0.250 | 0.0928 | 0.8 |
| 77 | 7.79 | 15.6 | 0.356 | 0.1224 | 1.1 |
| 78 | 8.05 | 15.5 | 0.132 | 0.1707 | 0.2 |
| 79 | 8.15 | 15.4 | 0.119 | 0.2300 | 0.1 |
| 80 | 8.34 | 15.3 | 0.212 | 0.1963 | 0.3 |
| 81 | 8.45 | 15.3 | 0.135 | 0.1208 | 0.2 |
| 82 | 8.50 | 15.2 | 0.172 | 0.1355 | 0.3 |
| 83 | 8.63 | 15.2 | 0.233 | 0.0734 | 0.7 |
| 84 | 8.86 | 15.1 | 0.224 | 0.1026 | 0.5 |

The heat capacity comes to 1.43 MJ/(m³ K), and the last column to 0.847 W/(m K). The mean mode moves at 0.27 km/s and has a width of 0.068 THz, against a mean spacing between branches of 8.94/84 = 0.11 THz. Weighted by the particle conductivity, the median speed is 1.39 km/s, the median lifetime 18 ps and the median mean free path 27 nm.

#### The conductivity

Conductivities are in W/(m K). x, y and z are the Cartesian axes in which the conventional cell's unit vectors are a = (1.000, 0.002, 0.000), b = (0.042, 0.999, 0.001), c = (0.092, 0.412, 0.907).

| T (K) | xx | yy | zz | yz | xz | xy | Mean as particles | Mean between branches | Mean in total | Width ÷ frequency, capped at 100%, mean by heat capacity |
| --- | --- | --- | --- | --- | --- | --- | --- | --- | --- | --- |
| 50 | 4.112 | 7.496 | 6.447 | −0.818 | −0.090 | 1.122 | 5.996 | 0.022 | 6.018 | 0.2% |
| 100 | 1.839 | 3.415 | 2.883 | −0.377 | −0.035 | 0.507 | 2.660 | 0.052 | 2.712 | 0.4% |
| 150 | 1.212 | 2.275 | 1.900 | −0.250 | −0.020 | 0.338 | 1.723 | 0.073 | 1.796 | 0.7% |
| 200 | 0.918 | 1.739 | 1.441 | −0.190 | −0.014 | 0.260 | 1.279 | 0.087 | 1.366 | 0.9% |
| 300 | 0.636 | 1.224 | 1.001 | −0.132 | −0.010 | 0.185 | 0.847 | 0.106 | 0.954 | 1.4% |
| 400 | 0.500 | 0.974 | 0.788 | −0.105 | −0.008 | 0.150 | 0.634 | 0.119 | 0.754 | 1.8% |
| 500 | 0.420 | 0.827 | 0.663 | −0.088 | −0.007 | 0.129 | 0.507 | 0.129 | 0.636 | 2.3% |
| 600 | 0.368 | 0.730 | 0.581 | −0.077 | −0.006 | 0.115 | 0.423 | 0.137 | 0.560 | 2.7% |
| 750 | 0.318 | 0.634 | 0.501 | −0.066 | −0.005 | 0.102 | 0.338 | 0.146 | 0.484 | 3.4% |
| 900 | 0.286 | 0.571 | 0.449 | −0.059 | −0.005 | 0.093 | 0.282 | 0.154 | 0.436 | 4.1% |

At 300 K the principal values are 0.580, 0.951 and 1.33, and the terms between branches give 11% of the mean. From 300 to 600 K the mean goes as T to the power −0.77, where particles with a classical heat capacity would give −1. The value at 50 K hangs on few modes, and is the least sure.

With the heat capacity C, the mean conductivity gives the diffusivity κ/C, which sets how fast a change of temperature spreads, and the effusivity √(κC), which sets how much heat a surface takes up.

| T (K) | κ (W/(m K)) | C (MJ/(m³ K)) | Diffusivity (mm²/s) | Effusivity (W √s/(m² K)) |
| --- | --- | --- | --- | --- |
| 100 | 2.71 | 1.08 | 2.51 | 1710 |
| 300 | 0.954 | 1.43 | 0.669 | 1170 |
| 600 | 0.560 | 1.47 | 0.380 | 910 |

#### Which phonons carry it

| Frequency (THz) | Particle conductivity at 300 K (mW/(m K)) |
| --- | --- |
| 0.00 to 0.45 | 147.1 |
| 0.45 to 0.89 | 404.7 |
| 0.89 to 1.34 | 142.7 |
| 1.34 to 1.79 | 63.4 |
| 1.79 to 2.24 | 28.1 |
| 2.24 to 2.68 | 16.6 |
| 2.68 to 3.13 | 18.5 |
| 3.13 to 3.58 | 11.0 |
| 3.58 to 4.02 | 3.6 |
| 4.02 to 4.47 | 1.6 |
| 4.47 to 4.92 | 0.4 |
| 4.92 to 5.37 | 0.1 |
| 5.37 to 5.81 | 1.2 |
| 5.81 to 6.26 | 0.1 |
| 6.26 to 6.71 | 0.2 |
| 6.71 to 7.15 | 0.7 |
| 7.15 to 7.60 | 4.0 |
| 7.60 to 8.05 | 1.3 |
| 8.05 to 8.50 | 0.8 |
| 8.50 to 8.94 | 1.3 |

| Mean free path up to (nm) | Share of the particle conductivity |
| --- | --- |
| 0.48 | 0.7% |
| 0.96 | 2.3% |
| 1.9 | 6.6% |
| 3.9 | 13.5% |
| 7.7 | 22.4% |
| 15 | 34.7% |
| 31 | 54.0% |
| 62 | 77.8% |
| 124 | 90.3% |

Walls a distance L apart add a rate of about v/L to each mode. This is the mean conductivity with them, taking the terms between branches as unchanged, beside that of an isotopically pure crystal.

| T (K) | Large crystal | L = 10 nm | L = 30 nm | L = 100 nm | L = 1,000 nm | No isotopes |
| --- | --- | --- | --- | --- | --- | --- |
| 100 | 2.71 | 0.528 | 0.927 | 1.50 | 2.42 | 2.75 |
| 300 | 0.954 | 0.406 | 0.571 | 0.748 | 0.921 | 0.960 |
| 600 | 0.560 | 0.339 | 0.423 | 0.497 | 0.551 | 0.561 |

#### Convergence

At 300 K, as means over directions in W/(m K):

| Run | Wave vectors | Range of the constants (Å) | As particles | Between branches | Total |
| --- | --- | --- | --- | --- | --- |
| Main | 210 | 6.84 | 0.847 | 0.106 | 0.954 |
| Coarser mesh | 80 | 6.84 | 0.760 | 0.109 | 0.869 |
| Coarser mesh and shorter range | 80 | 5.59 | 0.735 | 0.110 | 0.845 |

The bar below also uses the test against r²SCAN+rVV10 that was made for the thermal expansion, in which the potential's harmonic forces were 1.02 times DFT's, and its anharmonic ones 1.04 times.

The runs' differences give an error bar on the mean at 300 K. Where the finer mesh gives more, what a mesh misses is taken to go as its spacing. The particle part goes as the harmonic constants to the power 3.5, over the square of the cubic ones, and the coherence roughly as the root of the harmonic ones. Scaling each set to match DFT's forces gives the last two rows.

| Source | Arithmetic | Change (W/(m K)) |
| --- | --- | --- |
| Mesh, carried on to an endless one | (0.954 − 0.869)/(∛(210/80) − 1) | 0.224 |
| Range of the constants | 0.845 − 0.869 | −0.024 |
| The potential against DFT, in the particle part | 0.847 × (1.04²/1.02^3.5 − 1) | 0.008 |
| The potential against DFT, in the coherence | 0.106 × (1/√1.02 − 1) | −0.001 |

The root of the sum of their squares is 0.225 W/(m K).

A finite mesh misses the longest sound waves, and relaxation times treat collisions that keep the crystal momentum as if they resisted the flow. Both tend to make the value too low, and leaving out four-phonon scattering and defects makes it too high.

### Ordering F2-1

The structure (28 atoms in the primitive cell) is at rest in the potential, and its harmonic constants come from a supercell of 1456 atoms.

#### How anharmonic it is

Six supercells were drawn at each temperature from the harmonic phonons' own distribution of displacements, with zero-point motion and without modes under 0.3 THz. The measure is the rms of the force that the harmonic constants miss, over the rms of the whole force. The test's supercell is smaller than the phonons', and has harmonic constants of its own. Perturbation theory is taken here to be rough where that passes 0.4.

| T (K) | All atoms | Cr | Cu | Zn | Br | I |
| --- | --- | --- | --- | --- | --- | --- |
| 100 | 0.157 | 0.140 | 0.159 | 0.188 | 0.165 | 0.142 |
| 300 | 0.254 | 0.221 | 0.312 | 0.302 | 0.250 | 0.234 |
| 600 | 0.333 | 0.302 | 0.395 | 0.399 | 0.328 | 0.324 |

#### Third-order force constants

Each atom of the primitive cell was moved by ±0.03 Å along each axis, together with each atom within 6.44 Å of it, in a supercell of 112 atoms. That took 39,384 supercells. From the force F on a third atom, Φ = −[F(+,+) − F(+,−) − F(−,+) + F(−,−)]/(4h²), where h is the step. The constants were kept for the 22,048 ordered sets of three atoms, the first in the primitive cell, that all lie within that range of one another. They should not depend on the order of the three, and averaging over the orders changed them by 1.35%. They should also sum to zero over any one atom, since moving the whole crystal costs nothing. The cut-off breaks that rule slightly, and restoring it changed them by 0.77%.

#### Widths

A mode decays into two others, or merges with one, at a rate given by the golden rule, and its width is that rate over 2π. The sum runs over a mesh of 210 wave vectors, of which 106 are distinct, with tetrahedra for the conservation of energy. Natural isotopes add a width that doesn't depend on temperature. Widths here are full widths in THz, and a lifetime is τ = 1/(2π × width). These are the optical modes at Γ. The rule fails for a mode that is wider than its frequency, and overstates the isotopes' width in a flat branch. No separate long-range electric term is added to the phonons, so the splitting of longitudinal from transverse optical modes is missing at Γ and rough near it.

| Mode | THz | Width at 100 K | 300 K | 600 K | From isotopes | Lifetime at 300 K (ps) |
| --- | --- | --- | --- | --- | --- | --- |
| 4 | 1.04 | 0.0062 | 0.0206 | 0.0415 | 0.0001 | 7.72 |
| 5 | 1.08 | 0.0048 | 0.0161 | 0.0326 | 0.0000 | 9.85 |
| 6 | 1.15 | 0.0042 | 0.0143 | 0.0289 | 0.0001 | 11.1 |
| 7 | 1.30 | 0.0076 | 0.0268 | 0.0545 | 0.0002 | 5.91 |
| 8 | 1.34 | 0.0040 | 0.0139 | 0.0282 | 0.0001 | 11.4 |
| 9 | 1.49 | 0.0058 | 0.0188 | 0.0379 | 0.0002 | 8.38 |
| 10 | 1.54 | 0.0055 | 0.0182 | 0.0369 | 0.0001 | 8.70 |
| 11 | 1.55 | 0.0071 | 0.0231 | 0.0466 | 0.0000 | 6.88 |
| 12 | 1.59 | 0.0068 | 0.0232 | 0.0471 | 0.0001 | 6.81 |
| 13 | 1.65 | 0.0087 | 0.0294 | 0.0596 | 0.0002 | 5.38 |
| 14 | 1.68 | 0.0089 | 0.0292 | 0.0590 | 0.0002 | 5.41 |
| 15 | 1.69 | 0.0060 | 0.0195 | 0.0393 | 0.0001 | 8.13 |
| 16 | 1.88 | 0.0094 | 0.0307 | 0.0619 | 0.0002 | 5.15 |
| 17 | 1.94 | 0.0091 | 0.0292 | 0.0588 | 0.0004 | 5.38 |
| 18 | 2.01 | 0.0097 | 0.0317 | 0.0639 | 0.0003 | 4.98 |
| 19 | 2.10 | 0.0075 | 0.0258 | 0.0524 | 0.0006 | 6.03 |
| 20 | 2.21 | 0.0094 | 0.0306 | 0.0618 | 0.0003 | 5.15 |
| 21 | 2.25 | 0.0123 | 0.0388 | 0.0780 | 0.0003 | 4.08 |
| 22 | 2.26 | 0.0119 | 0.0390 | 0.0788 | 0.0004 | 4.03 |
| 23 | 2.35 | 0.0127 | 0.0434 | 0.0880 | 0.0011 | 3.57 |
| 24 | 2.35 | 0.0063 | 0.0211 | 0.0427 | 0.0003 | 7.44 |
| 25 | 2.44 | 0.0077 | 0.0251 | 0.0507 | 0.0006 | 6.18 |
| 26 | 2.47 | 0.0118 | 0.0398 | 0.0807 | 0.0004 | 3.96 |
| 27 | 2.50 | 0.0140 | 0.0473 | 0.0958 | 0.0011 | 3.29 |
| 28 | 2.54 | 0.0082 | 0.0268 | 0.0541 | 0.0009 | 5.74 |
| 29 | 2.68 | 0.0110 | 0.0368 | 0.0745 | 0.0007 | 4.25 |
| 30 | 2.81 | 0.0174 | 0.0579 | 0.1171 | 0.0009 | 2.70 |
| 31 | 2.81 | 0.0105 | 0.0340 | 0.0687 | 0.0006 | 4.60 |
| 32 | 2.84 | 0.0119 | 0.0403 | 0.0818 | 0.0004 | 3.91 |
| 33 | 2.89 | 0.0116 | 0.0367 | 0.0738 | 0.0008 | 4.25 |
| 34 | 2.92 | 0.0134 | 0.0441 | 0.0892 | 0.0012 | 3.51 |
| 35 | 2.96 | 0.0165 | 0.0544 | 0.1099 | 0.0007 | 2.89 |
| 36 | 3.01 | 0.0122 | 0.0388 | 0.0781 | 0.0006 | 4.04 |
| 37 | 3.17 | 0.0206 | 0.0671 | 0.1355 | 0.0007 | 2.35 |
| 38 | 3.23 | 0.0120 | 0.0390 | 0.0787 | 0.0005 | 4.04 |
| 39 | 3.30 | 0.0170 | 0.0540 | 0.1088 | 0.0005 | 2.92 |
| 40 | 3.31 | 0.0202 | 0.0680 | 0.1378 | 0.0027 | 2.25 |
| 41 | 3.35 | 0.0130 | 0.0411 | 0.0827 | 0.0018 | 3.71 |
| 42 | 3.50 | 0.0121 | 0.0379 | 0.0763 | 0.0000 | 4.20 |
| 43 | 3.53 | 0.0130 | 0.0450 | 0.0916 | 0.0000 | 3.54 |
| 44 | 3.66 | 0.0134 | 0.0419 | 0.0843 | 0.0059 | 3.33 |
| 45 | 3.68 | 0.0134 | 0.0416 | 0.0835 | 0.0012 | 3.72 |
| 46 | 3.73 | 0.0171 | 0.0537 | 0.1082 | 0.0020 | 2.85 |
| 47 | 3.96 | 0.0129 | 0.0420 | 0.0848 | 0.0034 | 3.51 |
| 48 | 4.12 | 0.0118 | 0.0375 | 0.0756 | 0.0000 | 4.24 |
| 49 | 4.17 | 0.0157 | 0.0514 | 0.1039 | 0.0150 | 2.40 |
| 50 | 4.20 | 0.0207 | 0.0628 | 0.1259 | 0.0010 | 2.50 |
| 51 | 4.26 | 0.0168 | 0.0513 | 0.1029 | 0.0099 | 2.60 |
| 52 | 4.31 | 0.0281 | 0.0870 | 0.1750 | 0.0131 | 1.59 |
| 53 | 4.38 | 0.0210 | 0.0689 | 0.1396 | 0.0188 | 1.81 |
| 54 | 4.41 | 0.0375 | 0.1096 | 0.2188 | 0.0005 | 1.45 |
| 55 | 4.52 | 0.0237 | 0.0717 | 0.1437 | 0.0042 | 2.10 |
| 56 | 4.62 | 0.0201 | 0.0643 | 0.1299 | 0.0000 | 2.48 |
| 57 | 4.84 | 0.0171 | 0.0543 | 0.1096 | 0.0083 | 2.54 |
| 58 | 4.96 | 0.0127 | 0.0385 | 0.0773 | 0.0174 | 2.84 |
| 59 | 5.14 | 0.0287 | 0.0884 | 0.1779 | 0.0331 | 1.31 |
| 60 | 5.20 | 0.0441 | 0.1283 | 0.2561 | 0.0756 | 0.780 |
| 61 | 5.27 | 0.0183 | 0.0551 | 0.1103 | 0.0086 | 2.50 |
| 62 | 5.51 | 0.0368 | 0.1061 | 0.2115 | 0.0115 | 1.35 |
| 63 | 5.55 | 0.0396 | 0.1154 | 0.2303 | 0.0176 | 1.20 |
| 64 | 5.60 | 0.0423 | 0.1215 | 0.2422 | 0.0205 | 1.12 |
| 65 | 5.61 | 0.0417 | 0.1176 | 0.2339 | 0.0137 | 1.21 |
| 66 | 5.83 | 0.0294 | 0.0844 | 0.1682 | 0.0000 | 1.89 |
| 67 | 6.49 | 0.0246 | 0.0657 | 0.1298 | 0.0797 | 1.10 |
| 68 | 6.57 | 0.0626 | 0.1833 | 0.3661 | 0.0477 | 0.689 |
| 69 | 6.59 | 0.0254 | 0.0678 | 0.1340 | 0.1086 | 0.902 |
| 70 | 6.93 | 0.0402 | 0.1117 | 0.2217 | 0.0000 | 1.42 |
| 71 | 7.07 | 0.0227 | 0.0616 | 0.1219 | 0.0817 | 1.11 |
| 72 | 7.16 | 0.0335 | 0.0930 | 0.1846 | 0.0000 | 1.71 |
| 73 | 7.23 | 0.0313 | 0.0873 | 0.1734 | 0.0157 | 1.55 |
| 74 | 7.34 | 0.0147 | 0.0395 | 0.0780 | 0.0053 | 3.56 |
| 75 | 7.50 | 0.0238 | 0.0636 | 0.1258 | 0.0343 | 1.63 |
| 76 | 7.73 | 0.0463 | 0.1195 | 0.2351 | 0.0253 | 1.10 |
| 77 | 7.97 | 0.0163 | 0.0423 | 0.0834 | 0.0285 | 2.25 |
| 78 | 8.11 | 0.0329 | 0.0809 | 0.1582 | 0.0820 | 0.977 |
| 79 | 8.19 | 0.0292 | 0.0751 | 0.1475 | 0.0248 | 1.59 |
| 80 | 8.26 | 0.0238 | 0.0611 | 0.1202 | 0.0370 | 1.62 |
| 81 | 8.27 | 0.0177 | 0.0450 | 0.0883 | 0.0405 | 1.86 |
| 82 | 8.51 | 0.0805 | 0.1918 | 0.3736 | 0.0000 | 0.830 |
| 83 | 8.58 | 0.0132 | 0.0330 | 0.0647 | 0.0224 | 2.87 |
| 84 | 8.85 | 0.0241 | 0.0609 | 0.1193 | 0.0394 | 1.59 |

Over the whole mesh at 300 K, with the branches numbered by frequency and the means weighted by heat capacity:

| Branch | Mean THz | Heat capacity (kJ/(m³ K)) | Mean speed (km/s) | Mean width (THz) | Particle conductivity (mW/(m K)) |
| --- | --- | --- | --- | --- | --- |
| 1 | 0.58 | 17.5 | 1.037 | 0.0082 | 208.9 |
| 2 | 0.69 | 17.5 | 1.092 | 0.0096 | 209.9 |
| 3 | 0.85 | 17.5 | 0.956 | 0.0124 | 154.9 |
| 4 | 1.00 | 17.6 | 0.712 | 0.0154 | 44.9 |
| 5 | 1.10 | 17.6 | 0.695 | 0.0163 | 40.6 |
| 6 | 1.19 | 17.6 | 0.606 | 0.0184 | 25.5 |
| 7 | 1.28 | 17.5 | 0.591 | 0.0196 | 25.2 |
| 8 | 1.35 | 17.5 | 0.500 | 0.0201 | 14.4 |
| 9 | 1.43 | 17.5 | 0.445 | 0.0201 | 12.0 |
| 10 | 1.50 | 17.5 | 0.447 | 0.0217 | 11.2 |
| 11 | 1.56 | 17.5 | 0.329 | 0.0230 | 6.0 |
| 12 | 1.61 | 17.5 | 0.323 | 0.0235 | 5.3 |
| 13 | 1.66 | 17.5 | 0.303 | 0.0229 | 4.7 |
| 14 | 1.72 | 17.5 | 0.371 | 0.0235 | 7.0 |
| 15 | 1.78 | 17.5 | 0.425 | 0.0235 | 9.1 |
| 16 | 1.84 | 17.5 | 0.349 | 0.0249 | 5.7 |
| 17 | 1.92 | 17.5 | 0.353 | 0.0260 | 5.4 |
| 18 | 1.98 | 17.5 | 0.354 | 0.0280 | 5.0 |
| 19 | 2.07 | 17.4 | 0.314 | 0.0289 | 3.9 |
| 20 | 2.14 | 17.4 | 0.340 | 0.0287 | 4.6 |
| 21 | 2.22 | 17.4 | 0.290 | 0.0304 | 3.0 |
| 22 | 2.29 | 17.4 | 0.197 | 0.0315 | 1.6 |
| 23 | 2.33 | 17.4 | 0.191 | 0.0355 | 1.2 |
| 24 | 2.37 | 17.4 | 0.223 | 0.0372 | 1.7 |
| 25 | 2.42 | 17.4 | 0.277 | 0.0340 | 2.7 |
| 26 | 2.50 | 17.4 | 0.246 | 0.0359 | 2.1 |
| 27 | 2.55 | 17.4 | 0.237 | 0.0360 | 1.8 |
| 28 | 2.60 | 17.4 | 0.265 | 0.0380 | 2.1 |
| 29 | 2.66 | 17.3 | 0.273 | 0.0379 | 2.3 |
| 30 | 2.72 | 17.3 | 0.244 | 0.0414 | 1.6 |
| 31 | 2.77 | 17.3 | 0.263 | 0.0451 | 1.7 |
| 32 | 2.82 | 17.3 | 0.178 | 0.0508 | 0.8 |
| 33 | 2.88 | 17.3 | 0.206 | 0.0415 | 1.2 |
| 34 | 2.93 | 17.3 | 0.274 | 0.0408 | 2.0 |
| 35 | 2.99 | 17.3 | 0.249 | 0.0406 | 1.8 |
| 36 | 3.06 | 17.3 | 0.303 | 0.0503 | 2.5 |
| 37 | 3.12 | 17.2 | 0.272 | 0.0519 | 1.8 |
| 38 | 3.19 | 17.2 | 0.324 | 0.0575 | 2.6 |
| 39 | 3.27 | 17.2 | 0.246 | 0.0541 | 1.5 |
| 40 | 3.32 | 17.2 | 0.195 | 0.0535 | 0.8 |
| 41 | 3.36 | 17.2 | 0.205 | 0.0444 | 1.1 |
| 42 | 3.41 | 17.2 | 0.222 | 0.0430 | 1.3 |
| 43 | 3.57 | 17.1 | 0.121 | 0.0583 | 0.3 |
| 44 | 3.67 | 17.1 | 0.091 | 0.0561 | 0.2 |
| 45 | 3.71 | 17.1 | 0.193 | 0.0513 | 1.0 |
| 46 | 3.77 | 17.1 | 0.258 | 0.0461 | 1.9 |
| 47 | 3.91 | 17.0 | 0.205 | 0.0502 | 0.9 |
| 48 | 4.16 | 17.0 | 0.129 | 0.0534 | 0.4 |
| 49 | 4.19 | 17.0 | 0.112 | 0.0563 | 0.3 |
| 50 | 4.23 | 17.0 | 0.101 | 0.0533 | 0.2 |
| 51 | 4.28 | 16.9 | 0.119 | 0.0668 | 0.2 |
| 52 | 4.31 | 16.9 | 0.072 | 0.0993 | 0.1 |
| 53 | 4.35 | 16.9 | 0.112 | 0.1010 | 0.1 |
| 54 | 4.38 | 16.9 | 0.131 | 0.0946 | 0.3 |
| 55 | 4.49 | 16.9 | 0.187 | 0.0690 | 0.6 |
| 56 | 4.60 | 16.8 | 0.049 | 0.0956 | 0.0 |
| 57 | 4.86 | 16.7 | 0.090 | 0.0695 | 0.1 |
| 58 | 4.95 | 16.7 | 0.063 | 0.0757 | 0.1 |
| 59 | 5.15 | 16.6 | 0.048 | 0.1119 | 0.0 |
| 60 | 5.20 | 16.6 | 0.031 | 0.1891 | 0.0 |
| 61 | 5.25 | 16.6 | 0.109 | 0.0792 | 0.1 |
| 62 | 5.50 | 16.5 | 0.133 | 0.1330 | 0.1 |
| 63 | 5.54 | 16.5 | 0.131 | 0.1394 | 0.1 |
| 64 | 5.59 | 16.5 | 0.087 | 0.1679 | 0.0 |
| 65 | 5.64 | 16.5 | 0.171 | 0.1368 | 0.3 |
| 66 | 5.76 | 16.4 | 0.207 | 0.0915 | 0.5 |
| 67 | 6.49 | 16.1 | 0.079 | 0.1484 | 0.1 |
| 68 | 6.59 | 16.1 | 0.077 | 0.1911 | 0.0 |
| 69 | 6.63 | 16.0 | 0.180 | 0.1830 | 0.2 |
| 70 | 6.85 | 15.9 | 0.255 | 0.1552 | 0.4 |
| 71 | 7.07 | 15.8 | 0.086 | 0.1139 | 0.1 |
| 72 | 7.21 | 15.8 | 0.243 | 0.1074 | 0.6 |
| 73 | 7.28 | 15.7 | 0.314 | 0.1025 | 1.0 |
| 74 | 7.44 | 15.7 | 0.304 | 0.0650 | 2.2 |
| 75 | 7.53 | 15.6 | 0.212 | 0.0961 | 0.7 |
| 76 | 7.75 | 15.5 | 0.421 | 0.1352 | 1.3 |
| 77 | 8.00 | 15.4 | 0.180 | 0.1136 | 0.4 |
| 78 | 8.11 | 15.3 | 0.160 | 0.1028 | 0.3 |
| 79 | 8.19 | 15.3 | 0.201 | 0.0919 | 0.5 |
| 80 | 8.26 | 15.3 | 0.141 | 0.1209 | 0.2 |
| 81 | 8.34 | 15.2 | 0.249 | 0.0643 | 1.0 |
| 82 | 8.55 | 15.1 | 0.147 | 0.1465 | 0.2 |
| 83 | 8.65 | 15.0 | 0.244 | 0.1651 | 0.5 |
| 84 | 8.87 | 14.9 | 0.237 | 0.1103 | 0.5 |

The heat capacity comes to 1.41 MJ/(m³ K), and the last column to 0.861 W/(m K). The mean mode moves at 0.27 km/s and has a width of 0.066 THz, against a mean spacing between branches of 8.96/84 = 0.11 THz. Weighted by the particle conductivity, the median speed is 1.30 km/s, the median lifetime 18 ps and the median mean free path 24 nm.

#### The conductivity

Conductivities are in W/(m K). x, y and z are the Cartesian axes in which the conventional cell's unit vectors are a = (1.000, 0.000, 0.000), b = (0.062, 0.998, 0.000), c = (0.081, 0.413, 0.907).

| T (K) | xx | yy | zz | yz | xz | xy | Mean as particles | Mean between branches | Mean in total | Width ÷ frequency, capped at 100%, mean by heat capacity |
| --- | --- | --- | --- | --- | --- | --- | --- | --- | --- | --- |
| 50 | 3.941 | 8.063 | 6.279 | −1.477 | −0.778 | 1.724 | 6.073 | 0.021 | 6.095 | 0.2% |
| 100 | 1.777 | 3.655 | 2.819 | −0.652 | −0.329 | 0.773 | 2.700 | 0.050 | 2.750 | 0.5% |
| 150 | 1.175 | 2.425 | 1.859 | −0.424 | −0.207 | 0.511 | 1.750 | 0.069 | 1.820 | 0.7% |
| 200 | 0.892 | 1.848 | 1.410 | −0.318 | −0.152 | 0.389 | 1.300 | 0.083 | 1.383 | 0.9% |
| 300 | 0.621 | 1.291 | 0.979 | −0.217 | −0.100 | 0.273 | 0.861 | 0.102 | 0.964 | 1.4% |
| 400 | 0.490 | 1.021 | 0.771 | −0.168 | −0.075 | 0.217 | 0.645 | 0.115 | 0.760 | 1.9% |
| 500 | 0.413 | 0.861 | 0.650 | −0.138 | −0.060 | 0.184 | 0.516 | 0.125 | 0.641 | 2.3% |
| 600 | 0.363 | 0.756 | 0.570 | −0.119 | −0.051 | 0.163 | 0.430 | 0.134 | 0.563 | 2.8% |
| 750 | 0.316 | 0.653 | 0.493 | −0.099 | −0.041 | 0.141 | 0.344 | 0.143 | 0.487 | 3.5% |
| 900 | 0.285 | 0.586 | 0.442 | −0.085 | −0.035 | 0.127 | 0.287 | 0.151 | 0.438 | 4.2% |

At 300 K the principal values are 0.522, 0.871 and 1.50, and the terms between branches give 11% of the mean. From 300 to 600 K the mean goes as T to the power −0.77, where particles with a classical heat capacity would give −1. The value at 50 K hangs on few modes, and is the least sure.

With the heat capacity C, the mean conductivity gives the diffusivity κ/C, which sets how fast a change of temperature spreads, and the effusivity √(κC), which sets how much heat a surface takes up.

| T (K) | κ (W/(m K)) | C (MJ/(m³ K)) | Diffusivity (mm²/s) | Effusivity (W √s/(m² K)) |
| --- | --- | --- | --- | --- |
| 100 | 2.75 | 1.07 | 2.57 | 1720 |
| 300 | 0.964 | 1.41 | 0.681 | 1170 |
| 600 | 0.563 | 1.46 | 0.385 | 910 |

#### Which phonons carry it

| Frequency (THz) | Particle conductivity at 300 K (mW/(m K)) |
| --- | --- |
| 0.00 to 0.45 | 177.6 |
| 0.45 to 0.90 | 389.7 |
| 0.90 to 1.34 | 148.0 |
| 1.34 to 1.79 | 61.8 |
| 1.79 to 2.24 | 29.7 |
| 2.24 to 2.69 | 16.1 |
| 2.69 to 3.14 | 12.6 |
| 3.14 to 3.59 | 8.1 |
| 3.59 to 4.03 | 4.0 |
| 4.03 to 4.48 | 1.8 |
| 4.48 to 4.93 | 0.5 |
| 4.93 to 5.38 | 0.2 |
| 5.38 to 5.83 | 1.1 |
| 5.83 to 6.27 | 0.0 |
| 6.27 to 6.72 | 0.3 |
| 6.72 to 7.17 | 0.5 |
| 7.17 to 7.62 | 4.4 |
| 7.62 to 8.07 | 1.7 |
| 8.07 to 8.51 | 2.0 |
| 8.51 to 8.96 | 1.2 |

| Mean free path up to (nm) | Share of the particle conductivity |
| --- | --- |
| 0.48 | 0.8% |
| 0.96 | 2.3% |
| 1.9 | 6.3% |
| 3.9 | 12.8% |
| 7.7 | 22.2% |
| 15 | 35.9% |
| 31 | 54.7% |
| 62 | 76.2% |
| 124 | 88.1% |

Walls a distance L apart add a rate of about v/L to each mode. This is the mean conductivity with them, taking the terms between branches as unchanged, beside that of an isotopically pure crystal.

| T (K) | Large crystal | L = 10 nm | L = 30 nm | L = 100 nm | L = 1,000 nm | No isotopes |
| --- | --- | --- | --- | --- | --- | --- |
| 100 | 2.75 | 0.529 | 0.936 | 1.52 | 2.44 | 2.78 |
| 300 | 0.964 | 0.406 | 0.573 | 0.750 | 0.928 | 0.970 |
| 600 | 0.563 | 0.338 | 0.423 | 0.497 | 0.554 | 0.565 |

#### Convergence

At 300 K, as means over directions in W/(m K):

| Run | Wave vectors | Range of the constants (Å) | As particles | Between branches | Total |
| --- | --- | --- | --- | --- | --- |
| Main | 210 | 6.44 | 0.861 | 0.102 | 0.964 |
| Coarser mesh | 80 | 6.44 | 0.783 | 0.111 | 0.894 |
| Coarser mesh and shorter range | 80 | 5.27 | 0.764 | 0.112 | 0.876 |

The bar below also uses the test against r²SCAN+rVV10 that was made for the thermal expansion, in which the potential's harmonic forces were 0.97 times DFT's, and its anharmonic ones 0.92 times.

The runs' differences give an error bar on the mean at 300 K. Where the finer mesh gives more, what a mesh misses is taken to go as its spacing. The particle part goes as the harmonic constants to the power 3.5, over the square of the cubic ones, and the coherence roughly as the root of the harmonic ones. Scaling each set to match DFT's forces gives the last two rows.

| Source | Arithmetic | Change (W/(m K)) |
| --- | --- | --- |
| Mesh, carried on to an endless one | (0.964 − 0.894)/(∛(210/80) − 1) | 0.184 |
| Range of the constants | 0.876 − 0.894 | −0.018 |
| The potential against DFT, in the particle part | 0.861 × (0.92²/0.97^3.5 − 1) | −0.050 |
| The potential against DFT, in the coherence | 0.102 × (1/√0.97 − 1) | 0.002 |

The root of the sum of their squares is 0.192 W/(m K).

A finite mesh misses the longest sound waves, and relaxation times treat collisions that keep the crystal momentum as if they resisted the flow. Both tend to make the value too low, and leaving out four-phonon scattering and defects makes it too high.

### Ordering F2-219

The structure (28 atoms in the primitive cell) is at rest in the potential, and its harmonic constants come from a supercell of 1400 atoms.

#### How anharmonic it is

Six supercells were drawn at each temperature from the harmonic phonons' own distribution of displacements, with zero-point motion and without modes under 0.3 THz. The measure is the rms of the force that the harmonic constants miss, over the rms of the whole force. The test's supercell is smaller than the phonons', and has harmonic constants of its own. Perturbation theory is taken here to be rough where that passes 0.4.

| T (K) | All atoms | Cr | Zn | I | Br | Cu |
| --- | --- | --- | --- | --- | --- | --- |
| 100 | 0.164 | 0.131 | 0.201 | 0.171 | 0.170 | 0.196 |
| 300 | 0.240 | 0.210 | 0.275 | 0.204 | 0.246 | 0.303 |
| 600 | 0.350 | 0.329 | 0.376 | 0.328 | 0.346 | 0.426 |

#### Third-order force constants

Each atom of the primitive cell was moved by ±0.03 Å along each axis, together with each atom within 6.83 Å of it, in a supercell of 140 atoms. That took 49,464 supercells. From the force F on a third atom, Φ = −[F(+,+) − F(+,−) − F(−,+) + F(−,−)]/(4h²), where h is the step. The constants were kept for the 33,250 ordered sets of three atoms, the first in the primitive cell, that all lie within that range of one another. They should not depend on the order of the three, and averaging over the orders changed them by 0.83%. They should also sum to zero over any one atom, since moving the whole crystal costs nothing. The cut-off breaks that rule slightly, and restoring it changed them by 0.61%.

#### Widths

A mode decays into two others, or merges with one, at a rate given by the golden rule, and its width is that rate over 2π. The sum runs over a mesh of 210 wave vectors, of which 106 are distinct, with tetrahedra for the conservation of energy. Natural isotopes add a width that doesn't depend on temperature. Widths here are full widths in THz, and a lifetime is τ = 1/(2π × width). These are the optical modes at Γ. The rule fails for a mode that is wider than its frequency, and overstates the isotopes' width in a flat branch. No separate long-range electric term is added to the phonons, so the splitting of longitudinal from transverse optical modes is missing at Γ and rough near it.

| Mode | THz | Width at 100 K | 300 K | 600 K | From isotopes | Lifetime at 300 K (ps) |
| --- | --- | --- | --- | --- | --- | --- |
| 4 | 1.03 | 0.0049 | 0.0159 | 0.0321 | 0.0000 | 9.97 |
| 5 | 1.15 | 0.0049 | 0.0165 | 0.0335 | 0.0001 | 9.58 |
| 6 | 1.18 | 0.0058 | 0.0197 | 0.0398 | 0.0001 | 8.05 |
| 7 | 1.25 | 0.0065 | 0.0214 | 0.0431 | 0.0001 | 7.42 |
| 8 | 1.42 | 0.0057 | 0.0189 | 0.0382 | 0.0001 | 8.37 |
| 9 | 1.45 | 0.0054 | 0.0181 | 0.0367 | 0.0002 | 8.70 |
| 10 | 1.56 | 0.0061 | 0.0204 | 0.0413 | 0.0001 | 7.77 |
| 11 | 1.60 | 0.0067 | 0.0220 | 0.0444 | 0.0001 | 7.18 |
| 12 | 1.67 | 0.0071 | 0.0232 | 0.0468 | 0.0001 | 6.83 |
| 13 | 1.73 | 0.0090 | 0.0292 | 0.0589 | 0.0002 | 5.42 |
| 14 | 1.75 | 0.0084 | 0.0275 | 0.0555 | 0.0003 | 5.73 |
| 15 | 1.80 | 0.0061 | 0.0203 | 0.0411 | 0.0003 | 7.72 |
| 16 | 1.89 | 0.0086 | 0.0292 | 0.0592 | 0.0004 | 5.38 |
| 17 | 1.90 | 0.0085 | 0.0280 | 0.0565 | 0.0004 | 5.61 |
| 18 | 2.01 | 0.0078 | 0.0261 | 0.0529 | 0.0010 | 5.87 |
| 19 | 2.09 | 0.0095 | 0.0310 | 0.0626 | 0.0006 | 5.03 |
| 20 | 2.13 | 0.0107 | 0.0358 | 0.0725 | 0.0005 | 4.38 |
| 21 | 2.20 | 0.0099 | 0.0322 | 0.0649 | 0.0003 | 4.90 |
| 22 | 2.25 | 0.0107 | 0.0341 | 0.0688 | 0.0011 | 4.51 |
| 23 | 2.30 | 0.0093 | 0.0302 | 0.0609 | 0.0008 | 5.14 |
| 24 | 2.43 | 0.0106 | 0.0355 | 0.0717 | 0.0017 | 4.28 |
| 25 | 2.46 | 0.0088 | 0.0284 | 0.0572 | 0.0005 | 5.50 |
| 26 | 2.50 | 0.0089 | 0.0290 | 0.0586 | 0.0012 | 5.27 |
| 27 | 2.53 | 0.0114 | 0.0374 | 0.0755 | 0.0009 | 4.15 |
| 28 | 2.56 | 0.0117 | 0.0401 | 0.0813 | 0.0020 | 3.78 |
| 29 | 2.72 | 0.0152 | 0.0497 | 0.1003 | 0.0011 | 3.14 |
| 30 | 2.76 | 0.0130 | 0.0420 | 0.0847 | 0.0016 | 3.65 |
| 31 | 2.84 | 0.0105 | 0.0340 | 0.0687 | 0.0007 | 4.58 |
| 32 | 2.92 | 0.0105 | 0.0336 | 0.0677 | 0.0006 | 4.65 |
| 33 | 2.92 | 0.0109 | 0.0354 | 0.0715 | 0.0010 | 4.37 |
| 34 | 2.98 | 0.0137 | 0.0457 | 0.0925 | 0.0008 | 3.42 |
| 35 | 3.04 | 0.0125 | 0.0426 | 0.0865 | 0.0001 | 3.73 |
| 36 | 3.07 | 0.0189 | 0.0611 | 0.1232 | 0.0007 | 2.58 |
| 37 | 3.14 | 0.0125 | 0.0411 | 0.0831 | 0.0014 | 3.74 |
| 38 | 3.22 | 0.0131 | 0.0425 | 0.0858 | 0.0048 | 3.36 |
| 39 | 3.25 | 0.0179 | 0.0585 | 0.1181 | 0.0008 | 2.69 |
| 40 | 3.30 | 0.0145 | 0.0477 | 0.0964 | 0.0005 | 3.31 |
| 41 | 3.33 | 0.0160 | 0.0512 | 0.1032 | 0.0010 | 3.05 |
| 42 | 3.44 | 0.0138 | 0.0458 | 0.0927 | 0.0003 | 3.46 |
| 43 | 3.49 | 0.0186 | 0.0614 | 0.1241 | 0.0014 | 2.54 |
| 44 | 3.59 | 0.0130 | 0.0428 | 0.0865 | 0.0007 | 3.66 |
| 45 | 3.71 | 0.0125 | 0.0425 | 0.0864 | 0.0013 | 3.64 |
| 46 | 3.77 | 0.0145 | 0.0461 | 0.0929 | 0.0119 | 2.75 |
| 47 | 3.84 | 0.0151 | 0.0488 | 0.0987 | 0.0019 | 3.14 |
| 48 | 3.86 | 0.0132 | 0.0425 | 0.0859 | 0.0042 | 3.41 |
| 49 | 4.09 | 0.0155 | 0.0509 | 0.1030 | 0.0156 | 2.40 |
| 50 | 4.12 | 0.0162 | 0.0507 | 0.1020 | 0.0170 | 2.35 |
| 51 | 4.34 | 0.0322 | 0.1363 | 0.2840 | 0.0000 | 1.17 |
| 52 | 4.39 | 0.0214 | 0.0673 | 0.1356 | 0.0096 | 2.07 |
| 53 | 4.51 | 0.0372 | 0.1103 | 0.2205 | 0.0137 | 1.28 |
| 54 | 4.56 | 0.0204 | 0.0698 | 0.1422 | 0.0227 | 1.72 |
| 55 | 4.60 | 0.0349 | 0.1020 | 0.2037 | 0.0021 | 1.53 |
| 56 | 4.68 | 0.0191 | 0.0566 | 0.1133 | 0.0577 | 1.39 |
| 57 | 4.77 | 0.0250 | 0.0763 | 0.1533 | 0.0064 | 1.92 |
| 58 | 4.96 | 0.0156 | 0.0490 | 0.0987 | 0.0979 | 1.08 |
| 59 | 5.08 | 0.0381 | 0.1157 | 0.2321 | 0.0229 | 1.15 |
| 60 | 5.12 | 0.0227 | 0.0656 | 0.1309 | 0.0156 | 1.96 |
| 61 | 5.21 | 0.0164 | 0.0504 | 0.1013 | 0.1164 | 0.954 |
| 62 | 5.29 | 0.0209 | 0.0621 | 0.1243 | 0.0161 | 2.04 |
| 63 | 5.45 | 0.0370 | 0.1074 | 0.2144 | 0.0000 | 1.48 |
| 64 | 5.69 | 0.0280 | 0.0806 | 0.1607 | 0.0000 | 1.97 |
| 65 | 6.07 | 0.0451 | 0.1318 | 0.2632 | 0.0088 | 1.13 |
| 66 | 6.21 | 0.0340 | 0.0985 | 0.1965 | 0.1068 | 0.775 |
| 67 | 6.48 | 0.0231 | 0.0629 | 0.1245 | 0.1457 | 0.763 |
| 68 | 6.52 | 0.0502 | 0.1406 | 0.2795 | 0.0000 | 1.13 |
| 69 | 6.61 | 0.0253 | 0.0688 | 0.1363 | 0.0000 | 2.31 |
| 70 | 6.84 | 0.0520 | 0.1430 | 0.2836 | 0.0000 | 1.11 |
| 71 | 7.01 | 0.0450 | 0.1218 | 0.2411 | 0.0007 | 1.30 |
| 72 | 7.06 | 0.0281 | 0.0774 | 0.1535 | 0.0263 | 1.53 |
| 73 | 7.37 | 0.0316 | 0.0834 | 0.1645 | 0.0216 | 1.52 |
| 74 | 7.45 | 0.0296 | 0.0784 | 0.1549 | 0.0060 | 1.88 |
| 75 | 7.53 | 0.0341 | 0.0910 | 0.1799 | 0.0226 | 1.40 |
| 76 | 7.75 | 0.0167 | 0.0429 | 0.0845 | 0.0875 | 1.22 |
| 77 | 7.84 | 0.0540 | 0.1370 | 0.2690 | 0.0379 | 0.910 |
| 78 | 7.94 | 0.0189 | 0.0487 | 0.0957 | 0.0048 | 2.98 |
| 79 | 8.04 | 0.0237 | 0.0596 | 0.1169 | 0.0425 | 1.56 |
| 80 | 8.13 | 0.0248 | 0.0622 | 0.1219 | 0.0000 | 2.56 |
| 81 | 8.27 | 0.0897 | 0.2156 | 0.4204 | 0.0000 | 0.738 |
| 82 | 8.44 | 0.0251 | 0.0619 | 0.1212 | 0.0000 | 2.57 |
| 83 | 8.65 | 0.0984 | 0.2328 | 0.4531 | 0.1265 | 0.443 |
| 84 | 8.85 | 0.0176 | 0.0451 | 0.0885 | 0.0381 | 1.91 |

Over the whole mesh at 300 K, with the branches numbered by frequency and the means weighted by heat capacity:

| Branch | Mean THz | Heat capacity (kJ/(m³ K)) | Mean speed (km/s) | Mean width (THz) | Particle conductivity (mW/(m K)) |
| --- | --- | --- | --- | --- | --- |
| 1 | 0.58 | 17.4 | 0.982 | 0.0082 | 187.9 |
| 2 | 0.70 | 17.4 | 1.036 | 0.0095 | 199.3 |
| 3 | 0.87 | 17.4 | 0.905 | 0.0127 | 144.5 |
| 4 | 1.00 | 17.5 | 0.549 | 0.0150 | 24.1 |
| 5 | 1.11 | 17.5 | 0.504 | 0.0163 | 18.5 |
| 6 | 1.20 | 17.5 | 0.486 | 0.0180 | 16.9 |
| 7 | 1.28 | 17.5 | 0.434 | 0.0201 | 15.2 |
| 8 | 1.37 | 17.5 | 0.390 | 0.0201 | 8.8 |
| 9 | 1.43 | 17.5 | 0.375 | 0.0205 | 8.4 |
| 10 | 1.51 | 17.5 | 0.397 | 0.0214 | 8.6 |
| 11 | 1.58 | 17.4 | 0.328 | 0.0214 | 5.8 |
| 12 | 1.64 | 17.4 | 0.250 | 0.0220 | 3.5 |
| 13 | 1.71 | 17.4 | 0.269 | 0.0234 | 3.8 |
| 14 | 1.76 | 17.4 | 0.286 | 0.0242 | 4.0 |
| 15 | 1.82 | 17.4 | 0.258 | 0.0239 | 3.3 |
| 16 | 1.88 | 17.4 | 0.264 | 0.0247 | 3.0 |
| 17 | 1.94 | 17.4 | 0.309 | 0.0278 | 4.3 |
| 18 | 2.00 | 17.4 | 0.222 | 0.0301 | 1.8 |
| 19 | 2.06 | 17.4 | 0.234 | 0.0280 | 2.3 |
| 20 | 2.12 | 17.4 | 0.239 | 0.0265 | 2.5 |
| 21 | 2.17 | 17.4 | 0.211 | 0.0276 | 2.0 |
| 22 | 2.26 | 17.4 | 0.245 | 0.0320 | 2.1 |
| 23 | 2.33 | 17.3 | 0.184 | 0.0310 | 1.2 |
| 24 | 2.39 | 17.3 | 0.214 | 0.0321 | 1.5 |
| 25 | 2.44 | 17.3 | 0.185 | 0.0325 | 1.3 |
| 26 | 2.51 | 17.3 | 0.214 | 0.0372 | 1.4 |
| 27 | 2.56 | 17.3 | 0.221 | 0.0401 | 1.3 |
| 28 | 2.61 | 17.3 | 0.287 | 0.0394 | 2.3 |
| 29 | 2.67 | 17.3 | 0.226 | 0.0421 | 1.5 |
| 30 | 2.73 | 17.3 | 0.187 | 0.0432 | 1.0 |
| 31 | 2.78 | 17.3 | 0.209 | 0.0417 | 1.3 |
| 32 | 2.84 | 17.2 | 0.243 | 0.0382 | 1.7 |
| 33 | 2.90 | 17.2 | 0.225 | 0.0380 | 1.5 |
| 34 | 2.96 | 17.2 | 0.222 | 0.0405 | 1.5 |
| 35 | 3.01 | 17.2 | 0.202 | 0.0380 | 1.2 |
| 36 | 3.09 | 17.2 | 0.223 | 0.0409 | 1.5 |
| 37 | 3.15 | 17.2 | 0.245 | 0.0414 | 1.7 |
| 38 | 3.23 | 17.2 | 0.174 | 0.0507 | 0.7 |
| 39 | 3.28 | 17.1 | 0.151 | 0.0520 | 0.5 |
| 40 | 3.34 | 17.1 | 0.177 | 0.0520 | 0.7 |
| 41 | 3.39 | 17.1 | 0.140 | 0.0637 | 0.4 |
| 42 | 3.46 | 17.1 | 0.106 | 0.0558 | 0.2 |
| 43 | 3.50 | 17.1 | 0.141 | 0.0525 | 0.5 |
| 44 | 3.58 | 17.1 | 0.099 | 0.0518 | 0.3 |
| 45 | 3.69 | 17.0 | 0.130 | 0.0421 | 0.5 |
| 46 | 3.77 | 17.0 | 0.105 | 0.0592 | 0.2 |
| 47 | 3.85 | 17.0 | 0.098 | 0.0496 | 0.2 |
| 48 | 3.90 | 17.0 | 0.142 | 0.0472 | 0.5 |
| 49 | 4.09 | 16.9 | 0.036 | 0.0803 | 0.0 |
| 50 | 4.12 | 16.9 | 0.082 | 0.0637 | 0.1 |
| 51 | 4.31 | 16.9 | 0.069 | 0.1414 | 0.0 |
| 52 | 4.37 | 16.8 | 0.061 | 0.0848 | 0.1 |
| 53 | 4.51 | 16.8 | 0.051 | 0.1380 | 0.0 |
| 54 | 4.56 | 16.8 | 0.046 | 0.1003 | 0.0 |
| 55 | 4.59 | 16.8 | 0.047 | 0.1004 | 0.0 |
| 56 | 4.68 | 16.7 | 0.031 | 0.0978 | 0.0 |
| 57 | 4.75 | 16.7 | 0.071 | 0.1059 | 0.1 |
| 58 | 4.96 | 16.6 | 0.025 | 0.1424 | 0.0 |
| 59 | 5.07 | 16.6 | 0.070 | 0.1185 | 0.0 |
| 60 | 5.12 | 16.6 | 0.069 | 0.1141 | 0.0 |
| 61 | 5.21 | 16.6 | 0.030 | 0.1309 | 0.0 |
| 62 | 5.30 | 16.5 | 0.102 | 0.0817 | 0.1 |
| 63 | 5.41 | 16.5 | 0.125 | 0.1427 | 0.1 |
| 64 | 5.66 | 16.4 | 0.087 | 0.1076 | 0.1 |
| 65 | 6.08 | 16.2 | 0.056 | 0.2266 | 0.0 |
| 66 | 6.21 | 16.2 | 0.055 | 0.2321 | 0.0 |
| 67 | 6.49 | 16.0 | 0.068 | 0.2094 | 0.0 |
| 68 | 6.56 | 16.0 | 0.132 | 0.1435 | 0.1 |
| 69 | 6.63 | 16.0 | 0.096 | 0.1468 | 0.1 |
| 70 | 6.77 | 15.9 | 0.250 | 0.1613 | 0.4 |
| 71 | 7.06 | 15.8 | 0.183 | 0.1209 | 0.3 |
| 72 | 7.14 | 15.8 | 0.321 | 0.1066 | 1.0 |
| 73 | 7.35 | 15.7 | 0.236 | 0.1241 | 0.4 |
| 74 | 7.50 | 15.6 | 0.282 | 0.0893 | 1.0 |
| 75 | 7.58 | 15.5 | 0.267 | 0.0878 | 0.8 |
| 76 | 7.78 | 15.4 | 0.195 | 0.1161 | 0.4 |
| 77 | 7.85 | 15.4 | 0.169 | 0.1184 | 0.3 |
| 78 | 7.97 | 15.3 | 0.092 | 0.1488 | 0.1 |
| 79 | 8.03 | 15.3 | 0.102 | 0.1401 | 0.1 |
| 80 | 8.18 | 15.2 | 0.148 | 0.1156 | 0.2 |
| 81 | 8.35 | 15.1 | 0.217 | 0.1004 | 0.6 |
| 82 | 8.49 | 15.1 | 0.199 | 0.0980 | 0.4 |
| 83 | 8.63 | 15.0 | 0.082 | 0.3396 | 0.0 |
| 84 | 8.88 | 14.9 | 0.218 | 0.1006 | 0.4 |

The heat capacity comes to 1.41 MJ/(m³ K), and the last column to 0.705 W/(m K). The mean mode moves at 0.22 km/s and has a width of 0.073 THz, against a mean spacing between branches of 8.96/84 = 0.11 THz. Weighted by the particle conductivity, the median speed is 1.36 km/s, the median lifetime 20 ps and the median mean free path 33 nm.

#### The conductivity

Conductivities are in W/(m K). x, y and z are the Cartesian axes in which the conventional cell's unit vectors are a = (−0.998, 0.059, 0.034), b = (0.121, 0.991, 0.052), c = (0.003, −0.386, −0.923).

| T (K) | xx | yy | zz | yz | xz | xy | Mean as particles | Mean between branches | Mean in total | Width ÷ frequency, capped at 100%, mean by heat capacity |
| --- | --- | --- | --- | --- | --- | --- | --- | --- | --- | --- |
| 50 | 3.410 | 6.484 | 5.494 | 0.447 | 0.331 | 1.256 | 5.116 | 0.013 | 5.129 | 0.2% |
| 100 | 1.513 | 2.872 | 2.439 | 0.210 | 0.150 | 0.556 | 2.236 | 0.039 | 2.275 | 0.4% |
| 150 | 0.999 | 1.893 | 1.605 | 0.141 | 0.098 | 0.370 | 1.440 | 0.059 | 1.499 | 0.7% |
| 200 | 0.761 | 1.442 | 1.219 | 0.109 | 0.074 | 0.284 | 1.066 | 0.074 | 1.141 | 0.9% |
| 300 | 0.535 | 1.014 | 0.854 | 0.079 | 0.051 | 0.205 | 0.705 | 0.096 | 0.801 | 1.4% |
| 400 | 0.427 | 0.810 | 0.680 | 0.065 | 0.041 | 0.167 | 0.527 | 0.112 | 0.639 | 1.9% |
| 500 | 0.365 | 0.692 | 0.579 | 0.057 | 0.035 | 0.146 | 0.421 | 0.124 | 0.545 | 2.4% |
| 600 | 0.326 | 0.615 | 0.513 | 0.051 | 0.031 | 0.132 | 0.351 | 0.134 | 0.485 | 2.8% |
| 750 | 0.288 | 0.539 | 0.450 | 0.045 | 0.027 | 0.118 | 0.281 | 0.145 | 0.426 | 3.5% |
| 900 | 0.264 | 0.490 | 0.410 | 0.041 | 0.025 | 0.108 | 0.234 | 0.154 | 0.388 | 4.2% |

At 300 K the principal values are 0.458, 0.823 and 1.12, and the terms between branches give 12% of the mean. From 300 to 600 K the mean goes as T to the power −0.73, where particles with a classical heat capacity would give −1. The value at 50 K hangs on few modes, and is the least sure.

With the heat capacity C, the mean conductivity gives the diffusivity κ/C, which sets how fast a change of temperature spreads, and the effusivity √(κC), which sets how much heat a surface takes up.

| T (K) | κ (W/(m K)) | C (MJ/(m³ K)) | Diffusivity (mm²/s) | Effusivity (W √s/(m² K)) |
| --- | --- | --- | --- | --- |
| 100 | 2.27 | 1.07 | 2.14 | 1560 |
| 300 | 0.801 | 1.41 | 0.569 | 1060 |
| 600 | 0.485 | 1.46 | 0.333 | 840 |

#### Which phonons carry it

| Frequency (THz) | Particle conductivity at 300 K (mW/(m K)) |
| --- | --- |
| 0.00 to 0.45 | 137.9 |
| 0.45 to 0.90 | 380.5 |
| 0.90 to 1.34 | 90.7 |
| 1.34 to 1.79 | 40.5 |
| 1.79 to 2.24 | 19.2 |
| 2.24 to 2.69 | 12.0 |
| 2.69 to 3.14 | 10.6 |
| 3.14 to 3.59 | 4.1 |
| 3.59 to 4.03 | 1.4 |
| 4.03 to 4.48 | 0.2 |
| 4.48 to 4.93 | 0.1 |
| 4.93 to 5.38 | 0.2 |
| 5.38 to 5.83 | 0.2 |
| 5.83 to 6.27 | 0.0 |
| 6.27 to 6.72 | 0.2 |
| 6.72 to 7.17 | 1.4 |
| 7.17 to 7.62 | 2.4 |
| 7.62 to 8.07 | 1.1 |
| 8.07 to 8.52 | 1.1 |
| 8.52 to 8.96 | 0.5 |

| Mean free path up to (nm) | Share of the particle conductivity |
| --- | --- |
| 0.24 | 0.2% |
| 0.48 | 0.8% |
| 0.96 | 2.5% |
| 1.9 | 6.4% |
| 3.9 | 11.8% |
| 7.7 | 20.6% |
| 15 | 31.4% |
| 31 | 47.6% |
| 62 | 72.1% |
| 124 | 95.1% |

Walls a distance L apart add a rate of about v/L to each mode. This is the mean conductivity with them, taking the terms between branches as unchanged, beside that of an isotopically pure crystal.

| T (K) | Large crystal | L = 10 nm | L = 30 nm | L = 100 nm | L = 1,000 nm | No isotopes |
| --- | --- | --- | --- | --- | --- | --- |
| 100 | 2.27 | 0.411 | 0.728 | 1.20 | 2.01 | 2.30 |
| 300 | 0.801 | 0.330 | 0.466 | 0.618 | 0.772 | 0.806 |
| 600 | 0.485 | 0.293 | 0.364 | 0.428 | 0.477 | 0.486 |

#### Convergence

At 300 K, as means over directions in W/(m K):

| Run | Wave vectors | Range of the constants (Å) | As particles | Between branches | Total |
| --- | --- | --- | --- | --- | --- |
| Main | 210 | 6.83 | 0.705 | 0.096 | 0.801 |
| Coarser mesh | 80 | 6.83 | 0.618 | 0.097 | 0.715 |
| Coarser mesh and shorter range | 80 | 5.60 | 0.581 | 0.099 | 0.680 |

The bar below also uses the test against r²SCAN+rVV10 that was made for the thermal expansion, in which the potential's harmonic forces were 1.00 times DFT's, and its anharmonic ones 1.00 times.

The runs' differences give an error bar on the mean at 300 K. Where the finer mesh gives more, what a mesh misses is taken to go as its spacing. The particle part goes as the harmonic constants to the power 3.5, over the square of the cubic ones, and the coherence roughly as the root of the harmonic ones. Scaling each set to match DFT's forces gives the last two rows.

| Source | Arithmetic | Change (W/(m K)) |
| --- | --- | --- |
| Mesh, carried on to an endless one | (0.801 − 0.715)/(∛(210/80) − 1) | 0.227 |
| Range of the constants | 0.680 − 0.715 | −0.035 |
| The potential against DFT, in the particle part | 0.705 × (1.00²/1.00^3.5 − 1) | 0.000 |
| The potential against DFT, in the coherence | 0.096 × (1/√1.00 − 1) | 0.000 |

The root of the sum of their squares is 0.230 W/(m K).

A finite mesh misses the longest sound waves, and relaxation times treat collisions that keep the crystal momentum as if they resisted the flow. Both tend to make the value too low, and leaving out four-phonon scattering and defects makes it too high.

### The polymorph's values

| T (K) | Mean over directions (W/(m K)) | Share from coherence between branches | Spread among orderings |
| --- | --- | --- | --- |
| 100 | 2.46 | 2% | 0.20 |
| 200 | 1.24 | 7% | 0.098 |
| 300 | 0.869 | 12% | 0.065 |
| 600 | 0.519 | 26% | 0.031 |
| 900 | 0.410 | 38% | 0.020 |

At 300 K the mean is 0.87 ± 0.20 W/(m K). That bar is the mean's alone, and covers the mesh and the range of the third-order constants, and the potential's difference from DFT. It doesn't cover the harmonic supercell's size, four-phonon scattering, the shift of frequencies with temperature or defects, which may matter more.

At 300 K ordering F2-53 conducts 0.541, 1.13 and 1.00 W/(m K) along its conventional axes a, b and c. Half of its particle part comes from mean free paths under 30 nm, and grains of 30 nm would bring the average over the orderings down to 0.515 W/(m K).

The error bar is the weighted mean of the orderings' own, which are 0.179 for ordering F2-53, 0.225 for ordering F2-4, 0.192 for ordering F2-1 and 0.230 for ordering F2-219. In ordering F2-219 a coarser mesh changes the value at 300 K by −11%, so it isn't converged to better than that. The potential has no spins, so magnetic order, its heat capacity and its coupling to the lattice are left out. For Cu in ordering F2-53 46% of the rms force isn't harmonic at 600 K, so that element's motion is rough from there. For Cu in ordering F2-4 42% of the rms force isn't harmonic at 600 K, so that element's motion is rough from there. For Cu in ordering F2-219 43% of the rms force isn't harmonic at 600 K, so that element's motion is rough from there. No separate long-range electric term is added to the phonons, so the splitting of longitudinal from transverse optical modes is missing at Γ and rough near it. In the tests of the potential in orderings F2-1, F2-4 and F2-53, DFT's energies don't match its forces, so a run probably ended in another electronic state, or hadn't settled. The force ratios there, and the bars that use them, are rough. The values are for a perfect crystal, and assume that the phase survives at each temperature.



In DFT's test of the forces in ordering F2-4, the cell's net moment changed by 2.0 μB between the three points. So part of the potential's difference from DFT comes from that, and the bars that use it are rough.

In DFT's test of the forces in ordering F2-1, the cell's net moment changed by 2.0 μB between the three points. So part of the potential's difference from DFT comes from that, and the bars that use it are rough.

## Powder patterns and thermal motion of polymorph F2

DFT here is VASP in r²SCAN+rVV10.

The phonons here are calculated in the learned interatomic potential that was used for the structure search.

A powder pattern is how a laboratory would recognise the phase. The lines' places follow from the cell by Bragg's law, λ = 2d sin θ, and their strengths from the structure factor F = Σ f·exp(−2π² g·U·g)·exp(2πi g·r), summed over the atoms. Here g is the reciprocal vector of length 1/d, r an atom's place, U its tensor of mean square displacements, and f its scattering strength. For X-rays f starts at the atomic number and falls with sin θ/λ, and for neutrons it's a fixed length, which doesn't grow with the atomic number. Both come from standard tables for neutral, natural atoms. The wavelength is set to λ = 1.5406 Å (copper Kα₁) throughout.

Polymorph F2 is an ensemble of orderings. Patterns were simulated for ordering F2-53 (P1, 28 atoms), ordering F2-4 (P-1, 28 atoms), ordering F2-1 (P-1, 28 atoms) and ordering F2-219 (P1, 28 atoms), which stand for 52%, 21%, 14% and 13% of its weight at 300 K, each for itself and for any uncalculated orderings that are assigned to it. The drawn pattern is their sum with those weights. Each is a periodic ordering, so disorder within a crystal isn't included.

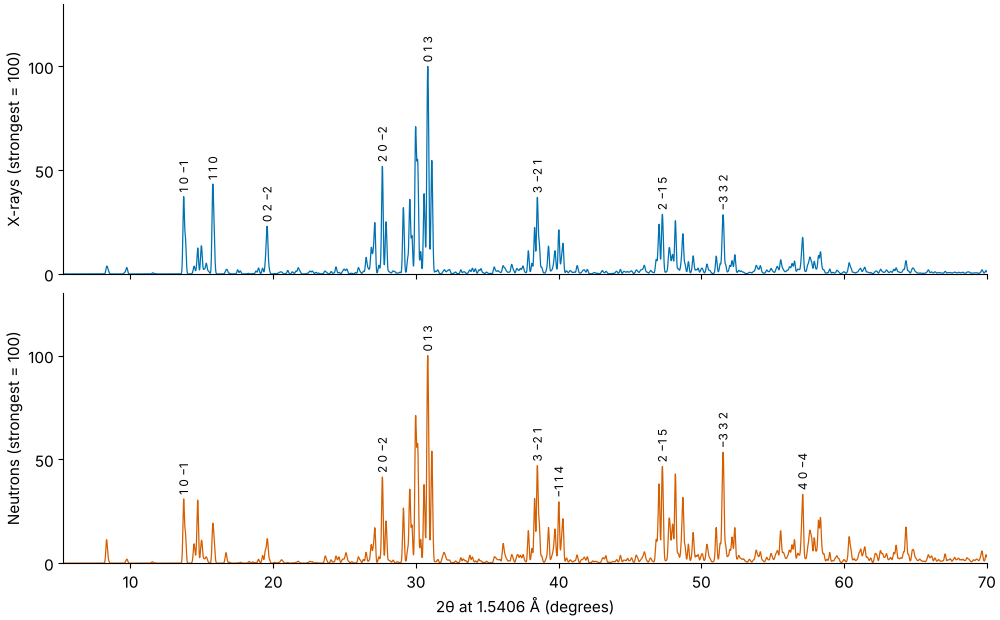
The calculated powder pattern of ordering F2-53, ordering F2-4, ordering F2-1 and ordering F2-219, added by their weights as separate crystallites, for X-rays (top) and neutrons (bottom). Lines are given a full width of 0.12°, and some strong peaks are labelled, in the conventional cell of ordering F2-53, by the reflection that adds the most at their top.

### Ordering F2-53

DFT's static cell, in P1, has a = 7.647, b = 9.989 and c = 11.670 Å, with α = 115.1°, β = 92.4° and γ = 93.6°. The thermal strain comes from the learned potential's phonons in twelve strained cells. To first order it is the elastic compliance times Σ E·γ/V, where E is a mode's energy with its zero-point part, γ its Grüneisen tensor and V the volume. At 300 K that gives 0.80%, 0.47% and 0.70% along a, b and c. The cell then has a = 7.708, b = 10.036 and c = 11.752 Å, with α = 115.1°, β = 92.3° and γ = 93.5°, which is 2.0% larger in volume. The fractional coordinates are left as DFT's.

#### Thermal motion

An atom of mass m has U = Σ E·e·e*/(m·ω²), averaged over the mesh's wave vectors and summed over the branches, where E is a mode's energy with its zero-point part and e the atom's part of its eigenvector. These come from the learned potential's harmonic phonons, on a mesh of 10×8×8. A finite mesh misses a little of the longest waves' motion. At 300 K the distinct sites have the following, in Å², with B = 8π²U for the mean.

| Element and Wyckoff letter | x | y | z | Least U | Middle | Greatest | Mean U | B |
| --- | --- | --- | --- | --- | --- | --- | --- | --- |
| Cu a | 0.3719 | 0.9731 | 0.8670 | 0.0169 | 0.0198 | 0.0323 | 0.0230 | 1.81 |
| Cr a | 0.9767 | 0.1852 | 0.4717 | 0.0117 | 0.0141 | 0.0162 | 0.0140 | 1.10 |
| Zn a | 0.7297 | 0.3940 | 0.7953 | 0.0171 | 0.0200 | 0.0279 | 0.0217 | 1.71 |
| Cu a | 0.6036 | 0.3875 | 0.0758 | 0.0171 | 0.0195 | 0.0291 | 0.0219 | 1.73 |
| Br a | 0.3579 | 0.1564 | 0.0934 | 0.0165 | 0.0198 | 0.0355 | 0.0239 | 1.89 |
| Br a | 0.1543 | 0.3727 | 0.4218 | 0.0146 | 0.0181 | 0.0244 | 0.0190 | 1.50 |
| I a | 0.3758 | 0.8001 | 0.6251 | 0.0157 | 0.0187 | 0.0323 | 0.0222 | 1.76 |
| I a | 0.9422 | 0.9883 | 0.2237 | 0.0136 | 0.0183 | 0.0276 | 0.0198 | 1.57 |
| Br a | 0.7099 | 0.2954 | 0.4287 | 0.0150 | 0.0182 | 0.0243 | 0.0192 | 1.51 |
| I a | 0.5787 | 0.5646 | 0.3142 | 0.0156 | 0.0191 | 0.0327 | 0.0224 | 1.77 |
| Br a | 0.6304 | 0.1993 | 0.8528 | 0.0162 | 0.0195 | 0.0300 | 0.0219 | 1.73 |
| Br a | 0.7822 | 0.6041 | 0.0102 | 0.0165 | 0.0170 | 0.0223 | 0.0186 | 1.47 |
| Br a | 0.0024 | 0.3716 | 0.7026 | 0.0140 | 0.0195 | 0.0277 | 0.0204 | 1.61 |
| Br a | 0.7992 | 0.9953 | 0.5199 | 0.0146 | 0.0181 | 0.0238 | 0.0189 | 1.49 |
| Cr a | 0.8850 | 0.4852 | 0.3761 | 0.0125 | 0.0156 | 0.0200 | 0.0160 | 1.26 |
| Cr a | 0.4835 | 0.6721 | 0.9655 | 0.0135 | 0.0151 | 0.0169 | 0.0152 | 1.20 |
| Zn a | 0.2405 | 0.9534 | 0.1341 | 0.0174 | 0.0199 | 0.0282 | 0.0218 | 1.72 |
| Cr a | 0.0691 | 0.8791 | 0.5610 | 0.0127 | 0.0158 | 0.0202 | 0.0162 | 1.28 |
| Br a | 0.8864 | 0.6839 | 0.5994 | 0.0162 | 0.0170 | 0.0294 | 0.0208 | 1.65 |
| Br a | 0.6336 | 0.8734 | 0.9193 | 0.0157 | 0.0185 | 0.0274 | 0.0205 | 1.62 |
| Br a | 0.8732 | 0.3169 | 0.1442 | 0.0171 | 0.0183 | 0.0357 | 0.0237 | 1.87 |
| Br a | 0.4871 | 0.4938 | 0.7324 | 0.0167 | 0.0200 | 0.0329 | 0.0232 | 1.83 |
| Br a | 0.1877 | 0.7407 | 0.9198 | 0.0166 | 0.0178 | 0.0229 | 0.0191 | 1.51 |
| I a | 0.0817 | 0.0599 | 0.8115 | 0.0171 | 0.0177 | 0.0359 | 0.0236 | 1.86 |
| Br a | 0.0683 | 0.6791 | 0.3372 | 0.0158 | 0.0178 | 0.0296 | 0.0211 | 1.66 |
| Br a | 0.2429 | 0.0715 | 0.5109 | 0.0153 | 0.0180 | 0.0265 | 0.0199 | 1.57 |
| Br a | 0.4746 | 0.8482 | 0.1996 | 0.0174 | 0.0190 | 0.0275 | 0.0213 | 1.68 |
| Br a | 0.3362 | 0.4699 | 0.0118 | 0.0158 | 0.0195 | 0.0266 | 0.0206 | 1.63 |

| T (K) | Mean U of Cu | Mean U of Cr | Mean U of Zn | Mean U of Br | Mean U of I |
| --- | --- | --- | --- | --- | --- |
| 0 | 0.0028 | 0.0021 | 0.0027 | 0.0025 | 0.0021 |
| 100 | 0.0080 | 0.0057 | 0.0078 | 0.0073 | 0.0076 |
| 200 | 0.0151 | 0.0104 | 0.0147 | 0.0140 | 0.0148 |
| 300 | 0.0225 | 0.0153 | 0.0218 | 0.0208 | 0.0220 |
| 400 | 0.0298 | 0.0203 | 0.0289 | 0.0276 | 0.0293 |
| 600 | 0.0446 | 0.0303 | 0.0432 | 0.0413 | 0.0439 |
| 900 | 0.0668 | 0.0454 | 0.0647 | 0.0619 | 0.0658 |

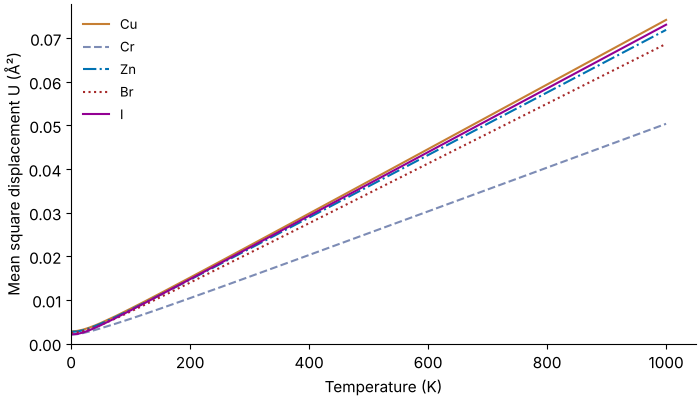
The harmonic mean square displacement along one direction in ordering F2-53, averaged over directions and over each element's atoms. What remains at 0 K is zero-point motion.

#### The strongest X-ray line, worked through

For 0 1 3, d = 2.9005 Å, so 2θ = 30.80° and sin θ/λ = 0.1724 per Å. Each element's sum is over its atoms in the calculated cell of 28, and holds their phases and thermal factors.

| Element | f (electrons) | Sum, real part | Imaginary part |
| --- | --- | --- | --- |
| Cu | 24.54 | −1.574 | −1.063 |
| Cr | 19.23 | −3.278 | −1.970 |
| Zn | 25.28 | −0.405 | −0.188 |
| Br | 29.02 | −10.596 | −6.303 |
| I | 44.16 | −2.868 | −1.677 |

Adding f times each sum gives |F| = 635.8 electrons. The line's strength is |F|² times the number of equivalent reflections, 2, times the Lorentz and polarisation factor (1 + cos²2θ)/(sin²θ·cos θ) = 25.6. Neutrons have the same form without the factor 1 + cos²2θ.

#### Lines

From 2θ = 3.1° to 70°, 247 distinct reflections reach 1% of the strongest for X-rays or for neutrons. These are the 150 strongest. Reflections that overlap are listed apart.

| h k l | d (Å) | 2θ (°) | Equivalents | X-ray F (electrons) | X-ray strength (strongest = 100) | Neutron F (fm) | Neutron strength (strongest = 100) |
| --- | --- | --- | --- | --- | --- | --- | --- |
| 0 0 1 | 10.6119 | 8.33 | 2 | 25.6 | 2.4 | 12.9 | 12.2 |
| 1 0 −1 | 6.4461 | 13.73 | 2 | 185.0 | 45.4 | 36.2 | 35.8 |
| 1 −1 0 | 6.1180 | 14.47 | 2 | 63.3 | 4.8 | 21.7 | 11.7 |
| 1 0 1 | 6.0128 | 14.72 | 2 | 116.5 | 15.6 | 36.8 | 32.2 |
| 1 −1 1 | 5.9256 | 14.94 | 2 | 77.6 | 6.7 | 13.1 | 4.0 |
| 1 1 −1 | 5.7906 | 15.29 | 2 | 16.7 | 0.3 | 9.2 | 1.9 |
| 0 1 −2 | 5.7836 | 15.31 | 2 | 72.0 | 5.5 | 5.9 | 0.8 |
| 1 1 0 | 5.6207 | 15.75 | 2 | 228.4 | 52.3 | 30.9 | 19.9 |
| 0 0 2 | 5.3060 | 16.69 | 2 | 44.1 | 1.7 | 18.0 | 6.0 |
| 0 2 −1 | 5.0088 | 17.69 | 2 | 51.6 | 2.1 | 5.1 | 0.4 |
| 1 1 −2 | 4.6751 | 18.97 | 2 | 68.2 | 3.2 | 11.6 | 2.0 |
| 1 −1 2 | 4.5642 | 19.43 | 2 | 34.7 | 0.8 | 18.2 | 4.6 |
| 0 2 −2 | 4.5327 | 19.57 | 2 | 189.8 | 23.1 | 22.0 | 6.6 |
| 0 2 0 | 4.5265 | 19.60 | 2 | 99.7 | 6.4 | 22.0 | 6.6 |
| 1 −2 1 | 4.3152 | 20.57 | 2 | 49.4 | 1.4 | 12.1 | 1.8 |
| 1 0 2 | 4.2221 | 21.02 | 2 | 68.3 | 2.6 | 6.3 | 0.5 |
| 1 2 −1 | 4.0831 | 21.75 | 2 | 91.6 | 4.3 | 10.9 | 1.3 |
| 1 2 0 | 3.7602 | 23.64 | 2 | 38.8 | 0.7 | 20.6 | 4.0 |
| 0 2 −3 | 3.6455 | 24.40 | 2 | 84.2 | 2.9 | 20.3 | 3.6 |
| −1 1 2 | 3.6162 | 24.60 | 2 | 13.0 | 0.1 | 19.7 | 3.4 |
| 2 −1 1 | 3.5633 | 24.97 | 2 | 78.8 | 2.4 | 14.4 | 1.8 |
| 1 1 −3 | 3.5479 | 25.08 | 2 | 41.4 | 0.7 | 23.5 | 4.7 |
| 0 0 3 | 3.5373 | 25.16 | 2 | 59.0 | 1.3 | 17.0 | 2.4 |
| 2 1 0 | 3.4285 | 25.97 | 2 | 105.2 | 3.9 | 23.6 | 4.4 |
| 1 1 2 | 3.3597 | 26.51 | 2 | 158.3 | 8.5 | 27.2 | 5.6 |
| −2 1 1 | 3.3446 | 26.63 | 2 | 92.2 | 2.9 | 5.6 | 0.2 |
| 1 0 −3 | 3.3057 | 26.95 | 2 | 80.1 | 2.1 | 5.1 | 0.2 |
| 0 3 −1 | 3.2977 | 27.02 | 2 | 178.6 | 10.4 | 33.0 | 8.0 |
| 1 −2 3 | 3.2847 | 27.13 | 2 | 274.5 | 24.4 | 47.9 | 16.7 |
| 2 1 −2 | 3.2346 | 27.55 | 2 | 115.1 | 4.2 | 21.3 | 3.2 |
| 2 0 −2 | 3.2230 | 27.65 | 2 | 448.0 | 62.5 | 83.3 | 48.5 |
| 1 2 1 | 3.1745 | 28.09 | 2 | 74.6 | 1.7 | 16.7 | 1.9 |
| 2 1 1 | 3.0649 | 29.11 | 2 | 381.7 | 40.7 | 70.4 | 31.4 |
| 2 −2 0 | 3.0590 | 29.17 | 2 | 44.6 | 0.6 | 19.2 | 2.3 |
| 0 3 0 | 3.0177 | 29.58 | 2 | 96.2 | 2.5 | 24.3 | 3.6 |
| 1 3 −2 | 2.9794 | 29.97 | 2 | 596.9 | 93.5 | 122.4 | 90.0 |
| 2 −2 2 | 2.9628 | 30.14 | 2 | 510.8 | 67.6 | 107.3 | 68.5 |
| 0 1 3 | 2.9005 | 30.80 | 2 | 635.8 | 100.0 | 132.4 | 100.0 |
| 2 2 −2 | 2.8953 | 30.86 | 2 | 51.7 | 0.7 | 18.7 | 2.0 |
| 1 −3 0 | 2.8941 | 30.87 | 2 | 395.4 | 38.5 | 73.9 | 31.1 |
| 0 2 −4 | 2.8918 | 30.90 | 2 | 343.9 | 29.1 | 65.6 | 24.4 |
| 1 −3 3 | 2.8343 | 31.54 | 2 | 89.3 | 1.9 | 15.8 | 1.4 |
| 2 1 −3 | 2.8009 | 31.93 | 2 | 51.9 | 0.6 | 24.0 | 3.1 |
| −1 1 3 | 2.7952 | 31.99 | 2 | 89.6 | 1.8 | 26.8 | 3.8 |
| 1 3 −3 | 2.7895 | 32.06 | 2 | 50.9 | 0.6 | 20.7 | 2.3 |
| 1 1 −4 | 2.7640 | 32.36 | 2 | 94.1 | 2.0 | 14.4 | 1.1 |
| 2 0 −3 | 2.7010 | 33.14 | 2 | 112.3 | 2.7 | 25.8 | 3.3 |
| 2 2 −3 | 2.6512 | 33.78 | 2 | 95.8 | 1.9 | 29.9 | 4.3 |
| 1 1 3 | 2.6380 | 33.96 | 2 | 115.8 | 2.7 | 23.5 | 2.6 |
| 0 3 1 | 2.6222 | 34.17 | 2 | 107.0 | 2.3 | 7.0 | 0.2 |
| 2 −3 1 | 2.5935 | 34.56 | 2 | 130.1 | 3.3 | 18.6 | 1.6 |
| 3 0 −1 | 2.5291 | 35.46 | 2 | 111.4 | 2.3 | 8.9 | 0.4 |
| 3 −1 0 | 2.5186 | 35.62 | 2 | 84.4 | 1.3 | 24.2 | 2.5 |
| 1 −3 4 | 2.4868 | 36.09 | 2 | 96.6 | 1.6 | 29.6 | 3.7 |
| 1 3 −4 | 2.4835 | 36.14 | 2 | 134.7 | 3.2 | 44.3 | 8.3 |
| 3 −1 1 | 2.4769 | 36.24 | 2 | 127.9 | 2.8 | 30.0 | 3.8 |
| 3 0 1 | 2.4462 | 36.71 | 2 | 176.3 | 5.3 | 35.0 | 5.1 |
| 2 3 −1 | 2.4175 | 37.16 | 2 | 34.3 | 0.2 | 23.8 | 2.3 |
| 3 1 0 | 2.4080 | 37.31 | 2 | 145.3 | 3.4 | 33.1 | 4.4 |
| 2 −3 3 | 2.4013 | 37.42 | 2 | 113.3 | 2.1 | 19.5 | 1.5 |
| 2 3 −3 | 2.3474 | 38.31 | 2 | 465.8 | 33.4 | 107.0 | 43.6 |
| 0 2 3 | 2.3427 | 38.39 | 2 | 86.1 | 1.1 | 23.3 | 2.1 |
| 3 −2 1 | 2.3358 | 38.51 | 2 | 551.3 | 46.2 | 122.8 | 57.0 |
| 3 −1 2 | 2.3180 | 38.82 | 2 | 149.2 | 3.3 | 31.3 | 3.6 |
| 0 1 −5 | 2.2964 | 39.20 | 2 | 129.0 | 2.4 | 20.6 | 1.6 |
| 1 4 −1 | 2.2732 | 39.61 | 2 | 68.5 | 0.7 | 24.2 | 2.1 |
| 1 2 −5 | 2.2668 | 39.73 | 2 | 279.0 | 11.0 | 61.5 | 13.5 |
| 0 4 −4 | 2.2663 | 39.74 | 2 | 55.1 | 0.4 | 23.8 | 2.0 |
| −2 3 1 | 2.2648 | 39.77 | 2 | 182.8 | 4.7 | 44.4 | 7.0 |
| −1 1 4 | 2.2515 | 40.01 | 2 | 449.3 | 28.2 | 103.3 | 37.6 |
| 1 2 3 | 2.1847 | 41.29 | 2 | 192.4 | 4.8 | 35.6 | 4.2 |
| 1 1 4 | 2.1488 | 42.01 | 2 | 83.8 | 0.9 | 27.3 | 2.4 |
| 3 −2 3 | 2.0876 | 43.31 | 2 | 81.6 | 0.8 | 36.5 | 4.1 |
| 0 4 1 | 2.0423 | 44.32 | 2 | 85.5 | 0.8 | 28.6 | 2.4 |
| 2 4 −2 | 2.0415 | 44.33 | 2 | 141.7 | 2.2 | 27.7 | 2.3 |
| 1 0 5 | 2.0082 | 45.11 | 2 | 84.0 | 0.8 | 28.3 | 2.3 |
| 0 5 −3 | 1.9950 | 45.43 | 2 | 97.4 | 1.0 | 32.9 | 3.1 |
| 2 4 −1 | 1.9899 | 45.55 | 2 | 115.3 | 1.4 | 26.0 | 1.9 |
| 3 3 −2 | 1.9759 | 45.89 | 2 | 127.4 | 1.7 | 31.1 | 2.7 |
| 2 −4 4 | 1.9716 | 46.00 | 2 | 200.5 | 4.1 | 40.8 | 4.6 |
| 0 2 4 | 1.9529 | 46.46 | 2 | 126.2 | 1.6 | 28.2 | 2.2 |
| 3 3 −3 | 1.9302 | 47.04 | 2 | 115.8 | 1.3 | 27.1 | 2.0 |
| 1 4 1 | 1.9302 | 47.04 | 2 | 568.0 | 31.3 | 134.8 | 48.3 |
| 2 −1 5 | 1.9224 | 47.24 | 2 | 548.1 | 28.9 | 130.6 | 45.0 |
| 0 1 5 | 1.8940 | 48.00 | 2 | 110.1 | 1.1 | 42.5 | 4.6 |
| 1 −5 4 | 1.8875 | 48.17 | 2 | 573.2 | 30.2 | 139.1 | 49.4 |
| 4 −1 1 | 1.8857 | 48.22 | 2 | 193.8 | 3.4 | 42.8 | 4.7 |
| 2 4 0 | 1.8801 | 48.37 | 2 | 137.7 | 1.7 | 37.4 | 3.5 |
| 3 −1 4 | 1.8711 | 48.62 | 2 | 242.0 | 5.3 | 58.6 | 8.6 |
| 4 1 −1 | 1.8680 | 48.71 | 2 | 519.2 | 24.2 | 125.2 | 39.3 |
| 1 1 −6 | 1.8664 | 48.75 | 2 | 170.5 | 2.6 | 33.4 | 2.8 |
| 3 3 −4 | 1.8305 | 49.77 | 2 | 214.4 | 3.9 | 45.0 | 4.9 |
| 4 −2 0 | 1.8233 | 49.98 | 2 | 152.6 | 2.0 | 32.7 | 2.6 |
| 2 −5 3 | 1.8099 | 50.38 | 2 | 209.2 | 3.6 | 49.9 | 5.9 |
| 4 −1 2 | 1.8074 | 50.45 | 2 | 138.2 | 1.6 | 36.3 | 3.1 |
| −2 3 3 | 1.7894 | 50.99 | 2 | 82.4 | 0.5 | 33.5 | 2.6 |
| −4 1 2 | 1.7873 | 51.06 | 2 | 64.4 | 0.3 | 29.1 | 2.0 |
| 3 0 4 | 1.7775 | 51.36 | 2 | 107.3 | 0.9 | 32.2 | 2.4 |
| 2 2 −6 | 1.7740 | 51.47 | 2 | 545.5 | 23.5 | 136.7 | 42.7 |
| −3 3 2 | 1.7715 | 51.55 | 2 | 569.9 | 25.6 | 141.2 | 45.4 |
| 3 2 −5 | 1.7612 | 51.87 | 2 | 84.3 | 0.6 | 29.8 | 2.0 |
| −2 1 5 | 1.7574 | 51.99 | 2 | 253.3 | 5.0 | 55.7 | 7.0 |
| 2 −5 4 | 1.7501 | 52.22 | 2 | 83.9 | 0.5 | 28.6 | 1.8 |
| 3 4 −1 | 1.7012 | 53.85 | 2 | 245.9 | 4.3 | 53.2 | 6.0 |
| 4 −1 3 | 1.6932 | 54.12 | 2 | 231.0 | 3.8 | 50.2 | 5.3 |
| 2 2 4 | 1.6798 | 54.59 | 2 | 171.7 | 2.0 | 36.1 | 2.7 |
| −4 2 2 | 1.6723 | 54.86 | 2 | 147.1 | 1.5 | 30.0 | 1.8 |
| 2 −5 5 | 1.6543 | 55.50 | 2 | 88.5 | 0.5 | 40.2 | 3.3 |
| 3 2 3 | 1.6529 | 55.55 | 2 | 286.4 | 5.5 | 72.0 | 10.5 |
| 2 0 −6 | 1.6528 | 55.56 | 2 | 74.7 | 0.4 | 30.2 | 1.8 |
| 0 6 −2 | 1.6489 | 55.70 | 2 | 158.9 | 1.7 | 31.4 | 2.0 |
| 1 2 −7 | 1.6474 | 55.76 | 2 | 121.6 | 1.0 | 47.1 | 4.4 |
| 3 1 4 | 1.6401 | 56.02 | 2 | 144.4 | 1.4 | 30.9 | 1.9 |
| 1 −5 6 | 1.6379 | 56.11 | 2 | 108.4 | 0.8 | 34.2 | 2.3 |
| 4 0 3 | 1.6369 | 56.14 | 2 | 132.4 | 1.1 | 30.8 | 1.9 |
| 1 5 −6 | 1.6311 | 56.36 | 2 | 278.6 | 5.0 | 62.9 | 7.8 |
| 3 −5 2 | 1.6264 | 56.54 | 2 | 263.2 | 4.4 | 60.0 | 7.1 |
| 1 −2 7 | 1.6142 | 57.00 | 2 | 140.0 | 1.2 | 40.1 | 3.1 |
| −1 4 3 | 1.6141 | 57.01 | 2 | 293.6 | 5.4 | 66.2 | 8.5 |
| 0 1 −7 | 1.6118 | 57.10 | 2 | 287.7 | 5.2 | 64.2 | 8.0 |
| 4 0 −4 | 1.6115 | 57.11 | 2 | 408.5 | 10.4 | 104.7 | 21.2 |
| 1 6 −3 | 1.6114 | 57.12 | 2 | 210.2 | 2.8 | 47.9 | 4.4 |
| 3 −4 5 | 1.6031 | 57.44 | 2 | 259.2 | 4.1 | 56.4 | 6.1 |
| 3 −5 1 | 1.6001 | 57.55 | 2 | 119.7 | 0.9 | 33.6 | 2.2 |
| 1 2 5 | 1.5996 | 57.58 | 2 | 211.3 | 2.7 | 45.7 | 4.0 |
| 0 6 −1 | 1.5918 | 57.88 | 2 | 120.8 | 0.9 | 32.1 | 2.0 |
| 2 4 2 | 1.5873 | 58.06 | 2 | 111.2 | 0.7 | 43.1 | 3.5 |
| 1 −6 1 | 1.5839 | 58.20 | 2 | 368.6 | 8.1 | 98.5 | 18.2 |
| 1 −4 7 | 1.5802 | 58.35 | 2 | 457.2 | 12.4 | 117.2 | 25.7 |
| 3 0 5 | 1.5776 | 58.45 | 2 | 240.8 | 3.4 | 61.0 | 6.9 |
| 2 −6 2 | 1.5555 | 59.37 | 2 | 71.9 | 0.3 | 35.6 | 2.3 |
| 3 −5 0 | 1.5415 | 59.96 | 2 | 154.9 | 1.3 | 32.3 | 1.9 |
| 4 2 2 | 1.5324 | 60.35 | 2 | 362.4 | 7.2 | 95.3 | 16.1 |
| 2 −3 7 | 1.5144 | 61.15 | 2 | 233.4 | 2.9 | 56.5 | 5.6 |
| 2 −6 1 | 1.5135 | 61.19 | 2 | 118.2 | 0.7 | 39.8 | 2.8 |
| 0 6 0 | 1.5088 | 61.40 | 2 | 121.7 | 0.8 | 35.6 | 2.2 |
| 2 6 −4 | 1.4897 | 62.27 | 2 | 151.9 | 1.2 | 38.0 | 2.5 |
| 3 5 −1 | 1.4844 | 62.52 | 2 | 124.9 | 0.8 | 33.4 | 1.9 |
| 2 5 1 | 1.4830 | 62.59 | 2 | 175.0 | 1.6 | 42.8 | 3.1 |
| 3 −1 6 | 1.4806 | 62.70 | 2 | 97.2 | 0.5 | 43.6 | 3.2 |
| 4 3 −5 | 1.4688 | 63.26 | 2 | 168.5 | 1.4 | 39.4 | 2.6 |
| −5 2 1 | 1.4642 | 63.48 | 2 | 218.9 | 2.4 | 49.9 | 4.1 |
| 4 4 −1 | 1.4548 | 63.94 | 2 | 106.6 | 0.6 | 35.3 | 2.0 |
| 0 2 6 | 1.4503 | 64.17 | 2 | 212.0 | 2.2 | 57.5 | 5.4 |
| 2 −6 0 | 1.4470 | 64.33 | 2 | 371.8 | 6.6 | 99.6 | 16.0 |
| 0 4 −8 | 1.4459 | 64.38 | 2 | 239.1 | 2.7 | 71.0 | 8.1 |
| 5 2 −1 | 1.4432 | 64.52 | 2 | 167.3 | 1.3 | 44.2 | 3.1 |
| −3 1 6 | 1.4164 | 65.89 | 2 | 192.1 | 1.7 | 44.6 | 3.1 |
| 4 3 2 | 1.3941 | 67.08 | 2 | 137.2 | 0.8 | 43.1 | 2.8 |
| 4 3 −6 | 1.3771 | 68.02 | 2 | 129.6 | 0.7 | 39.6 | 2.3 |

### Ordering F2-4

DFT's static cell, in P-1, has a = 7.500, b = 10.077 and c = 11.604 Å, with α = 65.3°, β = 84.5° and γ = 87.3°. The thermal strain comes from the learned potential's phonons in twelve strained cells. To first order it is the elastic compliance times Σ E·γ/V, where E is a mode's energy with its zero-point part, γ its Grüneisen tensor and V the volume. At 300 K that gives 0.86%, 0.55% and 0.47% along a, b and c. The cell then has a = 7.565, b = 10.132 and c = 11.658 Å, with α = 65.4°, β = 84.5° and γ = 87.5°, which is 1.9% larger in volume. The fractional coordinates are left as DFT's.

#### Thermal motion

An atom of mass m has U = Σ E·e·e*/(m·ω²), averaged over the mesh's wave vectors and summed over the branches, where E is a mode's energy with its zero-point part and e the atom's part of its eigenvector. These come from the learned potential's harmonic phonons, on a mesh of 10×8×8. A finite mesh misses a little of the longest waves' motion. At 300 K the distinct sites have the following, in Å², with B = 8π²U for the mean.

| Element and Wyckoff letter | x | y | z | Least U | Middle | Greatest | Mean U | B |
| --- | --- | --- | --- | --- | --- | --- | --- | --- |
| Cr f | 0.5000 | 0.0000 | 0.5000 | 0.0112 | 0.0125 | 0.0146 | 0.0128 | 1.01 |
| Cr i | 0.4078 | 0.6054 | 0.5936 | 0.0118 | 0.0135 | 0.0174 | 0.0142 | 1.12 |
| Cr a | 0.0000 | 0.0000 | 0.0000 | 0.0121 | 0.0138 | 0.0157 | 0.0139 | 1.10 |
| Cu i | 0.8807 | 0.5954 | 0.1065 | 0.0152 | 0.0178 | 0.0302 | 0.0210 | 1.66 |
| Zn i | 0.2515 | 0.1134 | 0.1699 | 0.0164 | 0.0178 | 0.0271 | 0.0205 | 1.61 |
| Br i | 0.8494 | 0.6413 | 0.8805 | 0.0148 | 0.0177 | 0.0301 | 0.0209 | 1.65 |
| Br i | 0.6816 | 0.7683 | 0.5465 | 0.0140 | 0.0158 | 0.0228 | 0.0175 | 1.39 |
| Br i | 0.4764 | 0.9586 | 0.7314 | 0.0129 | 0.0179 | 0.0290 | 0.0199 | 1.57 |
| Br i | 0.2301 | 0.8422 | 0.5452 | 0.0139 | 0.0167 | 0.0244 | 0.0184 | 1.45 |
| Br i | 0.3007 | 0.1230 | 0.9507 | 0.0154 | 0.0166 | 0.0203 | 0.0175 | 1.38 |
| Br i | 0.4104 | 0.6250 | 0.3698 | 0.0145 | 0.0159 | 0.0252 | 0.0186 | 1.47 |
| Br i | 0.3946 | 0.5463 | 0.8256 | 0.0151 | 0.0165 | 0.0311 | 0.0209 | 1.65 |
| Br i | 0.0063 | 0.9470 | 0.2342 | 0.0153 | 0.0184 | 0.0280 | 0.0206 | 1.62 |
| I i | 0.9041 | 0.5386 | 0.3445 | 0.0139 | 0.0168 | 0.0289 | 0.0199 | 1.57 |
| I i | 0.1802 | 0.7448 | 0.0434 | 0.0139 | 0.0167 | 0.0237 | 0.0181 | 1.43 |

| T (K) | Mean U of Cr | Mean U of Cu | Mean U of Zn | Mean U of Br | Mean U of I |
| --- | --- | --- | --- | --- | --- |
| 0 | 0.0020 | 0.0028 | 0.0027 | 0.0024 | 0.0020 |
| 100 | 0.0052 | 0.0075 | 0.0073 | 0.0068 | 0.0066 |
| 200 | 0.0094 | 0.0142 | 0.0138 | 0.0130 | 0.0127 |
| 300 | 0.0138 | 0.0210 | 0.0205 | 0.0193 | 0.0190 |
| 400 | 0.0182 | 0.0279 | 0.0272 | 0.0256 | 0.0253 |
| 600 | 0.0272 | 0.0418 | 0.0406 | 0.0383 | 0.0378 |
| 900 | 0.0407 | 0.0625 | 0.0608 | 0.0574 | 0.0567 |

#### The strongest X-ray line, worked through

For −1 3 1, d = 3.0196 Å, so 2θ = 29.56° and sin θ/λ = 0.1656 per Å. Each element's sum is over its atoms in the calculated cell of 28, and holds their phases and thermal factors.

| Element | f (electrons) | Sum, real part | Imaginary part |
| --- | --- | --- | --- |
| Cr | 19.47 | 3.884 | 0.000 |
| Cu | 24.79 | 1.873 | 0.000 |
| Zn | 25.53 | −0.104 | 0.000 |
| Br | 29.34 | 11.433 | 0.000 |
| I | 44.62 | 3.353 | 0.000 |

Adding f times each sum gives |F| = 604.5 electrons. The line's strength is |F|² times the number of equivalent reflections, 2, times the Lorentz and polarisation factor (1 + cos²2θ)/(sin²θ·cos θ) = 27.9. Neutrons have the same form without the factor 1 + cos²2θ.

#### Lines

From 2θ = 3.1° to 70°, 231 distinct reflections reach 1% of the strongest for X-rays or for neutrons. These are the 150 strongest. Reflections that overlap are listed apart.

| h k l | d (Å) | 2θ (°) | Equivalents | X-ray F (electrons) | X-ray strength (strongest = 100) | Neutron F (fm) | Neutron strength (strongest = 100) |
| --- | --- | --- | --- | --- | --- | --- | --- |
| 0 0 1 | 10.5610 | 8.37 | 2 | 43.1 | 6.8 | 9.3 | 6.6 |
| 0 1 0 | 9.2117 | 9.59 | 2 | 28.5 | 2.2 | 0.3 | 0.0 |
| 0 1 1 | 9.0429 | 9.77 | 2 | 25.6 | 1.8 | 6.4 | 2.4 |
| 1 0 1 | 6.3930 | 13.84 | 2 | 168.1 | 37.3 | 33.1 | 31.0 |
| 1 1 1 | 6.0209 | 14.70 | 2 | 36.4 | 1.6 | 23.1 | 13.5 |
| 1 0 −1 | 5.8989 | 15.01 | 2 | 144.6 | 23.4 | 30.2 | 22.0 |
| 0 1 −1 | 5.8448 | 15.15 | 2 | 54.3 | 3.2 | 4.5 | 0.5 |
| 1 1 0 | 5.8445 | 15.15 | 2 | 50.6 | 2.8 | 15.6 | 5.8 |
| 1 −1 0 | 5.8156 | 15.22 | 2 | 18.1 | 0.4 | 10.2 | 2.5 |
| 0 1 2 | 5.7162 | 15.49 | 2 | 60.3 | 3.8 | 5.6 | 0.7 |
| −1 1 1 | 5.5774 | 15.88 | 2 | 176.8 | 31.2 | 33.6 | 24.4 |
| 0 0 2 | 5.2805 | 16.78 | 2 | 86.6 | 6.7 | 11.8 | 2.7 |
| 0 2 1 | 5.0597 | 17.51 | 2 | 92.2 | 6.9 | 2.4 | 0.1 |
| 1 1 2 | 4.7768 | 18.56 | 2 | 32.6 | 0.8 | 11.6 | 2.1 |
| 1 −1 1 | 4.7183 | 18.79 | 2 | 86.4 | 5.3 | 9.4 | 1.4 |
| 0 2 0 | 4.6059 | 19.26 | 2 | 126.1 | 10.7 | 27.0 | 10.8 |
| 1 1 −1 | 4.5222 | 19.61 | 2 | 0.6 | 0.0 | 18.3 | 4.8 |
| 0 2 2 | 4.5214 | 19.62 | 2 | 119.6 | 9.3 | 21.0 | 6.3 |
| 1 0 2 | 4.5070 | 19.68 | 2 | 79.5 | 4.1 | 2.5 | 0.1 |
| 1 2 1 | 4.2925 | 20.68 | 2 | 44.0 | 1.1 | 15.9 | 3.3 |
| 1 0 −2 | 4.1605 | 21.34 | 2 | 83.9 | 3.8 | 5.2 | 0.3 |
| −1 2 1 | 4.1126 | 21.59 | 2 | 86.9 | 4.0 | 7.2 | 0.6 |
| −1 2 2 | 3.7499 | 23.71 | 2 | 64.7 | 1.8 | 18.2 | 3.3 |
| 0 2 −1 | 3.6974 | 24.05 | 2 | 27.5 | 0.3 | 20.7 | 4.1 |
| 2 0 1 | 3.6456 | 24.40 | 2 | 90.7 | 3.4 | 13.3 | 1.7 |
| 1 1 3 | 3.5806 | 24.85 | 2 | 71.4 | 2.0 | 15.0 | 2.0 |
| 1 −1 2 | 3.5759 | 24.88 | 2 | 71.8 | 2.0 | 20.7 | 3.9 |
| 0 0 3 | 3.5203 | 25.28 | 2 | 3.2 | 0.0 | 18.5 | 3.0 |
| 2 0 −1 | 3.4548 | 25.77 | 2 | 82.9 | 2.5 | 7.3 | 0.5 |
| −2 1 1 | 3.3838 | 26.32 | 2 | 100.6 | 3.5 | 27.6 | 6.2 |
| 1 −2 1 | 3.3531 | 26.56 | 2 | 78.5 | 2.1 | 12.9 | 1.3 |
| 0 3 2 | 3.3187 | 26.84 | 2 | 193.4 | 12.6 | 35.7 | 9.9 |
| −1 1 3 | 3.3131 | 26.89 | 2 | 198.2 | 13.1 | 36.1 | 10.1 |
| 2 1 2 | 3.2912 | 27.07 | 2 | 87.0 | 2.5 | 2.4 | 0.0 |
| 1 2 −1 | 3.2857 | 27.12 | 2 | 232.6 | 17.8 | 38.9 | 11.6 |
| 2 −1 1 | 3.2302 | 27.59 | 2 | 113.5 | 4.1 | 14.0 | 1.5 |
| 2 0 2 | 3.1965 | 27.89 | 2 | 452.6 | 63.5 | 84.3 | 51.6 |
| −1 2 3 | 3.1460 | 28.35 | 2 | 80.7 | 1.9 | 14.4 | 1.5 |
| −1 3 1 | 3.0196 | 29.56 | 2 | 604.5 | 100.0 | 123.4 | 98.9 |
| −2 1 2 | 3.0153 | 29.60 | 2 | 373.2 | 38.0 | 68.6 | 30.5 |
| 0 3 3 | 3.0143 | 29.61 | 2 | 63.7 | 1.1 | 31.0 | 6.2 |
| −1 3 2 | 2.9730 | 30.03 | 2 | 52.8 | 0.7 | 18.4 | 2.1 |
| 0 2 −2 | 2.9224 | 30.57 | 2 | 372.0 | 35.2 | 71.5 | 31.2 |
| 2 2 0 | 2.9222 | 30.57 | 2 | 569.3 | 82.5 | 120.3 | 88.2 |
| 1 3 3 | 2.8765 | 31.07 | 2 | 390.2 | 37.5 | 73.1 | 31.6 |
| 0 1 4 | 2.8730 | 31.10 | 2 | 624.5 | 95.7 | 130.1 | 100.0 |
| 1 3 0 | 2.8483 | 31.38 | 2 | 133.9 | 4.3 | 15.2 | 1.3 |
| 2 −1 2 | 2.8062 | 31.86 | 2 | 42.2 | 0.4 | 19.3 | 2.1 |
| 1 −1 3 | 2.7797 | 32.18 | 2 | 105.2 | 2.5 | 11.3 | 0.7 |
| 1 1 4 | 2.7724 | 32.26 | 2 | 139.4 | 4.4 | 25.0 | 3.4 |
| 2 0 3 | 2.6877 | 33.31 | 2 | 103.2 | 2.3 | 33.1 | 5.7 |
| 2 −2 1 | 2.6725 | 33.50 | 2 | 33.2 | 0.2 | 26.3 | 3.6 |
| −1 1 4 | 2.6040 | 34.41 | 2 | 101.0 | 2.0 | 29.0 | 4.1 |
| 2 3 2 | 2.5655 | 34.95 | 2 | 112.3 | 2.4 | 21.6 | 2.2 |
| 1 −3 1 | 2.5276 | 35.49 | 2 | 167.3 | 5.2 | 35.9 | 5.9 |
| 1 3 −1 | 2.5006 | 35.88 | 2 | 113.6 | 2.3 | 29.0 | 3.8 |
| 3 1 0 | 2.4248 | 37.05 | 2 | 106.5 | 1.9 | 27.7 | 3.3 |
| 3 0 −1 | 2.3966 | 37.50 | 2 | 200.8 | 6.6 | 37.4 | 5.9 |
| 2 3 0 | 2.3854 | 37.68 | 2 | 109.6 | 1.9 | 14.9 | 0.9 |
| 2 −3 0 | 2.3737 | 37.87 | 2 | 469.2 | 35.2 | 106.9 | 46.9 |
| −3 1 1 | 2.3715 | 37.91 | 2 | 197.0 | 6.2 | 45.2 | 8.4 |
| 3 0 2 | 2.3454 | 38.35 | 2 | 24.6 | 0.1 | 23.6 | 2.2 |
| 0 4 0 | 2.3029 | 39.08 | 2 | 29.0 | 0.1 | 24.6 | 2.3 |
| 1 −2 3 | 2.2912 | 39.29 | 2 | 257.5 | 9.8 | 55.8 | 12.0 |
| 3 2 1 | 2.2911 | 39.29 | 2 | 505.3 | 37.6 | 112.5 | 48.6 |
| 3 1 −1 | 2.2705 | 39.66 | 2 | 151.6 | 3.3 | 30.9 | 3.6 |
| 2 3 4 | 2.2369 | 40.29 | 2 | 220.6 | 6.8 | 53.0 | 10.3 |
| 1 1 5 | 2.2353 | 40.32 | 2 | 460.1 | 29.4 | 106.8 | 41.9 |
| −3 1 2 | 2.2218 | 40.57 | 2 | 63.6 | 0.6 | 31.3 | 3.6 |
| 2 −3 1 | 2.1940 | 41.11 | 2 | 139.4 | 2.6 | 26.9 | 2.6 |
| −1 2 5 | 2.1583 | 41.82 | 2 | 143.6 | 2.6 | 38.8 | 5.2 |
| 3 2 −1 | 2.0523 | 44.09 | 2 | 124.4 | 1.8 | 29.2 | 2.7 |
| 0 4 5 | 2.0317 | 44.56 | 2 | 126.8 | 1.8 | 27.9 | 2.4 |
| 0 5 2 | 2.0192 | 44.85 | 2 | 99.9 | 1.1 | 28.7 | 2.5 |
| −2 4 3 | 1.9940 | 45.45 | 2 | 160.6 | 2.7 | 31.3 | 2.9 |
| 1 0 −5 | 1.9902 | 45.54 | 2 | 48.9 | 0.3 | 27.8 | 2.3 |
| 2 4 0 | 1.9690 | 46.06 | 2 | 193.8 | 3.9 | 47.7 | 6.6 |
| 3 −3 0 | 1.9385 | 46.83 | 2 | 156.8 | 2.4 | 42.4 | 5.1 |
| 0 2 6 | 1.9329 | 46.97 | 2 | 129.2 | 1.6 | 29.0 | 2.4 |
| −1 4 5 | 1.9204 | 47.30 | 2 | 582.4 | 32.9 | 138.7 | 53.4 |
| 1 5 1 | 1.9043 | 47.72 | 2 | 599.0 | 34.1 | 144.2 | 56.9 |
| 2 1 −4 | 1.9012 | 47.80 | 2 | 577.3 | 31.6 | 138.4 | 52.2 |
| 0 1 6 | 1.8784 | 48.42 | 2 | 149.2 | 2.0 | 36.9 | 3.6 |
| −2 4 4 | 1.8750 | 48.51 | 2 | 115.7 | 1.2 | 31.3 | 2.6 |
| 1 −1 5 | 1.8711 | 48.62 | 2 | 160.3 | 2.3 | 40.4 | 4.3 |
| 4 1 0 | 1.8462 | 49.32 | 2 | 135.3 | 1.6 | 41.7 | 4.5 |
| 3 −3 1 | 1.8436 | 49.40 | 2 | 234.0 | 4.8 | 49.2 | 6.2 |
| 4 −1 0 | 1.8425 | 49.43 | 2 | 537.0 | 25.3 | 129.8 | 43.4 |
| 3 1 −3 | 1.8394 | 49.51 | 2 | 166.7 | 2.4 | 39.4 | 4.0 |
| 2 5 2 | 1.8083 | 50.43 | 2 | 143.5 | 1.7 | 32.9 | 2.7 |
| 2 −2 4 | 1.7880 | 51.04 | 2 | 563.2 | 25.9 | 140.7 | 48.3 |
| 4 2 2 | 1.7878 | 51.04 | 2 | 212.5 | 3.7 | 48.1 | 5.6 |
| 3 4 1 | 1.7845 | 51.15 | 2 | 74.6 | 0.5 | 28.4 | 2.0 |
| 4 1 −1 | 1.7694 | 51.62 | 2 | 106.2 | 0.9 | 38.2 | 3.5 |
| 2 3 6 | 1.7692 | 51.62 | 2 | 116.0 | 1.1 | 35.5 | 3.0 |
| 4 1 3 | 1.7598 | 51.92 | 2 | 108.6 | 0.9 | 30.3 | 2.2 |
| 3 3 5 | 1.7467 | 52.34 | 2 | 573.6 | 25.4 | 143.1 | 48.0 |
| 3 0 −4 | 1.7466 | 52.34 | 2 | 64.2 | 0.3 | 28.5 | 1.9 |
| 2 1 6 | 1.7459 | 52.36 | 2 | 251.4 | 4.9 | 54.9 | 7.1 |
| −2 4 5 | 1.7269 | 52.98 | 2 | 89.5 | 0.6 | 34.9 | 2.8 |
| −3 4 3 | 1.6984 | 53.94 | 2 | 270.6 | 5.3 | 58.9 | 7.7 |
| 2 4 6 | 1.6889 | 54.27 | 2 | 118.6 | 1.0 | 30.5 | 2.1 |
| 1 −5 1 | 1.6611 | 55.26 | 2 | 292.8 | 5.8 | 65.1 | 9.1 |
| 0 6 4 | 1.6593 | 55.32 | 2 | 155.1 | 1.6 | 30.3 | 2.0 |
| 4 1 −2 | 1.6589 | 55.34 | 2 | 277.2 | 5.2 | 62.8 | 8.4 |
| 1 −2 5 | 1.6580 | 55.37 | 2 | 150.8 | 1.5 | 42.7 | 3.9 |
| 4 2 4 | 1.6456 | 55.82 | 2 | 115.0 | 0.9 | 32.0 | 2.2 |
| −1 6 3 | 1.6298 | 56.41 | 2 | 224.4 | 3.3 | 50.1 | 5.2 |
| −3 2 5 | 1.6271 | 56.51 | 2 | 342.2 | 7.6 | 87.5 | 15.8 |
| −2 1 6 | 1.6225 | 56.69 | 2 | 117.0 | 0.9 | 34.7 | 2.5 |
| −1 6 2 | 1.6209 | 56.75 | 2 | 99.9 | 0.6 | 30.6 | 1.9 |
| −3 4 4 | 1.6185 | 56.84 | 2 | 135.8 | 1.2 | 32.9 | 2.2 |
| 1 2 −5 | 1.6126 | 57.07 | 2 | 149.0 | 1.4 | 37.7 | 2.9 |
| 3 5 3 | 1.6120 | 57.09 | 2 | 294.2 | 5.5 | 68.2 | 9.5 |
| 0 1 −6 | 1.6102 | 57.16 | 2 | 294.6 | 5.5 | 66.2 | 8.9 |
| 1 4 7 | 1.5984 | 57.62 | 2 | 294.2 | 5.4 | 66.7 | 8.9 |
| 4 0 4 | 1.5982 | 57.63 | 2 | 437.1 | 11.8 | 112.4 | 25.4 |
| −4 3 2 | 1.5976 | 57.65 | 2 | 131.6 | 1.1 | 31.1 | 1.9 |
| 0 6 5 | 1.5957 | 57.73 | 2 | 128.5 | 1.0 | 38.1 | 2.9 |
| 1 4 −3 | 1.5912 | 57.91 | 2 | 441.7 | 12.0 | 111.6 | 24.8 |
| 3 4 −1 | 1.5911 | 57.91 | 2 | 265.1 | 4.3 | 58.0 | 6.7 |
| 3 5 4 | 1.5840 | 58.20 | 2 | 90.1 | 0.5 | 36.5 | 2.6 |
| 1 6 5 | 1.5834 | 58.22 | 2 | 404.7 | 9.9 | 107.6 | 22.9 |
| −1 2 7 | 1.5811 | 58.31 | 2 | 244.5 | 3.6 | 55.6 | 6.1 |
| −2 4 6 | 1.5730 | 58.64 | 2 | 130.2 | 1.0 | 36.9 | 2.7 |
| 2 −5 1 | 1.5543 | 59.42 | 2 | 63.1 | 0.2 | 33.6 | 2.2 |
| 3 0 −5 | 1.5525 | 59.49 | 2 | 218.9 | 2.8 | 60.9 | 7.1 |
| 3 5 5 | 1.5246 | 60.70 | 2 | 120.3 | 0.8 | 38.8 | 2.8 |
| −2 6 3 | 1.5133 | 61.20 | 2 | 108.5 | 0.6 | 42.6 | 3.3 |
| 2 3 −4 | 1.5101 | 61.34 | 2 | 195.5 | 2.1 | 58.9 | 6.3 |
| −2 6 2 | 1.5098 | 61.35 | 2 | 166.6 | 1.5 | 41.9 | 3.2 |
| −4 2 4 | 1.5077 | 61.45 | 2 | 351.7 | 6.6 | 92.6 | 15.6 |
| 2 6 5 | 1.5072 | 61.47 | 2 | 138.3 | 1.0 | 35.0 | 2.2 |
| 0 6 6 | 1.5071 | 61.47 | 2 | 108.2 | 0.6 | 35.6 | 2.3 |
| −2 5 6 | 1.4754 | 62.94 | 2 | 147.4 | 1.1 | 43.4 | 3.3 |
| 4 −3 2 | 1.4746 | 62.99 | 2 | 168.9 | 1.4 | 38.6 | 2.6 |
| −2 2 7 | 1.4615 | 63.62 | 2 | 68.1 | 0.2 | 34.4 | 2.0 |
| 0 4 −4 | 1.4612 | 63.63 | 2 | 297.8 | 4.4 | 87.1 | 13.1 |
| 3 1 −5 | 1.4604 | 63.67 | 2 | 117.0 | 0.7 | 33.4 | 1.9 |
| −4 4 3 | 1.4477 | 64.29 | 2 | 95.3 | 0.4 | 44.9 | 3.4 |
| 2 6 6 | 1.4383 | 64.77 | 2 | 351.4 | 5.9 | 94.4 | 15.1 |
| 5 2 3 | 1.4372 | 64.82 | 2 | 205.0 | 2.0 | 46.7 | 3.7 |
| 0 2 8 | 1.4365 | 64.86 | 2 | 183.9 | 1.6 | 49.3 | 4.1 |
| −5 2 1 | 1.4255 | 65.42 | 2 | 128.0 | 0.8 | 40.0 | 2.7 |
| 3 1 7 | 1.4073 | 66.37 | 2 | 190.7 | 1.7 | 45.2 | 3.3 |
| 5 2 4 | 1.3878 | 67.43 | 2 | 104.4 | 0.5 | 35.6 | 2.0 |
| 4 −3 3 | 1.3844 | 67.62 | 2 | 142.7 | 0.9 | 46.5 | 3.4 |
| 5 2 −1 | 1.3824 | 67.73 | 2 | 122.9 | 0.7 | 36.9 | 2.2 |
| 1 7 1 | 1.3593 | 69.04 | 2 | 139.8 | 0.8 | 44.7 | 3.1 |
| −3 6 1 | 1.3486 | 69.67 | 2 | 376.6 | 5.8 | 106.0 | 17.1 |

### Ordering F2-1

DFT's static cell, in P-1, has a = 7.591, b = 9.976 and c = 11.661 Å, with α = 65.2°, β = 85.1° and γ = 86.3°. The thermal strain comes from the learned potential's phonons in twelve strained cells. To first order it is the elastic compliance times Σ E·γ/V, where E is a mode's energy with its zero-point part, γ its Grüneisen tensor and V the volume. At 300 K that gives 0.87%, 0.42% and 0.54% along a, b and c. The cell then has a = 7.657, b = 10.018 and c = 11.724 Å, with α = 65.4°, β = 85.4° and γ = 86.4°, which is 2.0% larger in volume. The fractional coordinates are left as DFT's.

#### Thermal motion

An atom of mass m has U = Σ E·e·e*/(m·ω²), averaged over the mesh's wave vectors and summed over the branches, where E is a mode's energy with its zero-point part and e the atom's part of its eigenvector. These come from the learned potential's harmonic phonons, on a mesh of 10×8×8. A finite mesh misses a little of the longest waves' motion. At 300 K the distinct sites have the following, in Å², with B = 8π²U for the mean.

| Element and Wyckoff letter | x | y | z | Least U | Middle | Greatest | Mean U | B |
| --- | --- | --- | --- | --- | --- | --- | --- | --- |
| Cr i | 0.9092 | 0.6062 | 0.0913 | 0.0124 | 0.0144 | 0.0184 | 0.0151 | 1.19 |
| Cr f | 0.5000 | 0.0000 | 0.5000 | 0.0130 | 0.0145 | 0.0165 | 0.0147 | 1.16 |
| Cr a | 0.0000 | 0.0000 | 0.0000 | 0.0115 | 0.0131 | 0.0165 | 0.0137 | 1.08 |
| Cu i | 0.3852 | 0.6066 | 0.6005 | 0.0172 | 0.0188 | 0.0299 | 0.0219 | 1.73 |
| Zn i | 0.2533 | 0.8931 | 0.3259 | 0.0163 | 0.0197 | 0.0284 | 0.0214 | 1.69 |
| Br i | 0.9047 | 0.6265 | 0.8689 | 0.0152 | 0.0160 | 0.0283 | 0.0198 | 1.57 |
| Br i | 0.6520 | 0.7531 | 0.5459 | 0.0153 | 0.0188 | 0.0260 | 0.0201 | 1.59 |
| Br i | 0.5037 | 0.9454 | 0.7339 | 0.0164 | 0.0192 | 0.0306 | 0.0220 | 1.74 |
| Br i | 0.2006 | 0.8882 | 0.5418 | 0.0162 | 0.0175 | 0.0218 | 0.0185 | 1.46 |
| Br i | 0.2680 | 0.1523 | 0.9577 | 0.0151 | 0.0172 | 0.0244 | 0.0189 | 1.49 |
| Br i | 0.3639 | 0.6457 | 0.3744 | 0.0164 | 0.0189 | 0.0288 | 0.0213 | 1.68 |
| Br i | 0.1799 | 0.7639 | 0.0471 | 0.0141 | 0.0176 | 0.0229 | 0.0182 | 1.44 |
| Br i | 0.9787 | 0.9599 | 0.2302 | 0.0134 | 0.0191 | 0.0275 | 0.0200 | 1.58 |
| I i | 0.9009 | 0.5425 | 0.3401 | 0.0151 | 0.0175 | 0.0332 | 0.0219 | 1.73 |
| I i | 0.3964 | 0.5390 | 0.8424 | 0.0155 | 0.0180 | 0.0300 | 0.0212 | 1.67 |

| T (K) | Mean U of Cr | Mean U of Cu | Mean U of Zn | Mean U of Br | Mean U of I |
| --- | --- | --- | --- | --- | --- |
| 0 | 0.0021 | 0.0028 | 0.0027 | 0.0024 | 0.0021 |
| 100 | 0.0055 | 0.0078 | 0.0076 | 0.0070 | 0.0075 |
| 200 | 0.0100 | 0.0148 | 0.0145 | 0.0134 | 0.0145 |
| 300 | 0.0146 | 0.0219 | 0.0214 | 0.0199 | 0.0215 |
| 400 | 0.0194 | 0.0291 | 0.0285 | 0.0264 | 0.0287 |
| 600 | 0.0289 | 0.0436 | 0.0426 | 0.0395 | 0.0429 |
| 900 | 0.0432 | 0.0653 | 0.0638 | 0.0591 | 0.0644 |

#### The strongest X-ray line, worked through

For 0 1 4, d = 2.8961 Å, so 2θ = 30.85° and sin θ/λ = 0.1726 per Å. Each element's sum is over its atoms in the calculated cell of 28, and holds their phases and thermal factors.

| Element | f (electrons) | Sum, real part | Imaginary part |
| --- | --- | --- | --- |
| Cr | 19.22 | 3.837 | 0.000 |
| Cu | 24.53 | 1.913 | 0.000 |
| Zn | 25.27 | 0.623 | 0.000 |
| Br | 29.00 | 12.783 | 0.000 |
| I | 44.14 | 3.189 | 0.000 |

Adding f times each sum gives |F| = 648.0 electrons. The line's strength is |F|² times the number of equivalent reflections, 2, times the Lorentz and polarisation factor (1 + cos²2θ)/(sin²θ·cos θ) = 25.5. Neutrons have the same form without the factor 1 + cos²2θ.

#### Lines

From 2θ = 3.1° to 70°, 215 distinct reflections reach 1% of the strongest for X-rays or for neutrons. These are the 150 strongest. Reflections that overlap are listed apart.

| h k l | d (Å) | 2θ (°) | Equivalents | X-ray F (electrons) | X-ray strength (strongest = 100) | Neutron F (fm) | Neutron strength (strongest = 100) |
| --- | --- | --- | --- | --- | --- | --- | --- |
| 0 0 1 | 10.6409 | 8.30 | 2 | 32.7 | 3.8 | 11.5 | 9.3 |
| 0 1 0 | 9.1032 | 9.71 | 2 | 48.6 | 6.1 | 5.7 | 1.7 |
| 1 0 1 | 6.3830 | 13.86 | 2 | 171.4 | 36.9 | 34.2 | 29.9 |
| 1 1 1 | 6.0703 | 14.58 | 2 | 60.8 | 4.2 | 19.7 | 9.0 |
| 1 0 −1 | 6.0315 | 14.67 | 2 | 111.5 | 13.9 | 39.3 | 35.2 |
| 1 1 0 | 5.9428 | 14.90 | 2 | 47.6 | 2.5 | 15.7 | 5.4 |
| 0 1 −1 | 5.8286 | 15.19 | 2 | 53.5 | 3.0 | 4.4 | 0.4 |
| 1 −1 0 | 5.7554 | 15.38 | 2 | 41.1 | 1.7 | 6.9 | 1.0 |
| 0 1 2 | 5.7428 | 15.42 | 2 | 46.7 | 2.2 | 5.7 | 0.7 |
| −1 1 1 | 5.5940 | 15.83 | 2 | 241.4 | 55.8 | 29.4 | 17.0 |
| 0 0 2 | 5.3205 | 16.65 | 2 | 52.2 | 2.4 | 17.8 | 5.6 |
| 1 −1 1 | 4.6582 | 19.04 | 2 | 61.1 | 2.5 | 9.9 | 1.3 |
| 1 1 −1 | 4.6051 | 19.26 | 2 | 7.4 | 0.0 | 18.0 | 4.3 |
| 0 2 0 | 4.5516 | 19.49 | 2 | 191.3 | 22.9 | 22.1 | 6.4 |
| 0 2 2 | 4.4969 | 19.73 | 2 | 75.4 | 3.5 | 21.2 | 5.8 |
| 1 2 1 | 4.3086 | 20.60 | 2 | 19.2 | 0.2 | 11.9 | 1.7 |
| −1 2 1 | 4.0636 | 21.85 | 2 | 111.0 | 6.1 | 9.0 | 0.8 |
| 1 2 0 | 3.9659 | 22.40 | 2 | 61.9 | 1.8 | 8.5 | 0.7 |
| −1 2 2 | 3.7410 | 23.77 | 2 | 66.1 | 1.8 | 20.0 | 3.6 |
| 0 2 −1 | 3.6718 | 24.22 | 2 | 65.9 | 1.7 | 19.0 | 3.1 |
| 1 1 3 | 3.5857 | 24.81 | 2 | 4.6 | 0.0 | 18.7 | 2.9 |
| 2 1 0 | 3.5594 | 25.00 | 2 | 93.1 | 3.2 | 13.1 | 1.4 |
| 1 −1 2 | 3.5434 | 25.11 | 2 | 72.7 | 2.0 | 21.3 | 3.6 |
| −2 1 1 | 3.4116 | 26.10 | 2 | 77.2 | 2.0 | 22.2 | 3.7 |
| −1 1 3 | 3.3618 | 26.49 | 2 | 172.6 | 9.8 | 28.4 | 5.8 |
| 1 2 −1 | 3.3158 | 26.87 | 2 | 254.8 | 20.8 | 44.5 | 13.9 |
| 2 1 2 | 3.3095 | 26.92 | 2 | 122.3 | 4.8 | 4.2 | 0.1 |
| 1 −2 1 | 3.3012 | 26.99 | 2 | 71.8 | 1.6 | 4.1 | 0.1 |
| 1 0 3 | 3.2924 | 27.06 | 2 | 98.4 | 3.0 | 4.1 | 0.1 |
| 0 3 2 | 3.2842 | 27.13 | 2 | 192.9 | 11.7 | 36.7 | 9.3 |
| 2 −1 1 | 3.2091 | 27.78 | 2 | 97.0 | 2.8 | 22.5 | 3.3 |
| 2 0 2 | 3.1915 | 27.93 | 2 | 450.3 | 59.7 | 83.6 | 45.6 |
| −1 2 3 | 3.1621 | 28.20 | 2 | 56.7 | 0.9 | 20.5 | 2.7 |
| −2 1 2 | 3.0596 | 29.16 | 2 | 384.2 | 39.7 | 71.7 | 30.9 |
| 2 2 2 | 3.0351 | 29.40 | 2 | 9.0 | 0.0 | 19.2 | 2.2 |
| 0 3 3 | 2.9979 | 29.78 | 2 | 75.8 | 1.5 | 21.6 | 2.7 |
| 2 2 0 | 2.9714 | 30.05 | 2 | 540.9 | 73.7 | 112.3 | 71.7 |
| −1 3 1 | 2.9709 | 30.05 | 2 | 598.5 | 90.2 | 122.1 | 84.7 |
| 0 2 −2 | 2.9143 | 30.65 | 2 | 355.2 | 30.5 | 67.4 | 24.9 |
| 0 1 4 | 2.8961 | 30.85 | 2 | 648.0 | 100.0 | 136.0 | 100.0 |
| 2 −2 0 | 2.8777 | 31.05 | 2 | 76.1 | 1.4 | 17.6 | 1.6 |
| 1 3 3 | 2.8722 | 31.11 | 2 | 393.5 | 36.2 | 73.8 | 29.0 |
| 1 3 0 | 2.8516 | 31.34 | 2 | 72.2 | 1.2 | 17.7 | 1.6 |
| −2 2 2 | 2.7970 | 31.97 | 2 | 5.4 | 0.0 | 20.0 | 2.0 |
| 1 −3 0 | 2.7885 | 32.07 | 2 | 60.7 | 0.8 | 19.1 | 1.8 |
| 2 −1 2 | 2.7822 | 32.15 | 2 | 22.2 | 0.1 | 25.6 | 3.3 |
| 1 1 4 | 2.7779 | 32.20 | 2 | 72.5 | 1.1 | 20.8 | 2.2 |
| 1 −1 3 | 2.7643 | 32.36 | 2 | 121.1 | 3.1 | 17.9 | 1.6 |
| 2 0 3 | 2.6784 | 33.43 | 2 | 86.6 | 1.5 | 25.1 | 2.9 |
| −1 1 4 | 2.6422 | 33.90 | 2 | 94.6 | 1.7 | 18.1 | 1.5 |
| 2 −2 1 | 2.6378 | 33.96 | 2 | 109.8 | 2.3 | 28.6 | 3.7 |
| 0 3 4 | 2.6040 | 34.41 | 2 | 118.8 | 2.7 | 7.5 | 0.2 |
| 2 3 2 | 2.5825 | 34.71 | 2 | 135.5 | 3.4 | 15.7 | 1.1 |
| 1 3 −1 | 2.5087 | 35.76 | 2 | 74.6 | 1.0 | 29.5 | 3.6 |
| 3 0 1 | 2.5072 | 35.78 | 2 | 115.4 | 2.3 | 7.4 | 0.2 |
| 3 1 1 | 2.5016 | 35.87 | 2 | 51.9 | 0.5 | 26.5 | 2.9 |
| 1 −3 1 | 2.4878 | 36.07 | 2 | 134.6 | 3.1 | 46.0 | 8.5 |
| 3 1 0 | 2.4699 | 36.34 | 2 | 120.2 | 2.4 | 27.2 | 2.9 |
| 3 0 −1 | 2.4404 | 36.80 | 2 | 169.2 | 4.6 | 33.8 | 4.4 |
| 2 3 0 | 2.4132 | 37.23 | 2 | 114.1 | 2.1 | 15.3 | 0.9 |
| −2 3 2 | 2.4045 | 37.37 | 2 | 30.7 | 0.1 | 23.6 | 2.1 |
| −3 1 1 | 2.3956 | 37.51 | 2 | 173.9 | 4.7 | 36.7 | 5.1 |
| 2 2 4 | 2.3939 | 37.54 | 2 | 72.8 | 0.8 | 21.5 | 1.7 |
| 2 −3 0 | 2.3378 | 38.48 | 2 | 458.1 | 30.9 | 106.5 | 40.8 |
| 3 2 1 | 2.3271 | 38.66 | 2 | 536.4 | 41.9 | 120.7 | 52.0 |
| 3 1 −1 | 2.3206 | 38.77 | 2 | 168.5 | 4.1 | 27.8 | 2.7 |
| 0 1 −4 | 2.3093 | 38.97 | 2 | 119.3 | 2.0 | 21.3 | 1.6 |
| 0 4 0 | 2.2758 | 39.57 | 2 | 41.0 | 0.2 | 22.9 | 1.8 |
| 1 −2 3 | 2.2726 | 39.63 | 2 | 277.4 | 10.6 | 61.0 | 12.7 |
| −1 4 3 | 2.2618 | 39.82 | 2 | 68.1 | 0.6 | 21.8 | 1.6 |
| 2 3 4 | 2.2427 | 40.18 | 2 | 213.5 | 6.1 | 51.2 | 8.7 |
| 1 1 5 | 2.2413 | 40.20 | 2 | 440.5 | 25.9 | 100.8 | 33.8 |
| −1 2 5 | 2.1816 | 41.35 | 2 | 204.3 | 5.2 | 37.8 | 4.5 |
| 2 −3 1 | 2.1593 | 41.80 | 2 | 110.3 | 1.5 | 23.5 | 1.7 |
| −1 1 5 | 2.1534 | 41.92 | 2 | 90.9 | 1.0 | 32.8 | 3.3 |
| 3 2 −1 | 2.0960 | 43.12 | 2 | 95.9 | 1.0 | 40.4 | 4.8 |
| −2 4 2 | 2.0318 | 44.56 | 2 | 158.6 | 2.7 | 25.3 | 1.8 |
| 1 0 −5 | 2.0189 | 44.86 | 2 | 58.0 | 0.4 | 24.4 | 1.6 |
| 2 4 4 | 2.0110 | 45.04 | 2 | 112.6 | 1.3 | 24.0 | 1.6 |
| 0 5 2 | 1.9934 | 45.46 | 2 | 61.9 | 0.4 | 28.4 | 2.2 |
| 2 4 0 | 1.9829 | 45.72 | 2 | 222.2 | 4.9 | 40.1 | 4.3 |
| −3 3 1 | 1.9636 | 46.19 | 2 | 110.5 | 1.2 | 29.1 | 2.2 |
| 0 2 6 | 1.9471 | 46.61 | 2 | 139.9 | 1.9 | 24.5 | 1.5 |
| 2 1 −4 | 1.9383 | 46.83 | 2 | 569.9 | 30.8 | 134.8 | 46.3 |
| −1 4 5 | 1.9194 | 47.32 | 2 | 584.5 | 31.6 | 139.6 | 48.7 |
| 3 −3 0 | 1.9185 | 47.35 | 2 | 112.1 | 1.2 | 27.1 | 1.8 |
| 0 1 6 | 1.8939 | 48.00 | 2 | 116.9 | 1.2 | 46.1 | 5.2 |
| 1 5 1 | 1.8937 | 48.00 | 2 | 584.9 | 30.6 | 141.4 | 48.8 |
| 3 1 −3 | 1.8823 | 48.31 | 2 | 215.0 | 4.1 | 55.2 | 7.3 |
| 4 1 0 | 1.8789 | 48.41 | 2 | 201.3 | 3.6 | 42.9 | 4.4 |
| −2 4 4 | 1.8705 | 48.64 | 2 | 135.4 | 1.6 | 39.8 | 3.8 |
| 1 −1 5 | 1.8689 | 48.68 | 2 | 186.0 | 3.0 | 32.4 | 2.5 |
| 4 −1 0 | 1.8545 | 49.09 | 2 | 531.9 | 24.1 | 128.7 | 38.9 |
| 3 −3 1 | 1.8205 | 50.06 | 2 | 221.6 | 4.0 | 45.1 | 4.6 |
| 2 5 2 | 1.8103 | 50.36 | 2 | 179.6 | 2.6 | 43.3 | 4.2 |
| 4 2 2 | 1.8103 | 50.37 | 2 | 193.9 | 3.0 | 40.5 | 3.7 |
| 4 1 −1 | 1.8062 | 50.49 | 2 | 98.8 | 0.8 | 32.2 | 2.3 |
| 3 0 −4 | 1.7856 | 51.11 | 2 | 105.2 | 0.9 | 26.7 | 1.6 |
| 2 3 6 | 1.7723 | 51.52 | 2 | 67.1 | 0.3 | 36.1 | 2.8 |
| 2 −2 4 | 1.7717 | 51.54 | 2 | 544.0 | 22.5 | 136.1 | 40.1 |
| 4 0 −2 | 1.7621 | 51.84 | 2 | 50.6 | 0.2 | 30.9 | 2.1 |
| 3 3 5 | 1.7528 | 52.14 | 2 | 582.5 | 25.2 | 144.9 | 44.6 |
| 2 1 6 | 1.7461 | 52.36 | 2 | 265.2 | 5.2 | 58.9 | 7.3 |
| −3 4 2 | 1.7281 | 52.94 | 2 | 91.1 | 0.6 | 29.4 | 1.8 |
| −2 5 2 | 1.7261 | 53.01 | 2 | 140.6 | 1.4 | 28.3 | 1.7 |
| 4 1 −2 | 1.6965 | 54.01 | 2 | 265.9 | 4.8 | 56.8 | 6.5 |
| −3 4 3 | 1.6920 | 54.16 | 2 | 261.3 | 4.6 | 56.5 | 6.4 |
| 2 4 6 | 1.6910 | 54.20 | 2 | 163.3 | 1.8 | 27.1 | 1.5 |
| −2 2 6 | 1.6809 | 54.55 | 2 | 165.0 | 1.8 | 36.8 | 2.7 |
| 2 5 0 | 1.6642 | 55.14 | 2 | 102.8 | 0.7 | 46.4 | 4.2 |
| 4 2 4 | 1.6548 | 55.49 | 2 | 165.4 | 1.8 | 30.2 | 1.8 |
| −3 2 5 | 1.6528 | 55.56 | 2 | 321.0 | 6.6 | 78.3 | 11.8 |
| 1 −2 5 | 1.6527 | 55.56 | 2 | 134.5 | 1.2 | 55.6 | 5.9 |
| 1 5 −1 | 1.6503 | 55.65 | 2 | 111.2 | 0.8 | 33.0 | 2.1 |
| 1 −5 1 | 1.6361 | 56.18 | 2 | 273.1 | 4.7 | 61.0 | 7.0 |
| 1 2 −5 | 1.6285 | 56.46 | 2 | 118.5 | 0.9 | 34.6 | 2.2 |
| 3 5 3 | 1.6212 | 56.74 | 2 | 291.2 | 5.2 | 66.4 | 8.2 |
| 0 1 −6 | 1.6196 | 56.80 | 2 | 292.2 | 5.2 | 64.9 | 7.8 |
| 3 4 −1 | 1.6140 | 57.01 | 2 | 263.9 | 4.2 | 57.0 | 6.0 |
| −1 6 3 | 1.6065 | 57.31 | 2 | 222.3 | 3.0 | 52.1 | 5.0 |
| 1 4 7 | 1.6014 | 57.50 | 2 | 309.4 | 5.7 | 71.2 | 9.2 |
| −1 2 7 | 1.5995 | 57.58 | 2 | 237.2 | 3.3 | 51.1 | 4.7 |
| 4 0 4 | 1.5957 | 57.73 | 2 | 430.7 | 10.9 | 109.6 | 21.7 |
| 1 4 −3 | 1.5955 | 57.74 | 2 | 458.0 | 12.3 | 117.0 | 24.7 |
| −1 6 2 | 1.5950 | 57.76 | 2 | 98.2 | 0.6 | 32.4 | 1.9 |
| 3 0 −5 | 1.5860 | 58.11 | 2 | 261.5 | 4.0 | 59.2 | 6.3 |
| 0 6 5 | 1.5829 | 58.24 | 2 | 126.1 | 0.9 | 33.2 | 2.0 |
| −2 4 6 | 1.5810 | 58.31 | 2 | 111.7 | 0.7 | 45.1 | 3.6 |
| 1 6 5 | 1.5746 | 58.58 | 2 | 396.9 | 9.0 | 106.9 | 20.2 |
| 2 6 4 | 1.5494 | 59.63 | 2 | 70.6 | 0.3 | 35.3 | 2.1 |
| 2 3 −4 | 1.5299 | 60.46 | 2 | 251.2 | 3.3 | 57.8 | 5.6 |
| −4 2 4 | 1.5298 | 60.47 | 2 | 365.2 | 7.1 | 98.9 | 16.5 |
| 3 5 5 | 1.5293 | 60.49 | 2 | 156.5 | 1.3 | 32.0 | 1.7 |
| 2 6 5 | 1.5043 | 61.60 | 2 | 86.9 | 0.4 | 30.5 | 1.5 |
| 0 6 6 | 1.4990 | 61.85 | 2 | 99.8 | 0.5 | 33.1 | 1.8 |
| 3 1 −5 | 1.4916 | 62.19 | 2 | 123.4 | 0.8 | 52.6 | 4.5 |
| −2 6 2 | 1.4855 | 62.47 | 2 | 149.5 | 1.1 | 35.3 | 2.0 |
| −5 1 1 | 1.4841 | 62.54 | 2 | 72.2 | 0.3 | 31.8 | 1.6 |
| −2 5 6 | 1.4755 | 62.94 | 2 | 194.9 | 1.8 | 43.8 | 3.0 |
| 4 −3 2 | 1.4593 | 63.72 | 2 | 160.1 | 1.2 | 38.5 | 2.3 |
| 0 4 −4 | 1.4572 | 63.83 | 2 | 252.2 | 3.0 | 73.0 | 8.3 |
| 5 2 3 | 1.4514 | 64.11 | 2 | 210.3 | 2.1 | 48.3 | 3.6 |
| 0 2 8 | 1.4480 | 64.28 | 2 | 223.1 | 2.3 | 63.1 | 6.1 |
| −4 4 3 | 1.4468 | 64.34 | 2 | 111.8 | 0.6 | 35.6 | 1.9 |
| 2 6 6 | 1.4361 | 64.88 | 2 | 366.8 | 6.1 | 98.5 | 14.7 |
| −5 2 1 | 1.4339 | 64.99 | 2 | 184.7 | 1.5 | 43.5 | 2.9 |
| 3 1 7 | 1.4058 | 66.45 | 2 | 185.2 | 1.5 | 43.0 | 2.7 |
| −4 3 5 | 1.3908 | 67.26 | 2 | 119.9 | 0.6 | 36.2 | 1.9 |
| 4 −3 3 | 1.3691 | 68.47 | 2 | 123.6 | 0.6 | 42.2 | 2.5 |
| 1 7 1 | 1.3490 | 69.64 | 2 | 167.4 | 1.1 | 36.0 | 1.8 |

### Ordering F2-219

DFT's static cell, in P1, has a = 7.611, b = 10.087 and c = 11.558 Å, with α = 115.3°, β = 93.2° and γ = 93.5°. The thermal strain comes from the learned potential's phonons in twelve strained cells. To first order it is the elastic compliance times Σ E·γ/V, where E is a mode's energy with its zero-point part, γ its Grüneisen tensor and V the volume. At 300 K that gives 0.90%, 0.53% and 0.54% along a, b and c. The cell then has a = 7.679, b = 10.140 and c = 11.620 Å, with α = 115.3°, β = 93.2° and γ = 93.4°, which is 2.0% larger in volume. The fractional coordinates are left as DFT's.

#### Thermal motion

An atom of mass m has U = Σ E·e·e*/(m·ω²), averaged over the mesh's wave vectors and summed over the branches, where E is a mode's energy with its zero-point part and e the atom's part of its eigenvector. These come from the learned potential's harmonic phonons, on a mesh of 10×8×8. A finite mesh misses a little of the longest waves' motion. At 300 K the distinct sites have the following, in Å², with B = 8π²U for the mean.

| Element and Wyckoff letter | x | y | z | Least U | Middle | Greatest | Mean U | B |
| --- | --- | --- | --- | --- | --- | --- | --- | --- |
| Cr a | 0.3875 | 0.9769 | 0.8712 | 0.0120 | 0.0135 | 0.0195 | 0.0150 | 1.19 |
| Cr a | 0.9789 | 0.1722 | 0.4686 | 0.0127 | 0.0142 | 0.0152 | 0.0140 | 1.11 |
| Zn a | 0.7363 | 0.4615 | 0.6428 | 0.0167 | 0.0193 | 0.0264 | 0.0208 | 1.64 |
| Cr a | 0.5774 | 0.3842 | 0.0693 | 0.0122 | 0.0132 | 0.0191 | 0.0149 | 1.17 |
| I a | 0.3689 | 0.1847 | 0.1125 | 0.0143 | 0.0156 | 0.0309 | 0.0203 | 1.60 |
| I a | 0.1463 | 0.3907 | 0.4246 | 0.0141 | 0.0177 | 0.0213 | 0.0177 | 1.40 |
| I a | 0.3957 | 0.7990 | 0.6196 | 0.0147 | 0.0168 | 0.0309 | 0.0208 | 1.64 |
| Br a | 0.9779 | 0.0001 | 0.2288 | 0.0159 | 0.0197 | 0.0269 | 0.0208 | 1.64 |
| Br a | 0.6825 | 0.2492 | 0.4252 | 0.0153 | 0.0177 | 0.0219 | 0.0183 | 1.44 |
| Br a | 0.5853 | 0.5575 | 0.3010 | 0.0144 | 0.0172 | 0.0329 | 0.0215 | 1.70 |
| Br a | 0.5721 | 0.1792 | 0.8449 | 0.0147 | 0.0152 | 0.0333 | 0.0211 | 1.66 |
| Br a | 0.7525 | 0.5774 | 0.0214 | 0.0149 | 0.0178 | 0.0218 | 0.0182 | 1.43 |
| I a | 0.9823 | 0.3560 | 0.7258 | 0.0147 | 0.0182 | 0.0271 | 0.0200 | 1.58 |
| Br a | 0.8291 | 0.9716 | 0.5129 | 0.0146 | 0.0181 | 0.0279 | 0.0202 | 1.59 |
| Cu a | 0.8548 | 0.4767 | 0.3597 | 0.0158 | 0.0189 | 0.0293 | 0.0213 | 1.68 |
| Cr a | 0.4835 | 0.6808 | 0.9703 | 0.0116 | 0.0131 | 0.0160 | 0.0136 | 1.07 |
| Zn a | 0.2213 | 0.8981 | 0.2900 | 0.0171 | 0.0186 | 0.0277 | 0.0211 | 1.67 |
| Cu a | 0.0995 | 0.8825 | 0.5674 | 0.0162 | 0.0198 | 0.0275 | 0.0212 | 1.67 |
| Br a | 0.8397 | 0.6566 | 0.5883 | 0.0163 | 0.0188 | 0.0262 | 0.0204 | 1.61 |
| Br a | 0.6593 | 0.8718 | 0.9251 | 0.0150 | 0.0172 | 0.0239 | 0.0187 | 1.48 |
| Br a | 0.8591 | 0.3092 | 0.1323 | 0.0153 | 0.0189 | 0.0342 | 0.0228 | 1.80 |
| Br a | 0.4630 | 0.4937 | 0.7373 | 0.0133 | 0.0183 | 0.0266 | 0.0194 | 1.53 |
| Br a | 0.2138 | 0.7827 | 0.9171 | 0.0143 | 0.0174 | 0.0247 | 0.0188 | 1.48 |
| Br a | 0.1016 | 0.0389 | 0.7987 | 0.0150 | 0.0195 | 0.0333 | 0.0226 | 1.79 |
| Br a | 0.1078 | 0.7005 | 0.3369 | 0.0154 | 0.0192 | 0.0309 | 0.0219 | 1.73 |
| Br a | 0.2808 | 0.1048 | 0.5107 | 0.0156 | 0.0169 | 0.0212 | 0.0179 | 1.41 |
| Br a | 0.5000 | 0.8654 | 0.2038 | 0.0132 | 0.0194 | 0.0261 | 0.0196 | 1.55 |
| Br a | 0.3082 | 0.4927 | 0.0182 | 0.0145 | 0.0165 | 0.0223 | 0.0178 | 1.41 |

| T (K) | Mean U of Cr | Mean U of Zn | Mean U of I | Mean U of Br | Mean U of Cu |
| --- | --- | --- | --- | --- | --- |
| 0 | 0.0020 | 0.0027 | 0.0020 | 0.0025 | 0.0027 |
| 100 | 0.0054 | 0.0075 | 0.0068 | 0.0071 | 0.0076 |
| 200 | 0.0098 | 0.0141 | 0.0132 | 0.0135 | 0.0143 |
| 300 | 0.0144 | 0.0210 | 0.0197 | 0.0200 | 0.0213 |
| 400 | 0.0190 | 0.0278 | 0.0262 | 0.0266 | 0.0282 |
| 600 | 0.0283 | 0.0416 | 0.0392 | 0.0397 | 0.0422 |
| 900 | 0.0424 | 0.0624 | 0.0588 | 0.0595 | 0.0632 |

#### The strongest X-ray line, worked through

For 1 3 −2, d = 3.0032 Å, so 2θ = 29.72° and sin θ/λ = 0.1665 per Å. Each element's sum is over its atoms in the calculated cell of 28, and holds their phases and thermal factors.

| Element | f (electrons) | Sum, real part | Imaginary part |
| --- | --- | --- | --- |
| Cr | 19.43 | −3.417 | −1.812 |
| Zn | 25.50 | −0.004 | 0.002 |
| I | 44.56 | −2.917 | −1.586 |
| Br | 29.30 | −10.570 | −5.806 |
| Cu | 24.76 | −1.582 | −0.987 |

Adding f times each sum gives |F| = 622.6 electrons. The line's strength is |F|² times the number of equivalent reflections, 2, times the Lorentz and polarisation factor (1 + cos²2θ)/(sin²θ·cos θ) = 27.6. Neutrons have the same form without the factor 1 + cos²2θ.

#### Lines

From 2θ = 3.1° to 70°, 222 distinct reflections reach 1% of the strongest for X-rays or for neutrons. These are the 150 strongest. Reflections that overlap are listed apart.

| h k l | d (Å) | 2θ (°) | Equivalents | X-ray F (electrons) | X-ray strength (strongest = 100) | Neutron F (fm) | Neutron strength (strongest = 100) |
| --- | --- | --- | --- | --- | --- | --- | --- |
| 0 0 1 | 10.4612 | 8.45 | 2 | 49.2 | 8.3 | 10.6 | 8.0 |
| 0 1 0 | 9.1267 | 9.68 | 2 | 18.7 | 0.9 | 6.9 | 2.6 |
| 1 0 0 | 7.6343 | 11.58 | 2 | 36.4 | 2.4 | 4.0 | 0.6 |
| 1 0 −1 | 6.4499 | 13.72 | 2 | 173.0 | 38.4 | 35.3 | 33.9 |
| 1 −1 0 | 6.1428 | 14.41 | 2 | 70.3 | 5.7 | 22.9 | 13.0 |
| 1 0 1 | 5.9179 | 14.96 | 2 | 167.7 | 30.3 | 28.4 | 18.5 |
| 1 −1 1 | 5.8886 | 15.03 | 2 | 20.3 | 0.4 | 20.2 | 9.2 |
| 1 1 −1 | 5.8079 | 15.24 | 2 | 59.6 | 3.7 | 5.6 | 0.7 |
| 0 1 1 | 5.7542 | 15.39 | 2 | 34.4 | 1.2 | 10.1 | 2.2 |
| 1 1 0 | 5.6055 | 15.80 | 2 | 178.8 | 30.8 | 35.7 | 26.2 |
| 0 0 2 | 5.2306 | 16.94 | 2 | 50.6 | 2.1 | 12.3 | 2.7 |
| 1 1 −2 | 4.6756 | 18.97 | 2 | 72.8 | 3.5 | 13.5 | 2.6 |
| 0 2 0 | 4.5633 | 19.44 | 2 | 106.2 | 7.1 | 23.0 | 7.2 |
| 0 2 −2 | 4.5484 | 19.50 | 2 | 135.3 | 11.4 | 25.0 | 8.5 |
| 1 0 −2 | 4.5087 | 19.67 | 2 | 63.9 | 2.5 | 8.2 | 0.9 |
| 1 −1 2 | 4.4969 | 19.73 | 2 | 42.5 | 1.1 | 14.6 | 2.8 |
| 1 −2 1 | 4.3383 | 20.46 | 2 | 87.5 | 4.3 | 13.2 | 2.2 |
| 1 2 −1 | 4.1077 | 21.62 | 2 | 65.2 | 2.1 | 12.2 | 1.7 |
| 1 −2 2 | 3.9318 | 22.60 | 2 | 96.6 | 4.3 | 8.2 | 0.7 |
| 1 2 0 | 3.7661 | 23.60 | 2 | 108.8 | 5.0 | 15.5 | 2.3 |
| 0 2 −3 | 3.6296 | 24.51 | 2 | 62.0 | 1.5 | 20.5 | 3.7 |
| −1 1 2 | 3.6119 | 24.63 | 2 | 103.4 | 4.1 | 20.0 | 3.5 |
| 2 −1 1 | 3.5376 | 25.15 | 2 | 66.4 | 1.6 | 12.2 | 1.2 |
| 1 1 −3 | 3.5330 | 25.19 | 2 | 118.7 | 5.2 | 13.6 | 1.5 |
| 2 1 0 | 3.4107 | 26.11 | 2 | 47.9 | 0.8 | 21.5 | 3.6 |
| −2 1 1 | 3.3521 | 26.57 | 2 | 83.0 | 2.3 | 6.9 | 0.4 |
| 0 3 −1 | 3.3332 | 26.72 | 2 | 154.9 | 7.8 | 26.9 | 5.4 |
| 1 1 2 | 3.3148 | 26.87 | 2 | 179.8 | 10.3 | 32.6 | 7.8 |
| 1 0 −3 | 3.2858 | 27.12 | 2 | 81.7 | 2.1 | 13.5 | 1.3 |
| 1 −2 3 | 3.2527 | 27.40 | 2 | 279.6 | 24.0 | 50.0 | 17.7 |
| 2 1 −2 | 3.2383 | 27.52 | 2 | 125.8 | 4.8 | 21.9 | 3.4 |
| 2 0 −2 | 3.2250 | 27.64 | 2 | 445.2 | 59.7 | 82.6 | 47.4 |
| 1 2 1 | 3.1620 | 28.20 | 2 | 75.9 | 1.7 | 15.4 | 1.6 |
| 1 −3 1 | 3.1398 | 28.40 | 2 | 58.0 | 1.0 | 17.5 | 2.0 |
| 2 −2 0 | 3.0714 | 29.05 | 2 | 81.5 | 1.8 | 15.8 | 1.6 |
| 0 3 0 | 3.0422 | 29.33 | 2 | 73.8 | 1.4 | 21.0 | 2.7 |
| 2 1 1 | 3.0335 | 29.42 | 2 | 388.5 | 39.8 | 72.7 | 32.6 |
| 1 3 −2 | 3.0032 | 29.72 | 2 | 622.6 | 100.0 | 127.9 | 99.1 |
| 2 −2 2 | 2.9443 | 30.33 | 2 | 504.4 | 62.8 | 105.2 | 64.5 |
| 1 −3 0 | 2.9208 | 30.58 | 2 | 402.6 | 39.3 | 76.7 | 33.7 |
| 2 2 −2 | 2.9039 | 30.76 | 2 | 68.1 | 1.1 | 19.9 | 2.2 |
| −2 1 2 | 2.8754 | 31.08 | 2 | 96.3 | 2.2 | 18.9 | 2.0 |
| 0 1 3 | 2.8698 | 31.14 | 2 | 646.2 | 97.5 | 134.2 | 100.0 |
| 0 2 −4 | 2.8659 | 31.18 | 2 | 334.7 | 26.1 | 64.8 | 23.3 |
| 1 −3 3 | 2.8318 | 31.57 | 2 | 96.2 | 2.1 | 22.6 | 2.8 |
| 1 3 −3 | 2.8047 | 31.88 | 2 | 70.2 | 1.1 | 20.1 | 2.1 |
| 2 1 −3 | 2.8008 | 31.93 | 2 | 75.1 | 1.2 | 21.8 | 2.5 |
| 2 0 −3 | 2.6985 | 33.17 | 2 | 46.8 | 0.4 | 21.3 | 2.2 |
| 2 2 −3 | 2.6571 | 33.70 | 2 | 120.1 | 2.8 | 26.5 | 3.4 |
| 2 −3 1 | 2.6066 | 34.38 | 2 | 90.1 | 1.5 | 23.6 | 2.6 |
| 3 −1 0 | 2.5123 | 35.71 | 2 | 113.8 | 2.2 | 25.0 | 2.7 |
| 1 3 −4 | 2.4871 | 36.08 | 2 | 146.5 | 3.6 | 34.3 | 5.0 |
| 1 −3 4 | 2.4712 | 36.32 | 2 | 94.0 | 1.5 | 26.0 | 2.8 |
| 3 −1 1 | 2.4596 | 36.50 | 2 | 139.9 | 3.2 | 27.2 | 3.1 |
| 0 4 −3 | 2.4572 | 36.54 | 2 | 14.0 | 0.0 | 20.9 | 1.8 |
| 3 0 1 | 2.4230 | 37.07 | 2 | 162.9 | 4.2 | 36.9 | 5.5 |
| 1 0 4 | 2.4085 | 37.31 | 2 | 34.2 | 0.2 | 21.1 | 1.8 |
| 3 1 0 | 2.3945 | 37.53 | 2 | 174.8 | 4.7 | 38.0 | 5.7 |
| 2 −3 3 | 2.3907 | 37.59 | 2 | 113.3 | 2.0 | 22.0 | 1.9 |
| 3 0 −2 | 2.3741 | 37.87 | 2 | 88.0 | 1.2 | 25.2 | 2.5 |
| 2 3 −3 | 2.3582 | 38.13 | 2 | 435.6 | 28.5 | 101.0 | 39.0 |
| 3 −2 1 | 2.3296 | 38.62 | 2 | 550.8 | 44.3 | 125.3 | 58.6 |
| −1 2 3 | 2.2961 | 39.20 | 2 | 83.9 | 1.0 | 23.1 | 1.9 |
| 3 −1 2 | 2.2916 | 39.28 | 2 | 111.0 | 1.7 | 28.4 | 2.9 |
| 1 4 −1 | 2.2909 | 39.30 | 2 | 98.0 | 1.3 | 24.3 | 2.1 |
| −2 3 1 | 2.2792 | 39.51 | 2 | 173.6 | 4.2 | 38.5 | 5.3 |
| 0 4 −4 | 2.2742 | 39.60 | 2 | 72.0 | 0.7 | 22.1 | 1.7 |
| 1 2 −5 | 2.2526 | 39.99 | 2 | 301.0 | 12.2 | 65.5 | 15.0 |
| −1 1 4 | 2.2366 | 40.29 | 2 | 437.7 | 25.4 | 103.8 | 37.3 |
| 2 3 −4 | 2.1714 | 41.56 | 2 | 113.3 | 1.6 | 24.2 | 1.9 |
| 1 2 3 | 2.1623 | 41.74 | 2 | 144.3 | 2.6 | 37.2 | 4.5 |
| 2 −4 3 | 2.1012 | 43.01 | 2 | 104.5 | 1.3 | 24.8 | 1.9 |
| 3 −3 1 | 2.0977 | 43.09 | 2 | 95.0 | 1.0 | 23.1 | 1.6 |
| 3 −2 3 | 2.0642 | 43.82 | 2 | 110.4 | 1.3 | 27.0 | 2.2 |
| 2 4 −2 | 2.0539 | 44.05 | 2 | 127.8 | 1.8 | 31.4 | 2.9 |
| 0 5 −3 | 2.0142 | 44.97 | 2 | 150.9 | 2.4 | 32.3 | 3.0 |
| 2 4 −1 | 1.9984 | 45.34 | 2 | 115.2 | 1.4 | 25.3 | 1.8 |
| 3 3 −2 | 1.9800 | 45.79 | 2 | 138.8 | 1.9 | 24.1 | 1.6 |
| 1 0 5 | 1.9730 | 45.96 | 2 | 89.7 | 0.8 | 27.3 | 2.0 |
| 2 −4 4 | 1.9659 | 46.14 | 2 | 141.6 | 2.0 | 38.9 | 4.1 |
| 0 2 4 | 1.9364 | 46.88 | 2 | 95.2 | 0.9 | 30.4 | 2.4 |
| 3 3 −3 | 1.9360 | 46.89 | 2 | 122.6 | 1.4 | 27.2 | 2.0 |
| 1 4 1 | 1.9334 | 46.96 | 2 | 594.7 | 33.3 | 141.8 | 53.2 |
| 0 3 3 | 1.9181 | 47.36 | 2 | 105.7 | 1.0 | 27.0 | 1.9 |
| 1 −5 4 | 1.8965 | 47.93 | 2 | 561.9 | 28.4 | 136.8 | 47.8 |
| 2 −1 5 | 1.8863 | 48.20 | 2 | 558.5 | 27.7 | 135.1 | 46.2 |
| 2 4 0 | 1.8831 | 48.29 | 2 | 110.1 | 1.1 | 30.0 | 2.3 |
| 4 −1 1 | 1.8732 | 48.56 | 2 | 193.3 | 3.3 | 50.3 | 6.3 |
| 0 1 5 | 1.8707 | 48.63 | 2 | 107.7 | 1.0 | 29.3 | 2.1 |
| 4 1 −1 | 1.8627 | 48.86 | 2 | 526.7 | 23.9 | 128.5 | 40.8 |
| 1 1 −6 | 1.8478 | 49.28 | 2 | 94.0 | 0.7 | 33.2 | 2.7 |
| 3 −4 1 | 1.8435 | 49.40 | 2 | 104.9 | 0.9 | 26.5 | 1.7 |
| 3 −1 4 | 1.8396 | 49.51 | 2 | 245.6 | 5.0 | 61.2 | 9.1 |
| 3 3 −4 | 1.8355 | 49.63 | 2 | 238.8 | 4.7 | 50.3 | 6.1 |
| 0 4 2 | 1.8224 | 50.01 | 2 | 115.9 | 1.1 | 33.0 | 2.6 |
| 4 −2 0 | 1.8219 | 50.02 | 2 | 162.9 | 2.2 | 33.0 | 2.6 |
| 2 −5 3 | 1.8195 | 50.09 | 2 | 233.5 | 4.4 | 58.8 | 8.2 |
| 3 −4 3 | 1.8006 | 50.65 | 2 | 132.8 | 1.4 | 33.5 | 2.6 |
| −2 3 3 | 1.7934 | 50.88 | 2 | 115.2 | 1.0 | 28.6 | 1.9 |
| −3 3 2 | 1.7793 | 51.31 | 2 | 565.0 | 24.6 | 141.4 | 45.6 |
| 2 2 −6 | 1.7665 | 51.71 | 2 | 525.6 | 20.9 | 133.8 | 40.3 |
| 3 2 −5 | 1.7612 | 51.87 | 2 | 145.2 | 1.6 | 27.9 | 1.7 |
| −2 1 5 | 1.7502 | 52.22 | 2 | 250.1 | 4.6 | 52.6 | 6.1 |
| 2 5 −3 | 1.7456 | 52.37 | 2 | 108.4 | 0.9 | 30.8 | 2.1 |
| 4 0 2 | 1.7430 | 52.45 | 2 | 112.1 | 0.9 | 29.3 | 1.9 |
| 2 1 −6 | 1.7317 | 52.82 | 2 | 118.5 | 1.0 | 28.8 | 1.8 |
| 3 4 −1 | 1.7036 | 53.77 | 2 | 282.7 | 5.5 | 63.3 | 8.5 |
| −4 2 2 | 1.6761 | 54.72 | 2 | 153.6 | 1.6 | 37.3 | 2.8 |
| 4 −1 3 | 1.6712 | 54.89 | 2 | 262.3 | 4.5 | 59.8 | 7.3 |
| 0 6 −2 | 1.6666 | 55.06 | 2 | 192.0 | 2.4 | 42.3 | 3.6 |
| 2 2 4 | 1.6574 | 55.39 | 2 | 171.2 | 1.9 | 35.9 | 2.6 |
| 2 −5 5 | 1.6514 | 55.61 | 2 | 109.1 | 0.8 | 29.0 | 1.7 |
| 2 0 −6 | 1.6429 | 55.92 | 2 | 98.2 | 0.6 | 30.4 | 1.8 |
| 3 −5 2 | 1.6349 | 56.22 | 2 | 254.6 | 4.1 | 58.2 | 6.7 |
| 1 5 −6 | 1.6346 | 56.23 | 2 | 265.8 | 4.4 | 60.7 | 7.3 |
| 1 −5 6 | 1.6336 | 56.27 | 2 | 112.7 | 0.8 | 29.8 | 1.7 |
| 3 2 3 | 1.6323 | 56.32 | 2 | 325.8 | 6.6 | 83.1 | 13.5 |
| 1 2 −7 | 1.6316 | 56.34 | 2 | 126.3 | 1.0 | 34.5 | 2.3 |
| 1 6 −3 | 1.6271 | 56.51 | 2 | 195.9 | 2.4 | 43.7 | 3.7 |
| −1 4 3 | 1.6163 | 56.92 | 2 | 295.1 | 5.3 | 66.4 | 8.5 |
| 3 1 4 | 1.6139 | 57.02 | 2 | 130.0 | 1.0 | 33.6 | 2.2 |
| 4 0 −4 | 1.6125 | 57.07 | 2 | 408.5 | 10.1 | 103.9 | 20.8 |
| 1 6 −4 | 1.6115 | 57.11 | 2 | 99.7 | 0.6 | 31.2 | 1.9 |
| 0 6 −1 | 1.6075 | 57.26 | 2 | 156.8 | 1.5 | 33.8 | 2.2 |
| 1 −6 1 | 1.6004 | 57.54 | 2 | 354.6 | 7.5 | 92.8 | 16.3 |
| 3 −4 5 | 1.5897 | 57.97 | 2 | 264.0 | 4.1 | 61.1 | 7.0 |
| 0 1 −7 | 1.5884 | 58.02 | 2 | 286.1 | 4.8 | 65.7 | 8.1 |
| 1 −2 7 | 1.5879 | 58.04 | 2 | 144.2 | 1.2 | 40.5 | 3.1 |
| 2 4 2 | 1.5810 | 58.32 | 2 | 148.0 | 1.3 | 35.4 | 2.3 |
| 1 2 5 | 1.5795 | 58.38 | 2 | 245.3 | 3.5 | 57.2 | 6.1 |
| 2 −6 2 | 1.5699 | 58.77 | 2 | 116.4 | 0.8 | 32.3 | 1.9 |
| 1 −4 7 | 1.5646 | 58.99 | 2 | 467.0 | 12.2 | 122.1 | 27.2 |
| 3 −5 0 | 1.5530 | 59.47 | 2 | 148.0 | 1.2 | 38.4 | 2.7 |
| 3 0 5 | 1.5491 | 59.64 | 2 | 191.8 | 2.0 | 58.9 | 6.2 |
| 0 6 0 | 1.5211 | 60.85 | 2 | 136.7 | 1.0 | 33.1 | 1.9 |
| 4 2 2 | 1.5167 | 61.04 | 2 | 378.1 | 7.4 | 101.7 | 17.9 |
| 2 6 −4 | 1.5016 | 61.73 | 2 | 195.9 | 1.9 | 51.0 | 4.4 |
| 2 −3 7 | 1.4910 | 62.21 | 2 | 179.9 | 1.6 | 55.7 | 5.2 |
| 2 5 1 | 1.4836 | 62.56 | 2 | 147.4 | 1.1 | 45.4 | 3.4 |
| 4 3 1 | 1.4746 | 62.98 | 2 | 115.0 | 0.6 | 33.2 | 1.8 |
| 4 3 −5 | 1.4714 | 63.14 | 2 | 144.2 | 1.0 | 35.6 | 2.1 |
| −5 2 1 | 1.4644 | 63.47 | 2 | 208.0 | 2.1 | 51.9 | 4.4 |
| 2 −6 0 | 1.4604 | 63.67 | 2 | 389.1 | 7.2 | 107.8 | 18.9 |
| 4 4 −1 | 1.4539 | 63.99 | 2 | 112.6 | 0.6 | 35.9 | 2.1 |
| 5 2 −1 | 1.4384 | 64.76 | 2 | 167.7 | 1.3 | 48.7 | 3.8 |
| 0 2 6 | 1.4349 | 64.94 | 2 | 225.3 | 2.3 | 58.7 | 5.5 |
| 0 4 −8 | 1.4329 | 65.04 | 2 | 205.0 | 1.9 | 62.9 | 6.3 |
| −3 1 6 | 1.4126 | 66.09 | 2 | 171.9 | 1.3 | 43.8 | 3.0 |
| 4 3 −6 | 1.3785 | 67.94 | 2 | 112.6 | 0.5 | 39.2 | 2.3 |
| 1 −7 6 | 1.3498 | 69.59 | 2 | 108.7 | 0.5 | 34.1 | 1.7 |

### Limits

As a test, six supercells were drawn from the harmonic phonons' own distribution of displacements, with zero-point motion. This is the rms force that the harmonic constants miss in them, as a share of the whole, at the first of 100, 300 and 600 K where it passes 40%. The test's supercell is smaller than the phonons', and has harmonic constants of its own. A large share need not shift an element's mean frequency much.

| T (K) | All atoms of ordering F2-53 | Cu | Cr | Zn | Br | I |
| --- | --- | --- | --- | --- | --- | --- |
| 600 | 35% | 46% | 29% | 40% | 35% | 33% |

| T (K) | All atoms of ordering F2-4 | Cr | Cu | Zn | Br | I |
| --- | --- | --- | --- | --- | --- | --- |
| 600 | 35% | 30% | 42% | 42% | 35% | 32% |

| T (K) | All atoms of ordering F2-219 | Cr | Zn | I | Br | Cu |
| --- | --- | --- | --- | --- | --- | --- |
| 600 | 35% | 33% | 38% | 33% | 35% | 43% |

Texture, absorption, anomalous scattering and diffuse scattering are left out. Each ordering is periodic, so lines that come only from its order would be weaker, broader or absent in a disordered sample. The neutron pattern is the nuclei's alone, with no magnetic lines. For Cu in ordering F2-53 46% of the rms force isn't harmonic at 600 K, so that element's motion is rough from there. For Cu in ordering F2-4 42% of the rms force isn't harmonic at 600 K, so that element's motion is rough from there. For Cu in ordering F2-219 43% of the rms force isn't harmonic at 600 K, so that element's motion is rough from there. No separate long-range electric term is added to the phonons, so the splitting of longitudinal from transverse optical modes is missing at Γ and rough near it.

## Local structure and the atoms' vibrations of polymorph F2

The phonons here are calculated in the learned interatomic potential that was used for the structure search.

Total scattering and X-ray absorption fine structure see distances between atoms, blurred by vibration. Neighbours tend to move together, so the blur is less than their separate motions would give. For two atoms joined by the unit vector d, the mean square relative displacement is σ² = d·U₁·d + d·U₂·d − 2⟨(d·u₁)(d·u₂)⟩, where U is an atom's own mean square displacement and the last term is summed over all the phonons with their phases.

Polymorph F2 is an ensemble of orderings. This covers ordering F2-53 (P1, 28 atoms), ordering F2-4 (P-1, 28 atoms), ordering F2-1 (P-1, 28 atoms) and ordering F2-219 (P1, 28 atoms), which stand for 52%, 21%, 14% and 13% of its weight at 300 K, each for itself and for any uncalculated orderings that are assigned to it.

### Ordering F2-53

The phonons are the learned potential's, from a supercell of 1400 atoms and a mesh of 10×8×8 wave vectors. Distances are those of its static structure, with no thermal expansion.

#### Near contacts

Each row is a set of contacts that symmetry makes equal, in the first shell of its two elements. Two elements are listed if their shortest distance is within 1.25 times the larger of their nearest-neighbour distances. A shell ends at the widest gap in their distances that begins within 1.35 times the shortest. σ² is in Å². The last column is the share of the two atoms' separate motion at 300 K that their moving together removes.

| Pair | Length (Å) | In the primitive cell | σ² at 20 K | σ² at 100 K | σ² at 200 K | σ² at 300 K | σ² at 450 K | σ² at 600 K | Correlation |
| --- | --- | --- | --- | --- | --- | --- | --- | --- | --- |
| Cr–Br | 2.487 | 1 | 0.0022 | 0.0025 | 0.0034 | 0.0046 | 0.0066 | 0.0086 | 86% |
| Cr–Br | 2.499 | 1 | 0.0023 | 0.0026 | 0.0036 | 0.0050 | 0.0071 | 0.0093 | 84% |
| Cr–Br | 2.501 | 1 | 0.0022 | 0.0025 | 0.0035 | 0.0047 | 0.0067 | 0.0088 | 84% |
| Cr–Br | 2.501 | 1 | 0.0023 | 0.0025 | 0.0036 | 0.0049 | 0.0070 | 0.0091 | 85% |
| Cr–Br | 2.501 | 1 | 0.0023 | 0.0026 | 0.0037 | 0.0050 | 0.0072 | 0.0094 | 84% |
| Cr–Br | 2.502 | 1 | 0.0022 | 0.0025 | 0.0035 | 0.0048 | 0.0068 | 0.0089 | 84% |
| Cr–Br | 2.507 | 1 | 0.0023 | 0.0026 | 0.0036 | 0.0049 | 0.0070 | 0.0091 | 85% |
| Cr–Br | 2.508 | 1 | 0.0023 | 0.0026 | 0.0036 | 0.0049 | 0.0070 | 0.0092 | 83% |
| Cr–Br | 2.512 | 1 | 0.0023 | 0.0026 | 0.0037 | 0.0050 | 0.0072 | 0.0094 | 85% |
| Cr–Br | 2.513 | 1 | 0.0023 | 0.0026 | 0.0037 | 0.0051 | 0.0073 | 0.0096 | 84% |
| Cr–Br | 2.514 | 1 | 0.0023 | 0.0026 | 0.0037 | 0.0051 | 0.0073 | 0.0095 | 85% |
| Cr–Br | 2.516 | 1 | 0.0023 | 0.0026 | 0.0037 | 0.0051 | 0.0073 | 0.0096 | 85% |
| Cr–Br | 2.519 | 1 | 0.0023 | 0.0026 | 0.0037 | 0.0051 | 0.0073 | 0.0096 | 82% |
| Cr–Br | 2.525 | 1 | 0.0023 | 0.0027 | 0.0038 | 0.0052 | 0.0074 | 0.0097 | 82% |
| Cr–Br | 2.531 | 1 | 0.0024 | 0.0028 | 0.0040 | 0.0055 | 0.0079 | 0.0104 | 84% |
| Cr–Br | 2.532 | 1 | 0.0024 | 0.0028 | 0.0040 | 0.0055 | 0.0078 | 0.0103 | 83% |
| Cr–Br | 2.533 | 1 | 0.0024 | 0.0028 | 0.0040 | 0.0056 | 0.0080 | 0.0105 | 83% |
| Cr–Br | 2.538 | 1 | 0.0025 | 0.0029 | 0.0041 | 0.0057 | 0.0082 | 0.0108 | 82% |
| Cr–Br | 2.541 | 1 | 0.0025 | 0.0029 | 0.0042 | 0.0058 | 0.0083 | 0.0109 | 83% |
| Cr–Br | 2.543 | 1 | 0.0025 | 0.0029 | 0.0043 | 0.0059 | 0.0085 | 0.0112 | 82% |
| Cr–I | 2.682 | 1 | 0.0021 | 0.0025 | 0.0036 | 0.0050 | 0.0072 | 0.0095 | 85% |
| Cr–I | 2.687 | 1 | 0.0021 | 0.0025 | 0.0037 | 0.0051 | 0.0073 | 0.0096 | 85% |
| Cr–I | 2.695 | 1 | 0.0021 | 0.0025 | 0.0036 | 0.0050 | 0.0072 | 0.0094 | 82% |
| Cr–I | 2.697 | 1 | 0.0022 | 0.0026 | 0.0038 | 0.0053 | 0.0077 | 0.0101 | 84% |
| Cu–Br | 2.411 | 1 | 0.0023 | 0.0028 | 0.0041 | 0.0057 | 0.0082 | 0.0108 | 85% |
| Cu–Br | 2.440 | 1 | 0.0025 | 0.0031 | 0.0047 | 0.0066 | 0.0095 | 0.0126 | 82% |
| Cu–Br | 2.442 | 1 | 0.0025 | 0.0031 | 0.0048 | 0.0067 | 0.0097 | 0.0128 | 83% |
| Cu–Br | 2.500 | 1 | 0.0030 | 0.0039 | 0.0064 | 0.0091 | 0.0133 | 0.0176 | 76% |
| Cu–Br | 2.508 | 1 | 0.0030 | 0.0040 | 0.0065 | 0.0092 | 0.0135 | 0.0179 | 75% |
| Cu–Br | 2.861 | 1 | 0.0053 | 0.0097 | 0.0177 | 0.0261 | 0.0389 | 0.0517 | 45% |
| Cu–Br | 2.925 | 1 | 0.0059 | 0.0116 | 0.0216 | 0.0320 | 0.0477 | 0.0634 | 39% |
| Cu–Br | 2.983 | 1 | 0.0057 | 0.0118 | 0.0220 | 0.0326 | 0.0486 | 0.0646 | 37% |
| Cu–Br | 2.986 | 1 | 0.0054 | 0.0106 | 0.0196 | 0.0290 | 0.0432 | 0.0574 | 39% |
| Cu–I | 2.568 | 1 | 0.0021 | 0.0026 | 0.0041 | 0.0057 | 0.0083 | 0.0110 | 85% |
| Cu–I | 2.613 | 1 | 0.0024 | 0.0031 | 0.0050 | 0.0071 | 0.0103 | 0.0137 | 81% |
| Cu–I | 2.615 | 1 | 0.0024 | 0.0031 | 0.0049 | 0.0069 | 0.0101 | 0.0133 | 81% |
| Zn–Br | 2.367 | 1 | 0.0020 | 0.0022 | 0.0030 | 0.0040 | 0.0057 | 0.0075 | 89% |
| Zn–Br | 2.386 | 1 | 0.0021 | 0.0023 | 0.0033 | 0.0045 | 0.0065 | 0.0085 | 89% |
| Zn–Br | 2.391 | 1 | 0.0021 | 0.0024 | 0.0034 | 0.0046 | 0.0066 | 0.0087 | 89% |
| Zn–Br | 2.392 | 1 | 0.0022 | 0.0025 | 0.0036 | 0.0049 | 0.0071 | 0.0093 | 87% |
| Zn–Br | 2.396 | 1 | 0.0022 | 0.0025 | 0.0036 | 0.0050 | 0.0072 | 0.0094 | 87% |
| Zn–Br | 2.492 | 1 | 0.0028 | 0.0034 | 0.0054 | 0.0076 | 0.0111 | 0.0146 | 81% |
| Zn–Br | 2.494 | 1 | 0.0028 | 0.0035 | 0.0055 | 0.0078 | 0.0114 | 0.0150 | 82% |
| Zn–I | 2.531 | 1 | 0.0018 | 0.0021 | 0.0030 | 0.0041 | 0.0059 | 0.0078 | 89% |

Where a shell is narrow, a measurement sees its thermal σ² and the static variance of its lengths added together. By kind, and split at any gap of over 0.2 Å, these are:

| Pair | Contacts in the primitive cell | Mean length (Å) | Static variance (Å²) | Thermal σ² at 20 K (Å²) | At 300 K | Range of lengths (Å) | Range of σ² at 300 K |
| --- | --- | --- | --- | --- | --- | --- | --- |
| Cr–Br | 20 | 2.516 | 0.0002 | 0.0023 | 0.0052 | 2.487 to 2.543 | 0.0046 to 0.0059 |
| Cr–I | 4 | 2.690 | 0.0000 | 0.0021 | 0.0051 | 2.682 to 2.697 | 0.0050 to 0.0053 |
| Cu–Br from 2.41 Å | 5 | 2.460 | 0.0014 | 0.0027 | 0.0075 | 2.411 to 2.508 | 0.0057 to 0.0092 |
| Cu–Br from 2.86 Å | 4 | 2.939 | 0.0026 | 0.0056 | 0.0299 | 2.861 to 2.986 | 0.0261 to 0.0326 |
| Cu–I | 3 | 2.599 | 0.0005 | 0.0023 | 0.0066 | 2.568 to 2.615 | 0.0057 to 0.0071 |
| Zn–Br | 7 | 2.417 | 0.0024 | 0.0023 | 0.0055 | 2.367 to 2.494 | 0.0040 to 0.0078 |
| Zn–I | 1 | 2.531 | 0.0000 | 0.0018 | 0.0041 | 2.531 to 2.531 | 0.0041 to 0.0041 |

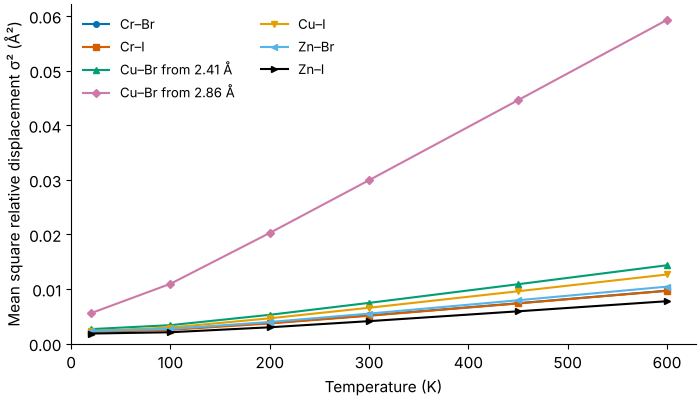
The mean σ² of each kind of near contact in ordering F2-53. A stiff bond has a small value that rises slowly.

#### Pair distribution

Every pair within 13.5 Å adds a Gaussian of variance σ² at its distance. With ρᵢⱼ(r) the pairs of two elements per Å and per atom, each counted from both of its atoms, ρ the atoms per Å³ and w an element's weight, G(r) = Σ wᵢ·wⱼ·ρᵢⱼ(r)/(⟨w⟩²·r) − 4πr·ρ. Here ρ = 1/28.303. For X-rays w is taken as the atomic number, and for neutrons it is the natural element's scattering length in pymatgen's table. At 300 K, in 1/Å²:

| r (Å) | X-rays | neutrons |
| --- | --- | --- |
| 1.20 | −0.53 | −0.53 |
| 1.30 | −0.58 | −0.58 |
| 1.40 | −0.62 | −0.62 |
| 1.50 | −0.67 | −0.67 |
| 1.60 | −0.71 | −0.71 |
| 1.70 | −0.75 | −0.75 |
| 1.80 | −0.80 | −0.80 |
| 1.90 | −0.84 | −0.84 |
| 2.00 | −0.89 | −0.89 |
| 2.10 | −0.93 | −0.93 |
| 2.20 | −0.95 | −0.94 |
| 2.30 | −0.50 | −0.33 |
| 2.40 | 0.92 | 1.40 |
| 2.50 | 2.27 | 2.51 |
| 2.60 | 1.07 | 0.95 |
| 2.70 | −0.16 | −0.42 |
| 2.80 | −0.89 | −0.89 |
| 2.90 | −1.10 | −0.98 |
| 3.00 | −1.17 | −1.05 |
| 3.10 | −1.25 | −1.17 |
| 3.20 | −1.25 | −1.19 |
| 3.30 | −0.87 | −0.78 |
| 3.40 | 0.18 | 0.30 |
| 3.50 | 1.62 | 1.67 |
| 3.60 | 2.61 | 2.48 |
| 3.70 | 2.51 | 2.24 |
| 3.80 | 1.72 | 1.46 |
| 3.90 | 1.04 | 0.86 |
| 4.00 | 0.66 | 0.52 |
| 4.10 | 0.34 | 0.21 |
| 4.20 | −0.02 | −0.09 |
| 4.30 | −0.32 | −0.32 |
| 4.40 | −0.46 | −0.39 |
| 4.50 | −0.49 | −0.39 |
| 4.60 | −0.62 | −0.53 |
| 4.70 | −0.93 | −0.86 |
| 4.80 | −1.23 | −1.18 |
| 4.90 | −1.20 | −1.13 |
| 5.00 | −0.83 | −0.77 |
| 5.10 | −0.59 | −0.65 |
| 5.20 | −0.41 | −0.59 |
| 5.30 | −0.36 | −0.46 |
| 5.40 | −0.36 | −0.36 |
| 5.50 | −0.39 | −0.34 |
| 5.60 | −0.39 | −0.31 |
| 5.70 | −0.26 | −0.18 |
| 5.80 | −0.19 | −0.13 |
| 5.90 | −0.32 | −0.25 |
| 6.00 | −0.38 | −0.28 |
| 6.10 | −0.11 | −0.01 |
| 6.20 | 0.43 | 0.50 |
| 6.30 | 1.04 | 1.04 |
| 6.40 | 1.48 | 1.37 |
| 6.50 | 1.52 | 1.31 |
| 6.60 | 1.14 | 0.89 |
| 6.70 | 0.54 | 0.35 |
| 6.80 | 0.04 | −0.07 |
| 6.90 | −0.23 | −0.28 |
| 7.00 | −0.26 | −0.27 |
| 7.10 | −0.08 | −0.06 |
| 7.20 | 0.21 | 0.25 |
| 7.30 | 0.49 | 0.53 |
| 7.40 | 0.68 | 0.70 |
| 7.50 | 0.73 | 0.75 |
| 7.60 | 0.61 | 0.65 |
| 7.70 | 0.34 | 0.39 |
| 7.80 | 0.02 | 0.08 |
| 7.90 | −0.21 | −0.15 |
| 8.00 | −0.32 | −0.25 |

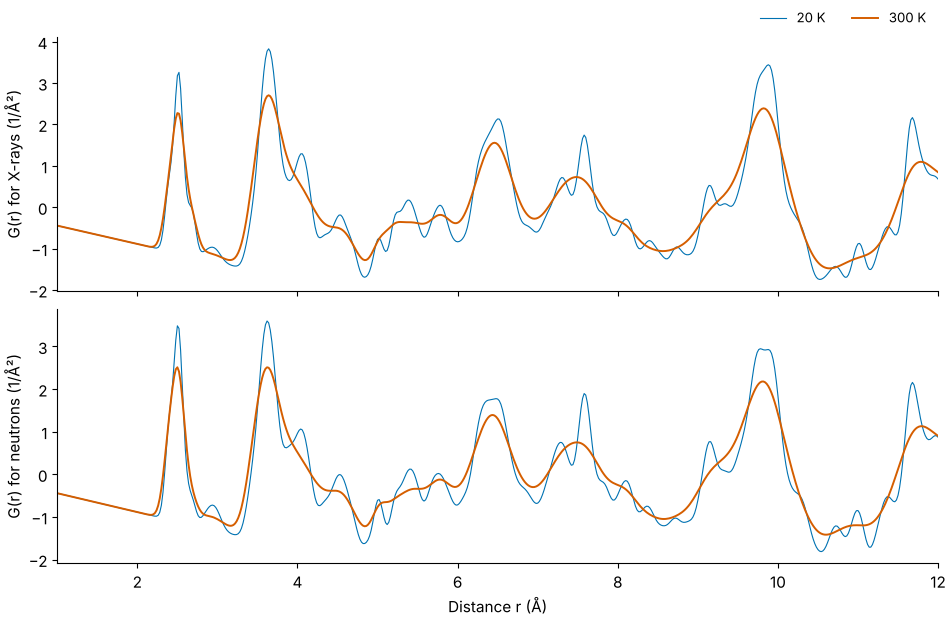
The reduced pair distribution function of ordering F2-53 at 20 and 300 K, weighted for X-rays and for neutrons. The peaks' widths come from harmonic vibration alone, with no instrument's blur.

#### Kinetic energies and isotopes

An atom's kinetic energy K is half of its share of every mode's energy, and its mean force constant is its mass times its mean square angular frequency. K exceeds the classical 3kT/2 by an amount that, when hot, goes as the force constant over the mass, so among one element's sites the stiffest draws the heavy isotopes most. Modes too soft to count elsewhere are given their classical energy here. For a nominal isotope one unit heavier than the element's mean mass m, whether or not it has one, ln β = (K/kT − 3/2)/(m + 1), to first order in the mass. For the first site below at 300 K that is (43.167/25.852 − 1.5)/(52.00 + 1) = 3.20×10⁻³. Between two phases at equilibrium the difference of their 1000 ln β is the vibrational part of the fractionation, per thousand. In the heaviest elements the nucleus's size matters more.

| Element | Atoms | Nearest neighbour (Å) | K at 20 K (meV) | K at 300 K | K at 600 K | Force constant (N/m) | 1000 ln β at 300 K | At 600 K |
| --- | --- | --- | --- | --- | --- | --- | --- | --- |
| Cr | 1 | 2.501 | 21.811 | 43.167 | 79.796 | 186 | 3.20 | 0.82 |
| Cr | 1 | 2.487 | 21.380 | 43.006 | 79.712 | 179 | 3.09 | 0.79 |
| Cr | 1 | 2.499 | 21.816 | 43.192 | 79.809 | 187 | 3.22 | 0.82 |
| Cr | 1 | 2.514 | 20.938 | 42.820 | 79.615 | 171 | 2.95 | 0.75 |
| Cu | 1 | 2.440 | 12.906 | 40.533 | 78.443 | 90 | 1.05 | 0.27 |
| Cu | 1 | 2.411 | 13.198 | 40.605 | 78.480 | 93 | 1.09 | 0.28 |
| Zn | 1 | 2.367 | 14.171 | 40.946 | 78.656 | 115 | 1.26 | 0.32 |
| Zn | 1 | 2.386 | 14.157 | 40.920 | 78.642 | 113 | 1.25 | 0.32 |
| Br | 1 | 2.392 | 10.414 | 39.951 | 78.148 | 75 | 0.56 | 0.14 |
| Br | 1 | 2.508 | 11.155 | 40.040 | 78.193 | 81 | 0.60 | 0.15 |
| Br | 1 | 2.501 | 11.429 | 40.104 | 78.225 | 85 | 0.63 | 0.16 |
| Br | 1 | 2.396 | 10.601 | 39.970 | 78.158 | 76 | 0.57 | 0.14 |
| Br | 1 | 2.492 | 11.530 | 40.120 | 78.233 | 86 | 0.64 | 0.16 |
| Br | 1 | 2.367 | 11.485 | 40.209 | 78.279 | 92 | 0.68 | 0.17 |
| Br | 1 | 2.519 | 11.127 | 40.023 | 78.184 | 80 | 0.60 | 0.15 |
| Br | 1 | 2.507 | 11.371 | 40.115 | 78.231 | 86 | 0.64 | 0.16 |
| Br | 1 | 2.440 | 11.224 | 40.060 | 78.203 | 82 | 0.61 | 0.15 |
| Br | 1 | 2.411 | 11.090 | 40.100 | 78.224 | 85 | 0.63 | 0.16 |
| Br | 1 | 2.391 | 11.231 | 40.149 | 78.249 | 88 | 0.66 | 0.17 |
| Br | 1 | 2.494 | 11.423 | 40.106 | 78.226 | 85 | 0.63 | 0.16 |
| Br | 1 | 2.512 | 11.263 | 40.091 | 78.219 | 84 | 0.63 | 0.16 |
| Br | 1 | 2.502 | 11.311 | 40.084 | 78.215 | 84 | 0.62 | 0.16 |
| Br | 1 | 2.386 | 11.397 | 40.170 | 78.260 | 89 | 0.67 | 0.17 |
| Br | 1 | 2.442 | 11.252 | 40.067 | 78.206 | 83 | 0.62 | 0.16 |
| I | 1 | 2.613 | 8.272 | 39.501 | 77.920 | 73 | 0.22 | 0.06 |
| I | 1 | 2.531 | 9.209 | 39.716 | 78.029 | 95 | 0.28 | 0.07 |
| I | 1 | 2.615 | 8.342 | 39.519 | 77.929 | 75 | 0.22 | 0.06 |
| I | 1 | 2.568 | 8.607 | 39.586 | 77.963 | 82 | 0.24 | 0.06 |

### Ordering F2-4

The phonons are the learned potential's, from a supercell of 1456 atoms and a mesh of 10×8×8 wave vectors. Distances are those of its static structure, with no thermal expansion.

#### Near contacts

Each row is a set of contacts that symmetry makes equal, in the first shell of its two elements. Two elements are listed if their shortest distance is within 1.25 times the larger of their nearest-neighbour distances. A shell ends at the widest gap in their distances that begins within 1.35 times the shortest. σ² is in Å². The last column is the share of the two atoms' separate motion at 300 K that their moving together removes.

| Pair | Length (Å) | In the primitive cell | σ² at 20 K | σ² at 100 K | σ² at 200 K | σ² at 300 K | σ² at 450 K | σ² at 600 K | Correlation |
| --- | --- | --- | --- | --- | --- | --- | --- | --- | --- |
| Cr–Br | 2.480 | 2 | 0.0022 | 0.0024 | 0.0033 | 0.0045 | 0.0064 | 0.0083 | 85% |
| Cr–Br | 2.501 | 2 | 0.0022 | 0.0025 | 0.0035 | 0.0047 | 0.0067 | 0.0088 | 82% |
| Cr–Br | 2.506 | 2 | 0.0023 | 0.0025 | 0.0035 | 0.0048 | 0.0069 | 0.0090 | 83% |
| Cr–Br | 2.514 | 2 | 0.0023 | 0.0026 | 0.0036 | 0.0049 | 0.0071 | 0.0092 | 81% |
| Cr–Br | 2.515 | 2 | 0.0023 | 0.0026 | 0.0037 | 0.0050 | 0.0072 | 0.0095 | 81% |
| Cr–Br | 2.517 | 2 | 0.0023 | 0.0027 | 0.0038 | 0.0052 | 0.0074 | 0.0097 | 82% |
| Cr–Br | 2.521 | 2 | 0.0024 | 0.0027 | 0.0038 | 0.0052 | 0.0075 | 0.0098 | 83% |
| Cr–Br | 2.532 | 2 | 0.0024 | 0.0028 | 0.0040 | 0.0055 | 0.0078 | 0.0103 | 81% |
| Cr–Br | 2.536 | 2 | 0.0025 | 0.0028 | 0.0041 | 0.0056 | 0.0081 | 0.0106 | 82% |
| Cr–Br | 2.550 | 2 | 0.0025 | 0.0030 | 0.0043 | 0.0060 | 0.0087 | 0.0114 | 79% |
| Cr–I | 2.686 | 2 | 0.0021 | 0.0025 | 0.0037 | 0.0051 | 0.0073 | 0.0096 | 82% |
| Cr–I | 2.704 | 2 | 0.0022 | 0.0027 | 0.0040 | 0.0056 | 0.0081 | 0.0106 | 80% |
| Cu–Br | 2.416 | 2 | 0.0024 | 0.0028 | 0.0041 | 0.0058 | 0.0083 | 0.0110 | 83% |
| Cu–Br | 2.494 | 2 | 0.0029 | 0.0038 | 0.0060 | 0.0086 | 0.0126 | 0.0166 | 75% |
| Cu–Br | 2.911 | 2 | 0.0058 | 0.0115 | 0.0213 | 0.0315 | 0.0470 | 0.0625 | 35% |
| Cu–Br | 3.014 | 2 | 0.0057 | 0.0119 | 0.0222 | 0.0328 | 0.0489 | 0.0650 | 33% |
| Cu–I | 2.605 | 2 | 0.0024 | 0.0030 | 0.0048 | 0.0067 | 0.0099 | 0.0130 | 80% |
| Cu–I | 2.615 | 2 | 0.0024 | 0.0031 | 0.0049 | 0.0070 | 0.0103 | 0.0136 | 79% |
| Zn–Br | 2.368 | 2 | 0.0020 | 0.0022 | 0.0030 | 0.0040 | 0.0058 | 0.0075 | 88% |
| Zn–Br | 2.387 | 2 | 0.0022 | 0.0024 | 0.0035 | 0.0047 | 0.0068 | 0.0089 | 86% |
| Zn–Br | 2.392 | 2 | 0.0021 | 0.0024 | 0.0034 | 0.0046 | 0.0066 | 0.0087 | 88% |
| Zn–Br | 2.494 | 2 | 0.0028 | 0.0035 | 0.0054 | 0.0077 | 0.0113 | 0.0149 | 81% |

Where a shell is narrow, a measurement sees its thermal σ² and the static variance of its lengths added together. By kind, and split at any gap of over 0.2 Å, these are:

| Pair | Contacts in the primitive cell | Mean length (Å) | Static variance (Å²) | Thermal σ² at 20 K (Å²) | At 300 K | Range of lengths (Å) | Range of σ² at 300 K |
| --- | --- | --- | --- | --- | --- | --- | --- |
| Cr–Br | 20 | 2.517 | 0.0003 | 0.0023 | 0.0051 | 2.480 to 2.550 | 0.0045 to 0.0060 |
| Cr–I | 4 | 2.695 | 0.0001 | 0.0022 | 0.0053 | 2.686 to 2.704 | 0.0051 to 0.0056 |
| Cu–Br from 2.42 Å | 4 | 2.455 | 0.0015 | 0.0026 | 0.0072 | 2.416 to 2.494 | 0.0058 to 0.0086 |
| Cu–Br from 2.91 Å | 4 | 2.962 | 0.0027 | 0.0058 | 0.0322 | 2.911 to 3.014 | 0.0315 to 0.0328 |
| Cu–I | 4 | 2.610 | 0.0000 | 0.0024 | 0.0069 | 2.605 to 2.615 | 0.0067 to 0.0070 |
| Zn–Br | 8 | 2.410 | 0.0024 | 0.0023 | 0.0053 | 2.368 to 2.494 | 0.0040 to 0.0077 |

#### Pair distribution

Every pair within 13.5 Å adds a Gaussian of variance σ² at its distance. With ρᵢⱼ(r) the pairs of two elements per Å and per atom, each counted from both of its atoms, ρ the atoms per Å³ and w an element's weight, G(r) = Σ wᵢ·wⱼ·ρᵢⱼ(r)/(⟨w⟩²·r) − 4πr·ρ. Here ρ = 1/27.787. For X-rays w is taken as the atomic number, and for neutrons it is the natural element's scattering length in pymatgen's table. At 300 K, in 1/Å²:

| r (Å) | X-rays | neutrons |
| --- | --- | --- |
| 1.20 | −0.54 | −0.54 |
| 1.30 | −0.59 | −0.59 |
| 1.40 | −0.63 | −0.63 |
| 1.50 | −0.68 | −0.68 |
| 1.60 | −0.72 | −0.72 |
| 1.70 | −0.77 | −0.77 |
| 1.80 | −0.81 | −0.81 |
| 1.90 | −0.86 | −0.86 |
| 2.00 | −0.90 | −0.90 |
| 2.10 | −0.95 | −0.95 |
| 2.20 | −0.96 | −0.95 |
| 2.30 | −0.44 | −0.26 |
| 2.40 | 0.94 | 1.40 |
| 2.50 | 1.97 | 2.21 |
| 2.60 | 1.04 | 0.93 |
| 2.70 | −0.09 | −0.36 |
| 2.80 | −0.89 | −0.91 |
| 2.90 | −1.14 | −1.02 |
| 3.00 | −1.19 | −1.08 |
| 3.10 | −1.27 | −1.18 |
| 3.20 | −1.27 | −1.21 |
| 3.30 | −0.90 | −0.81 |
| 3.40 | 0.06 | 0.19 |
| 3.50 | 1.38 | 1.43 |
| 3.60 | 2.60 | 2.41 |
| 3.70 | 2.94 | 2.54 |
| 3.80 | 2.19 | 1.85 |
| 3.90 | 1.35 | 1.17 |
| 4.00 | 0.93 | 0.80 |
| 4.10 | 0.51 | 0.39 |
| 4.20 | −0.10 | −0.15 |
| 4.30 | −0.59 | −0.56 |
| 4.40 | −0.76 | −0.66 |
| 4.50 | −0.71 | −0.61 |
| 4.60 | −0.74 | −0.67 |
| 4.70 | −0.98 | −0.95 |
| 4.80 | −1.27 | −1.26 |
| 4.90 | −1.21 | −1.18 |
| 5.00 | −0.75 | −0.71 |
| 5.10 | −0.54 | −0.57 |
| 5.20 | −0.45 | −0.53 |
| 5.30 | −0.26 | −0.31 |
| 5.40 | −0.15 | −0.17 |
| 5.50 | −0.33 | −0.28 |
| 5.60 | −0.56 | −0.44 |
| 5.70 | −0.51 | −0.37 |
| 5.80 | −0.32 | −0.22 |
| 5.90 | −0.28 | −0.21 |
| 6.00 | −0.28 | −0.21 |
| 6.10 | −0.07 | 0.02 |
| 6.20 | 0.42 | 0.49 |
| 6.30 | 1.04 | 1.06 |
| 6.40 | 1.53 | 1.45 |
| 6.50 | 1.65 | 1.47 |
| 6.60 | 1.33 | 1.09 |
| 6.70 | 0.74 | 0.51 |
| 6.80 | 0.16 | −0.02 |
| 6.90 | −0.23 | −0.31 |
| 7.00 | −0.31 | −0.30 |
| 7.10 | −0.09 | −0.04 |
| 7.20 | 0.32 | 0.35 |
| 7.30 | 0.72 | 0.70 |
| 7.40 | 0.86 | 0.82 |
| 7.50 | 0.65 | 0.63 |
| 7.60 | 0.21 | 0.26 |
| 7.70 | −0.18 | −0.06 |
| 7.80 | −0.36 | −0.20 |
| 7.90 | −0.39 | −0.23 |
| 8.00 | −0.42 | −0.27 |

#### Kinetic energies and isotopes

An atom's kinetic energy K is half of its share of every mode's energy, and its mean force constant is its mass times its mean square angular frequency. K exceeds the classical 3kT/2 by an amount that, when hot, goes as the force constant over the mass, so among one element's sites the stiffest draws the heavy isotopes most. Modes too soft to count elsewhere are given their classical energy here. For a nominal isotope one unit heavier than the element's mean mass m, whether or not it has one, ln β = (K/kT − 3/2)/(m + 1), to first order in the mass. For the first site below at 300 K that is (43.239/25.852 − 1.5)/(52.00 + 1) = 3.26×10⁻³. Between two phases at equilibrium the difference of their 1000 ln β is the vibrational part of the fractionation, per thousand. In the heaviest elements the nucleus's size matters more.

| Element | Atoms | Nearest neighbour (Å) | K at 20 K (meV) | K at 300 K | K at 600 K | Force constant (N/m) | 1000 ln β at 300 K | At 600 K |
| --- | --- | --- | --- | --- | --- | --- | --- | --- |
| Cr | 1 | 2.501 | 21.965 | 43.239 | 79.833 | 189 | 3.26 | 0.83 |
| Cr | 2 | 2.480 | 21.267 | 42.962 | 79.689 | 177 | 3.05 | 0.78 |
| Cr | 1 | 2.517 | 21.017 | 42.854 | 79.632 | 172 | 2.97 | 0.76 |
| Cu | 2 | 2.416 | 12.918 | 40.532 | 78.443 | 90 | 1.05 | 0.27 |
| Zn | 2 | 2.368 | 14.190 | 40.952 | 78.659 | 115 | 1.27 | 0.32 |
| Br | 2 | 2.387 | 10.683 | 40.004 | 78.175 | 79 | 0.59 | 0.15 |
| Br | 2 | 2.515 | 11.106 | 40.019 | 78.182 | 80 | 0.59 | 0.15 |
| Br | 2 | 2.368 | 11.552 | 40.238 | 78.295 | 94 | 0.70 | 0.18 |
| Br | 2 | 2.501 | 11.353 | 40.092 | 78.219 | 84 | 0.63 | 0.16 |
| Br | 2 | 2.494 | 11.318 | 40.070 | 78.208 | 83 | 0.62 | 0.16 |
| Br | 2 | 2.506 | 11.435 | 40.123 | 78.235 | 86 | 0.64 | 0.16 |
| Br | 2 | 2.416 | 11.146 | 40.110 | 78.229 | 86 | 0.64 | 0.16 |
| Br | 2 | 2.392 | 11.317 | 40.157 | 78.253 | 89 | 0.66 | 0.17 |
| I | 2 | 2.605 | 8.421 | 39.529 | 77.934 | 76 | 0.23 | 0.06 |
| I | 2 | 2.615 | 8.670 | 39.542 | 77.940 | 78 | 0.23 | 0.06 |

### Ordering F2-1

The phonons are the learned potential's, from a supercell of 1456 atoms and a mesh of 10×8×8 wave vectors. Distances are those of its static structure, with no thermal expansion.

#### Near contacts

Each row is a set of contacts that symmetry makes equal, in the first shell of its two elements. Two elements are listed if their shortest distance is within 1.25 times the larger of their nearest-neighbour distances. A shell ends at the widest gap in their distances that begins within 1.35 times the shortest. σ² is in Å². The last column is the share of the two atoms' separate motion at 300 K that their moving together removes.

| Pair | Length (Å) | In the primitive cell | σ² at 20 K | σ² at 100 K | σ² at 200 K | σ² at 300 K | σ² at 450 K | σ² at 600 K | Correlation |
| --- | --- | --- | --- | --- | --- | --- | --- | --- | --- |
| Cr–Br | 2.499 | 2 | 0.0023 | 0.0026 | 0.0036 | 0.0049 | 0.0070 | 0.0092 | 84% |
| Cr–Br | 2.500 | 2 | 0.0022 | 0.0025 | 0.0035 | 0.0047 | 0.0067 | 0.0088 | 84% |
| Cr–Br | 2.507 | 2 | 0.0023 | 0.0026 | 0.0036 | 0.0049 | 0.0070 | 0.0092 | 84% |
| Cr–Br | 2.507 | 2 | 0.0023 | 0.0025 | 0.0036 | 0.0048 | 0.0069 | 0.0091 | 82% |
| Cr–Br | 2.509 | 2 | 0.0023 | 0.0026 | 0.0037 | 0.0050 | 0.0072 | 0.0094 | 84% |
| Cr–Br | 2.515 | 2 | 0.0023 | 0.0026 | 0.0037 | 0.0051 | 0.0073 | 0.0095 | 84% |
| Cr–Br | 2.518 | 2 | 0.0023 | 0.0026 | 0.0037 | 0.0050 | 0.0072 | 0.0095 | 82% |
| Cr–Br | 2.533 | 2 | 0.0024 | 0.0028 | 0.0040 | 0.0055 | 0.0080 | 0.0104 | 83% |
| Cr–Br | 2.534 | 2 | 0.0024 | 0.0028 | 0.0040 | 0.0055 | 0.0079 | 0.0104 | 82% |
| Cr–Br | 2.541 | 2 | 0.0025 | 0.0029 | 0.0042 | 0.0058 | 0.0084 | 0.0110 | 82% |
| Cr–I | 2.677 | 2 | 0.0021 | 0.0024 | 0.0035 | 0.0049 | 0.0070 | 0.0092 | 84% |
| Cr–I | 2.694 | 2 | 0.0022 | 0.0026 | 0.0038 | 0.0052 | 0.0075 | 0.0099 | 84% |
| Cu–Br | 2.442 | 2 | 0.0025 | 0.0031 | 0.0047 | 0.0067 | 0.0097 | 0.0128 | 82% |
| Cu–Br | 2.506 | 2 | 0.0030 | 0.0040 | 0.0065 | 0.0093 | 0.0137 | 0.0181 | 74% |
| Cu–Br | 2.874 | 2 | 0.0056 | 0.0105 | 0.0194 | 0.0286 | 0.0426 | 0.0566 | 42% |
| Cu–Br | 2.986 | 2 | 0.0055 | 0.0110 | 0.0204 | 0.0301 | 0.0449 | 0.0597 | 38% |
| Cu–I | 2.574 | 2 | 0.0022 | 0.0027 | 0.0042 | 0.0059 | 0.0085 | 0.0112 | 84% |
| Cu–I | 2.619 | 2 | 0.0024 | 0.0032 | 0.0051 | 0.0073 | 0.0106 | 0.0140 | 80% |
| Zn–Br | 2.369 | 2 | 0.0020 | 0.0022 | 0.0030 | 0.0040 | 0.0058 | 0.0076 | 88% |
| Zn–Br | 2.387 | 2 | 0.0021 | 0.0023 | 0.0033 | 0.0045 | 0.0065 | 0.0085 | 89% |
| Zn–Br | 2.396 | 2 | 0.0022 | 0.0025 | 0.0036 | 0.0050 | 0.0072 | 0.0094 | 87% |
| Zn–Br | 2.490 | 2 | 0.0027 | 0.0034 | 0.0053 | 0.0076 | 0.0110 | 0.0146 | 82% |

Where a shell is narrow, a measurement sees its thermal σ² and the static variance of its lengths added together. By kind, and split at any gap of over 0.2 Å, these are:

| Pair | Contacts in the primitive cell | Mean length (Å) | Static variance (Å²) | Thermal σ² at 20 K (Å²) | At 300 K | Range of lengths (Å) | Range of σ² at 300 K |
| --- | --- | --- | --- | --- | --- | --- | --- |
| Cr–Br | 20 | 2.516 | 0.0002 | 0.0023 | 0.0051 | 2.499 to 2.541 | 0.0047 to 0.0058 |
| Cr–I | 4 | 2.686 | 0.0001 | 0.0021 | 0.0050 | 2.677 to 2.694 | 0.0049 to 0.0052 |
| Cu–Br from 2.44 Å | 4 | 2.474 | 0.0010 | 0.0028 | 0.0080 | 2.442 to 2.506 | 0.0067 to 0.0093 |
| Cu–Br from 2.87 Å | 4 | 2.930 | 0.0031 | 0.0055 | 0.0294 | 2.874 to 2.986 | 0.0286 to 0.0301 |
| Cu–I | 4 | 2.596 | 0.0005 | 0.0023 | 0.0066 | 2.574 to 2.619 | 0.0059 to 0.0073 |
| Zn–Br | 8 | 2.410 | 0.0022 | 0.0023 | 0.0053 | 2.369 to 2.490 | 0.0040 to 0.0076 |

#### Pair distribution

Every pair within 13.5 Å adds a Gaussian of variance σ² at its distance. With ρᵢⱼ(r) the pairs of two elements per Å and per atom, each counted from both of its atoms, ρ the atoms per Å³ and w an element's weight, G(r) = Σ wᵢ·wⱼ·ρᵢⱼ(r)/(⟨w⟩²·r) − 4πr·ρ. Here ρ = 1/28.004. For X-rays w is taken as the atomic number, and for neutrons it is the natural element's scattering length in pymatgen's table. At 300 K, in 1/Å²:

| r (Å) | X-rays | neutrons |
| --- | --- | --- |
| 1.20 | −0.54 | −0.54 |
| 1.30 | −0.58 | −0.58 |
| 1.40 | −0.63 | −0.63 |
| 1.50 | −0.67 | −0.67 |
| 1.60 | −0.72 | −0.72 |
| 1.70 | −0.76 | −0.76 |
| 1.80 | −0.81 | −0.81 |
| 1.90 | −0.85 | −0.85 |
| 2.00 | −0.90 | −0.90 |
| 2.10 | −0.94 | −0.94 |
| 2.20 | −0.96 | −0.95 |
| 2.30 | −0.47 | −0.32 |
| 2.40 | 0.90 | 1.33 |
| 2.50 | 2.14 | 2.40 |
| 2.60 | 1.11 | 1.01 |
| 2.70 | −0.13 | −0.38 |
| 2.80 | −0.91 | −0.89 |
| 2.90 | −1.12 | −0.99 |
| 3.00 | −1.19 | −1.07 |
| 3.10 | −1.27 | −1.19 |
| 3.20 | −1.28 | −1.22 |
| 3.30 | −0.93 | −0.83 |
| 3.40 | 0.10 | 0.26 |
| 3.50 | 1.58 | 1.64 |
| 3.60 | 2.62 | 2.49 |
| 3.70 | 2.59 | 2.32 |
| 3.80 | 1.97 | 1.68 |
| 3.90 | 1.38 | 1.14 |
| 4.00 | 0.92 | 0.73 |
| 4.10 | 0.43 | 0.31 |
| 4.20 | −0.07 | −0.12 |
| 4.30 | −0.46 | −0.42 |
| 4.40 | −0.65 | −0.55 |
| 4.50 | −0.70 | −0.61 |
| 4.60 | −0.78 | −0.74 |
| 4.70 | −1.01 | −1.00 |
| 4.80 | −1.28 | −1.27 |
| 4.90 | −1.21 | −1.19 |
| 5.00 | −0.72 | −0.69 |
| 5.10 | −0.40 | −0.47 |
| 5.20 | −0.29 | −0.41 |
| 5.30 | −0.30 | −0.32 |
| 5.40 | −0.34 | −0.27 |
| 5.50 | −0.46 | −0.40 |
| 5.60 | −0.60 | −0.57 |
| 5.70 | −0.53 | −0.53 |
| 5.80 | −0.35 | −0.33 |
| 5.90 | −0.32 | −0.21 |
| 6.00 | −0.31 | −0.11 |
| 6.10 | −0.03 | 0.18 |
| 6.20 | 0.51 | 0.65 |
| 6.30 | 1.11 | 1.11 |
| 6.40 | 1.55 | 1.35 |
| 6.50 | 1.62 | 1.29 |
| 6.60 | 1.27 | 0.92 |
| 6.70 | 0.65 | 0.41 |
| 6.80 | 0.08 | −0.01 |
| 6.90 | −0.21 | −0.19 |
| 7.00 | −0.17 | −0.11 |
| 7.10 | 0.10 | 0.13 |
| 7.20 | 0.38 | 0.39 |
| 7.30 | 0.58 | 0.59 |
| 7.40 | 0.65 | 0.68 |
| 7.50 | 0.58 | 0.64 |
| 7.60 | 0.36 | 0.42 |
| 7.70 | 0.05 | 0.10 |
| 7.80 | −0.24 | −0.18 |
| 7.90 | −0.42 | −0.31 |
| 8.00 | −0.50 | −0.35 |

#### Kinetic energies and isotopes

An atom's kinetic energy K is half of its share of every mode's energy, and its mean force constant is its mass times its mean square angular frequency. K exceeds the classical 3kT/2 by an amount that, when hot, goes as the force constant over the mass, so among one element's sites the stiffest draws the heavy isotopes most. Modes too soft to count elsewhere are given their classical energy here. For a nominal isotope one unit heavier than the element's mean mass m, whether or not it has one, ln β = (K/kT − 3/2)/(m + 1), to first order in the mass. For the first site below at 300 K that is (42.857/25.852 − 1.5)/(52.00 + 1) = 2.98×10⁻³. Between two phases at equilibrium the difference of their 1000 ln β is the vibrational part of the fractionation, per thousand. In the heaviest elements the nucleus's size matters more.

| Element | Atoms | Nearest neighbour (Å) | K at 20 K (meV) | K at 300 K | K at 600 K | Force constant (N/m) | 1000 ln β at 300 K | At 600 K |
| --- | --- | --- | --- | --- | --- | --- | --- | --- |
| Cr | 2 | 2.507 | 21.032 | 42.857 | 79.634 | 172 | 2.98 | 0.76 |
| Cr | 1 | 2.499 | 21.845 | 43.204 | 79.815 | 188 | 3.23 | 0.82 |
| Cr | 1 | 2.500 | 22.061 | 43.282 | 79.855 | 191 | 3.29 | 0.84 |
| Cu | 2 | 2.442 | 12.836 | 40.500 | 78.427 | 88 | 1.03 | 0.26 |
| Zn | 2 | 2.369 | 14.169 | 40.947 | 78.657 | 115 | 1.26 | 0.32 |
| Br | 2 | 2.507 | 11.319 | 40.103 | 78.225 | 85 | 0.63 | 0.16 |
| Br | 2 | 2.442 | 11.191 | 40.055 | 78.200 | 82 | 0.61 | 0.15 |
| Br | 2 | 2.387 | 11.288 | 40.160 | 78.255 | 89 | 0.66 | 0.17 |
| Br | 2 | 2.490 | 11.486 | 40.113 | 78.229 | 86 | 0.64 | 0.16 |
| Br | 2 | 2.500 | 11.389 | 40.098 | 78.222 | 85 | 0.63 | 0.16 |
| Br | 2 | 2.396 | 10.582 | 39.964 | 78.154 | 76 | 0.57 | 0.14 |
| Br | 2 | 2.507 | 11.233 | 40.054 | 78.200 | 82 | 0.61 | 0.15 |
| Br | 2 | 2.369 | 11.576 | 40.231 | 78.291 | 93 | 0.69 | 0.18 |
| I | 2 | 2.574 | 8.681 | 39.595 | 77.968 | 83 | 0.25 | 0.06 |
| I | 2 | 2.619 | 8.305 | 39.504 | 77.922 | 74 | 0.22 | 0.06 |

### Ordering F2-219

The phonons are the learned potential's, from a supercell of 1400 atoms and a mesh of 10×8×8 wave vectors. Distances are those of its static structure, with no thermal expansion.

#### Near contacts

Each row is a set of contacts that symmetry makes equal, in the first shell of its two elements. Two elements are listed if their shortest distance is within 1.25 times the larger of their nearest-neighbour distances. A shell ends at the widest gap in their distances that begins within 1.35 times the shortest. σ² is in Å². The last column is the share of the two atoms' separate motion at 300 K that their moving together removes.

| Pair | Length (Å) | In the primitive cell | σ² at 20 K | σ² at 100 K | σ² at 200 K | σ² at 300 K | σ² at 450 K | σ² at 600 K | Correlation |
| --- | --- | --- | --- | --- | --- | --- | --- | --- | --- |
| Cr–Br | 2.480 | 1 | 0.0022 | 0.0024 | 0.0033 | 0.0044 | 0.0063 | 0.0082 | 84% |
| Cr–Br | 2.484 | 1 | 0.0022 | 0.0024 | 0.0033 | 0.0045 | 0.0064 | 0.0084 | 86% |
| Cr–Br | 2.493 | 1 | 0.0022 | 0.0025 | 0.0034 | 0.0047 | 0.0067 | 0.0087 | 86% |
| Cr–Br | 2.495 | 1 | 0.0022 | 0.0025 | 0.0034 | 0.0046 | 0.0066 | 0.0087 | 84% |
| Cr–Br | 2.499 | 1 | 0.0023 | 0.0026 | 0.0036 | 0.0049 | 0.0071 | 0.0093 | 83% |
| Cr–Br | 2.501 | 1 | 0.0022 | 0.0025 | 0.0035 | 0.0047 | 0.0067 | 0.0088 | 84% |
| Cr–Br | 2.508 | 1 | 0.0023 | 0.0026 | 0.0036 | 0.0049 | 0.0070 | 0.0092 | 83% |
| Cr–Br | 2.512 | 1 | 0.0023 | 0.0026 | 0.0037 | 0.0050 | 0.0072 | 0.0094 | 83% |
| Cr–Br | 2.515 | 1 | 0.0023 | 0.0026 | 0.0037 | 0.0050 | 0.0072 | 0.0095 | 83% |
| Cr–Br | 2.516 | 1 | 0.0023 | 0.0026 | 0.0037 | 0.0050 | 0.0072 | 0.0094 | 81% |
| Cr–Br | 2.518 | 1 | 0.0023 | 0.0027 | 0.0038 | 0.0052 | 0.0075 | 0.0098 | 83% |
| Cr–Br | 2.519 | 1 | 0.0023 | 0.0026 | 0.0038 | 0.0051 | 0.0074 | 0.0096 | 82% |
| Cr–Br | 2.520 | 1 | 0.0024 | 0.0027 | 0.0038 | 0.0051 | 0.0074 | 0.0097 | 81% |
| Cr–Br | 2.525 | 1 | 0.0024 | 0.0027 | 0.0039 | 0.0053 | 0.0076 | 0.0099 | 83% |
| Cr–Br | 2.529 | 1 | 0.0024 | 0.0027 | 0.0039 | 0.0054 | 0.0078 | 0.0102 | 83% |
| Cr–Br | 2.534 | 1 | 0.0024 | 0.0028 | 0.0040 | 0.0056 | 0.0080 | 0.0105 | 83% |
| Cr–Br | 2.539 | 1 | 0.0025 | 0.0029 | 0.0041 | 0.0057 | 0.0082 | 0.0107 | 82% |
| Cr–Br | 2.552 | 1 | 0.0025 | 0.0030 | 0.0044 | 0.0060 | 0.0087 | 0.0114 | 82% |
| Cr–Br | 2.556 | 1 | 0.0026 | 0.0030 | 0.0044 | 0.0060 | 0.0087 | 0.0114 | 80% |
| Cr–I | 2.679 | 1 | 0.0021 | 0.0024 | 0.0035 | 0.0049 | 0.0070 | 0.0092 | 83% |
| Cr–I | 2.691 | 1 | 0.0021 | 0.0025 | 0.0036 | 0.0050 | 0.0072 | 0.0095 | 82% |
| Cr–I | 2.700 | 1 | 0.0022 | 0.0026 | 0.0038 | 0.0052 | 0.0075 | 0.0099 | 84% |
| Cr–I | 2.703 | 1 | 0.0022 | 0.0026 | 0.0039 | 0.0055 | 0.0079 | 0.0104 | 81% |
| Cr–I | 2.731 | 1 | 0.0023 | 0.0028 | 0.0041 | 0.0058 | 0.0084 | 0.0110 | 80% |
| Cu–Br | 2.419 | 1 | 0.0023 | 0.0027 | 0.0040 | 0.0056 | 0.0081 | 0.0107 | 84% |
| Cu–Br | 2.428 | 1 | 0.0024 | 0.0029 | 0.0044 | 0.0061 | 0.0088 | 0.0116 | 83% |
| Cu–Br | 2.437 | 1 | 0.0025 | 0.0030 | 0.0046 | 0.0064 | 0.0093 | 0.0123 | 83% |
| Cu–Br | 2.450 | 1 | 0.0025 | 0.0031 | 0.0047 | 0.0066 | 0.0097 | 0.0127 | 81% |
| Cu–Br | 2.476 | 1 | 0.0028 | 0.0035 | 0.0056 | 0.0080 | 0.0116 | 0.0154 | 78% |
| Cu–Br | 2.491 | 1 | 0.0029 | 0.0038 | 0.0061 | 0.0086 | 0.0126 | 0.0167 | 77% |
| Cu–Br | 2.871 | 1 | 0.0053 | 0.0098 | 0.0179 | 0.0263 | 0.0392 | 0.0521 | 43% |
| Cu–Br | 2.937 | 1 | 0.0059 | 0.0116 | 0.0215 | 0.0318 | 0.0473 | 0.0630 | 35% |
| Cu–Br | 3.013 | 1 | 0.0055 | 0.0112 | 0.0208 | 0.0308 | 0.0459 | 0.0610 | 35% |
| Cu–Br | 3.035 | 1 | 0.0055 | 0.0112 | 0.0207 | 0.0306 | 0.0456 | 0.0606 | 34% |
| Cu–I | 2.580 | 1 | 0.0021 | 0.0026 | 0.0041 | 0.0057 | 0.0083 | 0.0110 | 84% |
| Cu–I | 2.619 | 1 | 0.0023 | 0.0030 | 0.0048 | 0.0068 | 0.0100 | 0.0132 | 80% |
| Zn–Br | 2.371 | 1 | 0.0020 | 0.0022 | 0.0030 | 0.0041 | 0.0058 | 0.0076 | 89% |
| Zn–Br | 2.373 | 1 | 0.0020 | 0.0022 | 0.0031 | 0.0041 | 0.0059 | 0.0077 | 88% |
| Zn–Br | 2.388 | 1 | 0.0021 | 0.0024 | 0.0033 | 0.0046 | 0.0065 | 0.0086 | 89% |
| Zn–Br | 2.402 | 1 | 0.0022 | 0.0026 | 0.0037 | 0.0051 | 0.0073 | 0.0097 | 85% |
| Zn–Br | 2.408 | 1 | 0.0023 | 0.0026 | 0.0038 | 0.0052 | 0.0075 | 0.0099 | 86% |
| Zn–Br | 2.495 | 1 | 0.0028 | 0.0035 | 0.0055 | 0.0078 | 0.0114 | 0.0150 | 81% |
| Zn–Br | 2.499 | 1 | 0.0028 | 0.0035 | 0.0055 | 0.0079 | 0.0115 | 0.0152 | 81% |
| Zn–I | 2.551 | 1 | 0.0020 | 0.0022 | 0.0033 | 0.0046 | 0.0066 | 0.0087 | 88% |

Where a shell is narrow, a measurement sees its thermal σ² and the static variance of its lengths added together. By kind, and split at any gap of over 0.2 Å, these are:

| Pair | Contacts in the primitive cell | Mean length (Å) | Static variance (Å²) | Thermal σ² at 20 K (Å²) | At 300 K | Range of lengths (Å) | Range of σ² at 300 K |
| --- | --- | --- | --- | --- | --- | --- | --- |
| Cr–Br | 19 | 2.516 | 0.0004 | 0.0023 | 0.0051 | 2.480 to 2.556 | 0.0044 to 0.0060 |
| Cr–I | 5 | 2.701 | 0.0003 | 0.0022 | 0.0053 | 2.679 to 2.731 | 0.0049 to 0.0058 |
| Cu–Br from 2.42 Å | 6 | 2.450 | 0.0007 | 0.0026 | 0.0069 | 2.419 to 2.491 | 0.0056 to 0.0086 |
| Cu–Br from 2.87 Å | 4 | 2.964 | 0.0042 | 0.0056 | 0.0299 | 2.871 to 3.035 | 0.0263 to 0.0318 |
| Cu–I | 2 | 2.599 | 0.0004 | 0.0022 | 0.0063 | 2.580 to 2.619 | 0.0057 to 0.0068 |
| Zn–Br | 7 | 2.419 | 0.0026 | 0.0023 | 0.0055 | 2.371 to 2.499 | 0.0041 to 0.0079 |
| Zn–I | 1 | 2.551 | 0.0000 | 0.0020 | 0.0046 | 2.551 to 2.551 | 0.0046 to 0.0046 |

#### Pair distribution

Every pair within 13.5 Å adds a Gaussian of variance σ² at its distance. With ρᵢⱼ(r) the pairs of two elements per Å and per atom, each counted from both of its atoms, ρ the atoms per Å³ and w an element's weight, G(r) = Σ wᵢ·wⱼ·ρᵢⱼ(r)/(⟨w⟩²·r) − 4πr·ρ. Here ρ = 1/28.111. For X-rays w is taken as the atomic number, and for neutrons it is the natural element's scattering length in pymatgen's table. At 300 K, in 1/Å²:

| r (Å) | X-rays | neutrons |
| --- | --- | --- |
| 1.20 | −0.54 | −0.54 |
| 1.30 | −0.58 | −0.58 |
| 1.40 | −0.63 | −0.63 |
| 1.50 | −0.67 | −0.67 |
| 1.60 | −0.72 | −0.72 |
| 1.70 | −0.76 | −0.76 |
| 1.80 | −0.80 | −0.80 |
| 1.90 | −0.85 | −0.85 |
| 2.00 | −0.89 | −0.89 |
| 2.10 | −0.94 | −0.94 |
| 2.20 | −0.96 | −0.95 |
| 2.30 | −0.49 | −0.30 |
| 2.40 | 1.01 | 1.59 |
| 2.50 | 2.12 | 2.46 |
| 2.60 | 0.89 | 0.75 |
| 2.70 | −0.13 | −0.45 |
| 2.80 | −0.82 | −0.88 |
| 2.90 | −1.11 | −1.00 |
| 3.00 | −1.18 | −1.06 |
| 3.10 | −1.25 | −1.16 |
| 3.20 | −1.26 | −1.19 |
| 3.30 | −0.89 | −0.79 |
| 3.40 | 0.11 | 0.26 |
| 3.50 | 1.41 | 1.52 |
| 3.60 | 2.43 | 2.33 |
| 3.70 | 2.68 | 2.34 |
| 3.80 | 2.18 | 1.76 |
| 3.90 | 1.46 | 1.15 |
| 4.00 | 0.82 | 0.64 |
| 4.10 | 0.27 | 0.18 |
| 4.20 | −0.15 | −0.19 |
| 4.30 | −0.38 | −0.38 |
| 4.40 | −0.46 | −0.41 |
| 4.50 | −0.52 | −0.44 |
| 4.60 | −0.69 | −0.62 |
| 4.70 | −0.96 | −0.94 |
| 4.80 | −1.16 | −1.18 |
| 4.90 | −1.05 | −1.05 |
| 5.00 | −0.74 | −0.72 |
| 5.10 | −0.76 | −0.80 |
| 5.20 | −0.72 | −0.83 |
| 5.30 | −0.48 | −0.58 |
| 5.40 | −0.37 | −0.35 |
| 5.50 | −0.37 | −0.22 |
| 5.60 | −0.35 | −0.19 |
| 5.70 | −0.30 | −0.18 |
| 5.80 | −0.24 | −0.17 |
| 5.90 | −0.25 | −0.19 |
| 6.00 | −0.24 | −0.16 |
| 6.10 | −0.04 | 0.05 |
| 6.20 | 0.45 | 0.52 |
| 6.30 | 1.11 | 1.10 |
| 6.40 | 1.60 | 1.48 |
| 6.50 | 1.62 | 1.43 |
| 6.60 | 1.19 | 1.01 |
| 6.70 | 0.54 | 0.44 |
| 6.80 | −0.05 | −0.06 |
| 6.90 | −0.39 | −0.37 |
| 7.00 | −0.44 | −0.42 |
| 7.10 | −0.29 | −0.29 |
| 7.20 | −0.03 | −0.05 |
| 7.30 | 0.27 | 0.24 |
| 7.40 | 0.61 | 0.59 |
| 7.50 | 0.86 | 0.86 |
| 7.60 | 0.86 | 0.90 |
| 7.70 | 0.59 | 0.67 |
| 7.80 | 0.21 | 0.32 |
| 7.90 | −0.10 | 0.02 |
| 8.00 | −0.32 | −0.21 |

#### Kinetic energies and isotopes

An atom's kinetic energy K is half of its share of every mode's energy, and its mean force constant is its mass times its mean square angular frequency. K exceeds the classical 3kT/2 by an amount that, when hot, goes as the force constant over the mass, so among one element's sites the stiffest draws the heavy isotopes most. Modes too soft to count elsewhere are given their classical energy here. For a nominal isotope one unit heavier than the element's mean mass m, whether or not it has one, ln β = (K/kT − 3/2)/(m + 1), to first order in the mass. For the first site below at 300 K that is (42.900/25.852 − 1.5)/(52.00 + 1) = 3.01×10⁻³. Between two phases at equilibrium the difference of their 1000 ln β is the vibrational part of the fractionation, per thousand. In the heaviest elements the nucleus's size matters more.

| Element | Atoms | Nearest neighbour (Å) | K at 20 K (meV) | K at 300 K | K at 600 K | Force constant (N/m) | 1000 ln β at 300 K | At 600 K |
| --- | --- | --- | --- | --- | --- | --- | --- | --- |
| Cr | 1 | 2.493 | 21.142 | 42.900 | 79.656 | 174 | 3.01 | 0.77 |
| Cr | 1 | 2.499 | 21.043 | 42.862 | 79.637 | 173 | 2.98 | 0.76 |
| Cr | 1 | 2.480 | 21.469 | 43.041 | 79.730 | 180 | 3.11 | 0.79 |
| Cr | 1 | 2.495 | 21.994 | 43.254 | 79.841 | 190 | 3.27 | 0.83 |
| Cu | 1 | 2.419 | 13.390 | 40.678 | 78.518 | 97 | 1.14 | 0.29 |
| Cu | 1 | 2.437 | 13.330 | 40.637 | 78.497 | 95 | 1.11 | 0.28 |
| Zn | 1 | 2.373 | 14.001 | 40.861 | 78.611 | 110 | 1.21 | 0.31 |
| Zn | 1 | 2.371 | 14.064 | 40.916 | 78.641 | 113 | 1.25 | 0.32 |
| Br | 1 | 2.388 | 11.090 | 40.102 | 78.225 | 85 | 0.63 | 0.16 |
| Br | 1 | 2.495 | 11.189 | 40.047 | 78.196 | 81 | 0.61 | 0.15 |
| Br | 1 | 2.419 | 11.257 | 40.142 | 78.245 | 88 | 0.65 | 0.16 |
| Br | 1 | 2.519 | 11.113 | 40.055 | 78.200 | 82 | 0.61 | 0.15 |
| Br | 1 | 2.495 | 11.296 | 40.069 | 78.208 | 83 | 0.62 | 0.16 |
| Br | 1 | 2.450 | 11.123 | 40.039 | 78.192 | 81 | 0.60 | 0.15 |
| Br | 1 | 2.408 | 10.772 | 39.992 | 78.168 | 78 | 0.58 | 0.15 |
| Br | 1 | 2.515 | 11.214 | 40.053 | 78.199 | 82 | 0.61 | 0.15 |
| Br | 1 | 2.428 | 10.909 | 40.060 | 78.204 | 82 | 0.61 | 0.15 |
| Br | 1 | 2.373 | 11.521 | 40.216 | 78.283 | 92 | 0.69 | 0.17 |
| Br | 1 | 2.501 | 11.340 | 40.086 | 78.216 | 84 | 0.63 | 0.16 |
| Br | 1 | 2.437 | 10.855 | 40.031 | 78.189 | 80 | 0.60 | 0.15 |
| Br | 1 | 2.402 | 10.655 | 39.983 | 78.164 | 77 | 0.58 | 0.15 |
| Br | 1 | 2.499 | 11.407 | 40.089 | 78.217 | 84 | 0.63 | 0.16 |
| Br | 1 | 2.371 | 11.582 | 40.227 | 78.289 | 93 | 0.69 | 0.18 |
| Br | 1 | 2.508 | 11.496 | 40.109 | 78.228 | 85 | 0.64 | 0.16 |
| I | 1 | 2.691 | 8.794 | 39.591 | 77.965 | 83 | 0.25 | 0.06 |
| I | 1 | 2.619 | 8.864 | 39.572 | 77.955 | 81 | 0.24 | 0.06 |
| I | 1 | 2.580 | 8.680 | 39.591 | 77.966 | 83 | 0.25 | 0.06 |
| I | 1 | 2.551 | 8.802 | 39.629 | 77.985 | 86 | 0.26 | 0.06 |

### Limits

As a test, six supercells were drawn from the harmonic phonons' own distribution of displacements, with zero-point motion. This is the rms force that the harmonic constants miss in them, as a share of the whole, at the first of 100, 300 and 600 K where it passes 40%. The test's supercell is smaller than the phonons', and has harmonic constants of its own. A large share need not shift an element's mean frequency much.

| T (K) | All atoms of ordering F2-53 | Cu | Cr | Zn | Br | I |
| --- | --- | --- | --- | --- | --- | --- |
| 600 | 35% | 46% | 29% | 40% | 35% | 33% |

| T (K) | All atoms of ordering F2-4 | Cr | Cu | Zn | Br | I |
| --- | --- | --- | --- | --- | --- | --- |
| 600 | 35% | 30% | 42% | 42% | 35% | 32% |

| T (K) | All atoms of ordering F2-219 | Cr | Zn | I | Br | Cu |
| --- | --- | --- | --- | --- | --- | --- |
| 600 | 35% | 33% | 38% | 33% | 35% | 43% |

The motion is harmonic, so the peaks are symmetric. These values have no error bar of their own. The potential has no spins, so magnetic order, its heat capacity and its coupling to the lattice are left out. For Cu in ordering F2-53 46% of the rms force isn't harmonic at 600 K, so that element's motion is rough from there. For Cu in ordering F2-4 42% of the rms force isn't harmonic at 600 K, so that element's motion is rough from there. For Cu in ordering F2-219 43% of the rms force isn't harmonic at 600 K, so that element's motion is rough from there. No separate long-range electric term is added to the phonons, so the splitting of longitudinal from transverse optical modes is missing at Γ and rough near it.
